# Simulated properties of Rb9Ca5Sn4H27, polymorph S10 (part 2 of 3)

The nominal charges in Rb9Ca5Sn4H27 are Rb +1, Ca +2, Sn +2 and H -1. A structure search gave the polymorphs and their orderings their names. “The learned potential” is the interatomic potential of that search. PET-MAD and PET-OMat are open learned potentials, and are named wherever they're used. Our DFT code, like VASP, is a plane-wave DFT code. These logs supplement a report on the compound, whose other calculations supply the inputs that aren't derived here.

S10, an ordered state, as relaxed in r²SCAN+rVV10 with no U, in fractional coordinates:
P1; a 5.948, b 9.157, c 17.682, α 102.3, β 90.6, γ 107.6
Rb 0.521 0.339 0.480
Rb 0.643 0.644 0.954
Rb 0.954 0.244 0.922
Rb 0.368 0.058 0.817
Rb 0.126 0.633 0.823
Rb 0.137 0.619 0.130
Rb 0.931 0.154 0.172
Rb 0.833 0.012 0.464
Rb 0.147 0.645 0.391
Ca 0.264 0.933 0.591
Ca 0.913 0.203 0.701
Ca 0.519 0.395 0.711
Ca 0.753 0.772 0.667
Ca 0.151 0.538 0.594
Sn 0.461 0.308 0.053
Sn 0.307 0.961 0.028
Sn 0.532 0.461 0.266
Sn 0.709 0.782 0.244
H 0.823 0.220 0.354
H 0.764 0.318 0.072
H 0.327 0.993 0.476
H 0.065 0.936 0.957
H 0.508 0.849 0.307
H 0.243 0.079 0.336
H 0.816 0.434 0.248
H 0.513 0.311 0.952
H 0.110 0.568 0.968
H 0.526 0.140 0.665
H 0.742 0.333 0.798
H 0.486 0.925 0.947
H 0.193 0.289 0.620
H 0.729 0.148 0.330
H 0.883 0.437 0.671
H 0.228 0.324 0.788
H 0.638 0.655 0.777
H 0.041 0.379 0.474
H 0.285 0.155 0.323
H 0.509 0.536 0.625
H 0.163 0.786 0.689
H 0.623 0.525 0.370
H 0.819 0.002 0.766
H 0.453 0.754 0.569
H 0.957 0.696 0.552
H 0.929 0.984 0.618
H 0.937 0.845 0.322
Rb has 3 to 10 H at 2.75–3.42 Å (uncounted ones from 3.36); Ca has 6 or 7 H at 2.17–2.50 Å; Sn has 2 H at 1.79–1.83 Å; H–H contacts of 0.75 Å.
By those neighbours, the Rb polyhedra share corners, edges and faces with one another and form sheets; the Ca polyhedra share corners, edges and faces with one another and form sheets; no two Sn share an anion. All the bonds between cations and anions together form a three-dimensional network.

A calculation below may use another cell or other axes, or relax the structure again.

## Thermal expansion and heat capacity of polymorph S10

The phonons here are calculated in the learned interatomic potential that was used for the structure search.

A harmonic crystal doesn't expand. A real one does because its frequencies change with strain, so that straining it can lower the phonons' free energy at the cost of some elastic energy. Two routes are taken. The first expands to first order about the static structure, which gives every direction. The second finds the least of the free energy over several volumes, which also gives the bulk modulus against temperature, but it keeps the static shape of the cell at each volume. Neither includes the change of frequency that the phonons' own amplitudes bring.

### Polymorph S10

The structure (P1, 45 atoms) was taken from DFT and relaxed again in the learned potential, since phonons need a structure at rest in the forces that are used. Its volume went from 19.863 to 19.715 Å³ per atom, a change of −0.7%, and the furthest that an atom moved within the cell was 0.097 Å. The conventional cell is then a = 5.938, b = 9.138 and c = 17.618 Å, with α = 102.1°, β = 90.6° and γ = 107.8°.

The force constants come from moving each of the 45 atoms of the primitive cell by ±0.02 Å along three axes, in a supercell of 2070 atoms. On a mesh of 12×8×4 wave vectors, which avoids Γ, the frequencies reach 127.95 THz and average 16.24 THz. As interpolated, the lowest is imaginary, at 0.24i THz, and the 0.02% of the modes that are imaginary or under 0.1 THz are left out of every sum.

The softest interpolated modes were calculated again in supercells that hold their wave vectors, which are given in the conventional cell's reciprocal axes.

| q | Atoms in the supercell | Lowest mode as interpolated (THz) | Calculated directly (THz) |
| --- | --- | --- | --- |
| (1/2, 1/2, 1/2) | 90 | 0.32i | 0.35i |
| (1/2, 1/2, 0) | 90 | 0.32i | 0.32i |

The mesh's modes are spread as follows, per atom of the crystal. Each mode is divided among the elements by their shares of its kinetic energy.

| Frequency (THz) | All | H | Ca | Rb | Sn |
| --- | --- | --- | --- | --- | --- |
| 0.00 to 4.27 | 0.9720 | 0.0364 | 0.1234 | 0.5916 | 0.2205 |
| 4.27 to 8.53 | 0.3831 | 0.1390 | 0.1945 | 0.0069 | 0.0427 |
| 8.53 to 12.80 | 0.1750 | 0.1702 | 0.0040 | 0.0004 | 0.0004 |
| 12.80 to 17.06 | 0.2799 | 0.2760 | 0.0034 | 0.0003 | 0.0003 |
| 17.06 to 21.33 | 0.2683 | 0.2647 | 0.0023 | 0.0003 | 0.0009 |
| 21.33 to 25.59 | 0.2964 | 0.2936 | 0.0021 | 0.0001 | 0.0006 |
| 25.59 to 29.86 | 0.2115 | 0.2095 | 0.0019 | 0.0000 | 0.0000 |
| 29.86 to 34.12 | 0.0801 | 0.0792 | 0.0008 | 0.0000 | 0.0000 |
| 34.12 to 38.39 | 0.0889 | 0.0883 | 0.0006 | 0.0000 | 0.0000 |
| 38.39 to 42.65 | 0.0222 | 0.0221 | 0.0001 | 0.0000 | 0.0000 |
| 42.65 to 46.92 | 0.0704 | 0.0699 | 0.0000 | 0.0000 | 0.0005 |
| 46.92 to 51.19 | 0.1074 | 0.1066 | 0.0000 | 0.0000 | 0.0008 |
| 123.70 to 127.96 | 0.0444 | 0.0444 | 0.0000 | 0.0000 | 0.0000 |

#### Heat capacity and entropy

With x = hν/kT, a mode adds k·x²eˣ/(eˣ − 1)² to the heat capacity, k[x/(eˣ − 1) − ln(1 − e⁻ˣ)] to the entropy, and hν/2 + kT ln(1 − e⁻ˣ) to the free energy. These are averaged over the mesh, and given per atom. The mean square frequency is 624.00 THz², which corresponds to a Debye temperature of (h/k)·√(5⟨ν²⟩/3) = 1548 K.

| T (K) | Free energy (meV) | Energy (meV) | Entropy (k) | Cv (k) | Cv (J/(g K)) |
| --- | --- | --- | --- | --- | --- |
| 0 | 100.73 | 100.73 | 0.0000 | 0.0000 | 0.0000 |
| 30 | 100.47 | 101.24 | 0.2964 | 0.4950 | 0.1258 |
| 40 | 100.15 | 101.74 | 0.4613 | 0.6521 | 0.1658 |
| 50 | 99.68 | 102.35 | 0.6204 | 0.7736 | 0.1967 |
| 75 | 97.95 | 104.27 | 0.9779 | 0.9888 | 0.2514 |
| 100 | 95.50 | 106.57 | 1.2842 | 1.1413 | 0.2902 |
| 125 | 92.44 | 109.17 | 1.5528 | 1.2684 | 0.3225 |
| 150 | 88.83 | 112.03 | 1.7944 | 1.3845 | 0.3520 |
| 200 | 80.16 | 118.46 | 2.2225 | 1.5977 | 0.4062 |
| 250 | 69.75 | 125.76 | 2.5998 | 1.7869 | 0.4543 |
| 300 | 57.81 | 133.82 | 2.9404 | 1.9503 | 0.4958 |
| 350 | 44.46 | 142.53 | 3.2518 | 2.0891 | 0.5311 |
| 400 | 29.82 | 151.79 | 3.5386 | 2.2058 | 0.5608 |
| 450 | 13.99 | 161.51 | 3.8042 | 2.3038 | 0.5857 |
| 500 | −2.94 | 171.62 | 4.0513 | 2.3861 | 0.6066 |
| 600 | −39.81 | 192.77 | 4.4983 | 2.5140 | 0.6392 |
| 700 | −80.31 | 214.85 | 4.8932 | 2.6064 | 0.6626 |
| 800 | −124.03 | 237.62 | 5.2459 | 2.6746 | 0.6800 |
| 900 | −170.63 | 260.90 | 5.5640 | 2.7262 | 0.6931 |
| 1000 | −219.84 | 284.57 | 5.8534 | 2.7661 | 0.7032 |

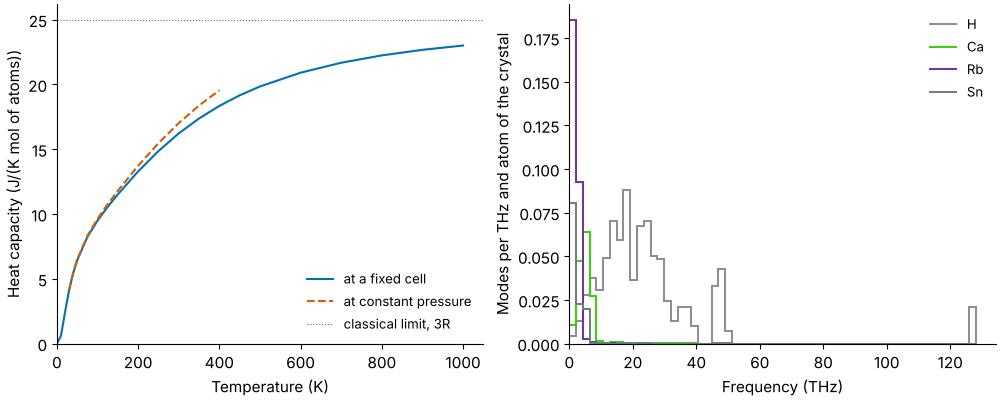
The lattice's heat capacity in S10 (left), and the density of the phonons from which it comes, divided among the elements by their shares of each mode's kinetic energy (right). The curve at constant pressure ends before the strain from warming passes 1.7% in the mean or 3% in one direction.

#### Stiffness

The cell was strained by ±0.6% in each of the six Voigt directions, with shears as engineering strains, and its atoms were relaxed each time. x, y and z are the Cartesian axes in which the conventional cell's unit vectors are a = (1.000, 0.001, 0.002), b = (−0.306, 0.952, −0.001), c = (−0.012, −0.224, 0.975). Stresses are in GPa, and positive in tension.

| Strain | xx | yy | zz | yz | xz | xy | Energy (meV/atom) | Largest shift (Å) |
| --- | --- | --- | --- | --- | --- | --- | --- | --- |
| +xx | 0.169 | 0.052 | 0.047 | −0.001 | 0.000 | 0.001 | 0.062 | 0.016 |
| −xx | −0.170 | −0.053 | −0.050 | 0.001 | 0.000 | −0.001 | 0.062 | 0.017 |
| +yy | 0.052 | 0.209 | 0.045 | −0.009 | 0.005 | 0.024 | 0.077 | 0.027 |
| −yy | −0.053 | −0.217 | −0.048 | 0.011 | −0.005 | −0.026 | 0.079 | 0.028 |
| +zz | 0.047 | 0.046 | 0.112 | 0.003 | 0.000 | 0.002 | 0.041 | 0.040 |
| −zz | −0.050 | −0.047 | −0.115 | −0.004 | 0.000 | −0.002 | 0.042 | 0.046 |
| +yz | −0.002 | −0.010 | 0.004 | 0.031 | −0.003 | 0.000 | 0.011 | 0.021 |
| −yz | 0.001 | 0.008 | −0.004 | −0.030 | 0.004 | 0.000 | 0.011 | 0.020 |
| +xz | 0.000 | 0.004 | 0.000 | −0.003 | 0.037 | 0.002 | 0.013 | 0.028 |
| −xz | −0.001 | −0.006 | 0.000 | 0.004 | −0.037 | −0.002 | 0.014 | 0.028 |
| +xy | 0.001 | 0.024 | 0.002 | 0.001 | 0.003 | 0.049 | 0.017 | 0.022 |
| −xy | −0.002 | −0.025 | −0.002 | 0.000 | −0.002 | −0.049 | 0.017 | 0.022 |

Each column of the stiffness is the difference between two such stresses over 0.012. So C₁₁ = (0.169 − (−0.170))/0.012 = 28.3 GPa. Making the matrix symmetric and giving it the relaxed structure's symmetry changes no entry by more than 0.1 GPa.

| C (GPa) | xx | yy | zz | yz | xz | xy |
| --- | --- | --- | --- | --- | --- | --- |
| xx | 28.3 | 8.8 | 8.1 | −0.2 | 0.0 | 0.2 |
| yy | 8.8 | 35.5 | 7.8 | −1.6 | 0.8 | 4.1 |
| zz | 8.1 | 7.8 | 18.9 | 0.7 | 0.0 | 0.4 |
| yz | −0.2 | −1.6 | 0.7 | 5.1 | −0.6 | 0.0 |
| xz | 0.0 | 0.8 | 0.0 | −0.6 | 6.2 | 0.4 |
| xy | 0.2 | 4.1 | 0.4 | 0.0 | 0.4 | 8.1 |

Its least eigenvalue is 4.7 GPa, so it resists every strain. Its inverse is the compliance S, and one over the sum of S's upper left nine entries is the static bulk modulus under even pressure, 13.6 GPa.

#### Grüneisen parameters

The force constants were calculated again in each of the twelve strained cells. A mode with eigenvector e and angular frequency ω then has γᵢ = −⟨e|∂D/∂εᵢ|e⟩/(2ω²) = −∂ln ω/∂εᵢ, where D is the dynamical matrix, and its volume parameter is the mean of γ along x, y and z. The optical modes at Γ are these. Modes within 0.005 THz share their mean. No separate long-range electric term is added to the phonons, so the splitting of longitudinal from transverse optical modes is missing at Γ and rough near it.

| Mode | THz | Mostly | γ xx | γ yy | γ zz | γ volume |
| --- | --- | --- | --- | --- | --- | --- |
| 4 | 0.67 | Rb 77% | 5.74 | 8.16 | 7.53 | 7.14 |
| 5 | 0.78 | Rb 48% | 0.27 | 2.83 | 3.52 | 2.21 |
| 6 | 0.79 | Rb 50% | 5.16 | 4.68 | 2.67 | 4.17 |
| 7 | 0.83 | Rb 46% | 1.19 | 1.74 | 0.40 | 1.11 |
| 8 | 0.85 | Sn 54% | 2.33 | 1.61 | 0.59 | 1.51 |
| 9 | 1.00 | Rb 58% | 2.97 | 2.36 | 1.47 | 2.27 |
| 10 | 1.02 | Rb 72% | 1.12 | 2.13 | 1.60 | 1.62 |
| 11 | 1.22 | Rb 66% | 2.21 | 1.83 | 0.99 | 1.68 |
| 12 | 1.29 | Rb 71% | 2.30 | 3.02 | 1.21 | 2.17 |
| 13 | 1.33 | Rb 49% | 1.79 | 0.79 | 1.04 | 1.21 |
| 14 | 1.38 | Sn 51% | 1.37 | 1.45 | 0.88 | 1.23 |
| 15 | 1.42 | Rb 55% | 1.81 | 1.79 | 1.83 | 1.81 |
| 16 | 1.51 | Rb 83% | 2.89 | 1.64 | 2.02 | 2.18 |
| 17 | 1.55 | Rb 73% | 2.17 | 0.87 | 1.74 | 1.60 |
| 18 | 1.65 | Rb 81% | 1.12 | 2.23 | 1.27 | 1.54 |
| 19 | 1.68 | Rb 60% | 1.98 | 2.15 | 2.14 | 2.09 |
| 20 | 1.70 | Rb 70% | 1.15 | 2.81 | 1.23 | 1.73 |
| 21 | 1.82 | Rb 73% | 1.37 | 2.12 | 1.92 | 1.80 |
| 22 | 1.82 | Rb 75% | 1.26 | 1.49 | 1.35 | 1.37 |
| 23 | 1.86 | Rb 75% | 1.84 | 1.78 | 1.43 | 1.68 |
| 24 | 2.02 | Rb 73% | 1.98 | 1.71 | 1.93 | 1.87 |
| 25 | 2.06 | Rb 80% | 2.18 | 1.11 | 2.55 | 1.95 |
| 26 | 2.09 | Rb 72% | 1.65 | 1.70 | 1.80 | 1.72 |
| 27 | 2.13 | Rb 75% | 1.59 | 1.13 | 1.53 | 1.42 |
| 28 | 2.15 | Rb 75% | 2.36 | 1.00 | 1.68 | 1.68 |
| 29 | 2.19 | Rb 80% | 1.26 | 0.90 | 1.69 | 1.28 |
| 30 | 2.24 | Rb 70% | 2.79 | 0.63 | 3.79 | 2.41 |
| 31 | 2.27 | Rb 73% | 1.00 | 2.86 | 1.56 | 1.81 |
| 32 | 2.40 | Rb 84% | 1.18 | 1.59 | 1.64 | 1.47 |
| 33 | 2.43 | Rb 65% | 1.42 | 2.32 | 1.06 | 1.60 |
| 34 | 2.49 | Rb 80% | 1.13 | 2.06 | 1.06 | 1.41 |
| 35 | 2.59 | Rb 67% | 1.05 | 1.91 | 1.88 | 1.61 |
| 36 | 2.60 | Rb 53% | 2.17 | 0.73 | 0.91 | 1.27 |
| 37 | 2.64 | Rb 90% | 1.18 | 2.48 | 0.78 | 1.48 |
| 38 | 2.69 | Rb 60% | 1.52 | 0.50 | 1.30 | 1.11 |
| 39 | 2.77 | Rb 74% | 2.70 | 0.95 | 1.34 | 1.66 |
| 40 | 2.85 | H 73% | 2.64 | 3.28 | 0.93 | 2.28 |
| 41 | 3.50 | Ca 59% | 0.86 | 0.59 | 1.09 | 0.85 |
| 42 | 3.53 | Ca 86% | 0.50 | −1.10 | 0.06 | −0.18 |
| 43 | 4.11 | Ca 91% | 0.77 | 0.11 | 0.32 | 0.40 |
| 44 | 4.25 | Sn 88% | 0.24 | 1.08 | 0.46 | 0.60 |
| 45 | 4.28 | Ca 86% | 0.18 | 0.26 | 0.14 | 0.19 |
| 46 | 4.51 | Ca 89% | 0.50 | 0.70 | 0.62 | 0.60 |
| 47 | 4.54 | Sn 81% | 0.30 | 1.77 | 0.34 | 0.80 |
| 48 | 4.72 | Ca 90% | 0.55 | 0.32 | 0.15 | 0.34 |
| 49 | 4.95 | Ca 89% | 0.93 | 0.72 | 0.28 | 0.64 |
| 50 | 5.18 | H 82% | 0.64 | 4.21 | −2.29 | 0.85 |
| 51 | 5.42 | Ca 94% | 0.80 | 0.83 | 0.00 | 0.54 |
| 52 | 5.76 | H 92% | −0.14 | 6.45 | 1.97 | 2.76 |
| 53 | 6.14 | H 50% | 1.53 | 1.90 | 1.66 | 1.69 |
| 54 | 6.20 | Ca 53% | 1.25 | 1.78 | 1.32 | 1.45 |
| 55 | 6.35 | Ca 93% | 0.98 | 0.93 | 0.17 | 0.69 |
| 56 | 6.55 | H 71% | 2.33 | 0.71 | 2.18 | 1.74 |
| 57 | 6.60 | Ca 67% | 1.40 | 1.09 | 1.25 | 1.25 |
| 58 | 6.90 | H 95% | 1.86 | 1.31 | 1.59 | 1.59 |
| 59 | 7.08 | Ca 89% | 0.80 | 1.50 | 0.16 | 0.82 |
| 60 | 7.85 | Ca 95% | 1.05 | 0.56 | 0.15 | 0.59 |
| 61 | 8.35 | H 99% | 1.53 | 0.91 | 3.86 | 2.10 |
| 62 | 8.99 | H 99% | 1.80 | 1.43 | 3.48 | 2.23 |
| 63 | 9.30 | H 99% | 0.89 | 2.91 | 1.77 | 1.86 |
| 64 | 9.58 | H 87% | 2.50 | 1.72 | −0.26 | 1.32 |
| 65 | 10.63 | H 100% | 7.44 | 0.18 | −0.51 | 2.37 |
| 66 | 11.86 | H 94% | 2.56 | 0.25 | 0.48 | 1.10 |
| 67 | 12.12 | H 99% | 1.99 | 0.80 | 0.98 | 1.26 |
| 68 | 12.29 | H 100% | 1.39 | 0.91 | 0.90 | 1.07 |
| 69 | 12.48 | H 100% | 1.91 | 1.01 | 0.47 | 1.13 |
| 70 | 12.79 | H 97% | 1.82 | 0.13 | 0.17 | 0.71 |
| 71 | 12.97 | H 100% | −0.02 | 0.93 | 3.61 | 1.51 |
| 72 | 13.23 | H 100% | 1.06 | 0.11 | 1.05 | 0.74 |
| 73 | 13.56 | H 98% | 2.51 | 0.95 | 0.44 | 1.30 |
| 74 | 14.08 | H 98% | 0.57 | 1.08 | 1.03 | 0.89 |
| 75 | 14.60 | H 98% | 2.68 | 0.50 | 0.57 | 1.25 |
| 76 | 14.87 | H 100% | 0.51 | 0.78 | 1.09 | 0.79 |
| 77 | 15.13 | H 100% | 0.20 | 1.74 | 0.65 | 0.86 |
| 78 | 15.38 | H 99% | 1.54 | 0.37 | 0.57 | 0.83 |
| 79 | 15.65 | H 99% | 0.85 | 0.54 | 1.36 | 0.91 |
| 80 | 15.85 | H 99% | 1.26 | 0.85 | 0.52 | 0.88 |
| 81 | 16.49 | H 99% | 1.56 | 0.46 | 0.15 | 0.72 |
| 82 | 16.86 | H 97% | 0.72 | 1.38 | 0.45 | 0.85 |
| 83 | 17.10 | H 99% | 0.28 | 0.94 | 0.47 | 0.56 |
| 84 | 17.12 | H 99% | 0.42 | 0.51 | 0.74 | 0.56 |
| 85 | 17.34 | H 98% | 1.21 | 0.71 | 0.40 | 0.77 |
| 86 | 17.50 | H 99% | 0.47 | 0.69 | 1.07 | 0.74 |
| 87 | 17.75 | H 98% | 0.60 | 0.91 | 0.34 | 0.62 |
| 88 | 18.04 | H 100% | 0.34 | 0.33 | 1.83 | 0.84 |
| 89 | 18.12 | H 99% | 0.32 | 1.13 | 0.49 | 0.65 |
| 90 | 18.75 | H 99% | 0.24 | 1.21 | 0.30 | 0.58 |
| 91 | 19.23 | H 99% | 0.13 | 1.09 | 0.14 | 0.45 |
| 92 | 19.34 | H 98% | 0.72 | 1.18 | 0.31 | 0.74 |
| 93 | 21.00 | H 98% | 0.44 | 0.57 | 0.73 | 0.58 |
| 94 | 21.20 | H 98% | 0.92 | 0.64 | 0.45 | 0.67 |
| 95 | 21.68 | H 99% | 0.34 | 0.69 | 1.33 | 0.79 |
| 96 | 22.59 | H 99% | 0.56 | 0.76 | 0.46 | 0.59 |
| 97 | 22.71 | H 99% | 0.42 | 0.46 | 0.28 | 0.39 |
| 98 | 22.88 | H 99% | 0.30 | 0.24 | 0.51 | 0.35 |
| 99 | 23.02 | H 99% | 0.35 | 0.37 | 0.22 | 0.31 |
| 100 | 23.33 | H 99% | 0.38 | 0.45 | 0.39 | 0.40 |
| 101 | 23.47 | H 99% | 0.19 | 0.23 | 0.05 | 0.16 |
| 102 | 23.71 | H 99% | 0.49 | 0.84 | 0.32 | 0.55 |
| 103 | 23.81 | H 99% | 0.50 | 0.09 | 0.35 | 0.31 |
| 104 | 24.28 | H 99% | 0.49 | 0.84 | 0.54 | 0.62 |
| 105 | 24.35 | H 99% | 0.27 | 0.62 | 0.52 | 0.47 |
| 106 | 24.70 | H 99% | 0.25 | 0.61 | 0.45 | 0.43 |
| 107 | 25.18 | H 99% | 0.28 | 1.04 | 0.23 | 0.52 |
| 108 | 25.59 | H 99% | 0.40 | 0.84 | 0.25 | 0.50 |
| 109 | 25.86 | H 99% | 0.59 | 0.75 | 0.28 | 0.54 |
| 110 | 26.47 | H 98% | 0.69 | 0.73 | 0.36 | 0.59 |
| 111 | 27.10 | H 99% | 0.77 | 0.62 | 0.51 | 0.63 |
| 112 | 27.31 | H 100% | 0.36 | 0.46 | 0.49 | 0.44 |
| 113 | 27.90 | H 99% | 0.43 | 0.81 | 0.45 | 0.56 |
| 114 | 28.37 | H 99% | 0.43 | 1.16 | 0.27 | 0.62 |
| 115 | 29.17 | H 99% | 0.44 | 0.88 | 0.24 | 0.52 |
| 116 | 29.41 | H 99% | 0.52 | 0.63 | 0.25 | 0.47 |
| 117 | 30.25 | H 99% | 0.39 | 0.42 | 0.23 | 0.35 |
| 118 | 31.12 | H 99% | 0.42 | 0.97 | 0.30 | 0.56 |
| 119 | 31.88 | H 99% | 0.78 | 0.91 | 0.29 | 0.66 |
| 120 | 32.85 | H 99% | 0.60 | 0.40 | 0.29 | 0.43 |
| 121 | 34.46 | H 99% | 0.33 | 0.72 | 0.44 | 0.50 |
| 122 | 34.81 | H 99% | 0.35 | 0.48 | 0.15 | 0.33 |
| 123 | 36.95 | H 99% | 0.17 | 1.10 | 0.10 | 0.45 |
| 124 | 37.20 | H 99% | 0.64 | 0.72 | 0.37 | 0.58 |
| 125 | 38.54 | H 99% | 0.62 | 0.72 | 0.36 | 0.57 |
| 126 | 45.42 | H 99% | 0.23 | −0.06 | 0.09 | 0.09 |
| 127 | 45.54 | H 99% | 0.04 | 0.19 | 0.06 | 0.10 |
| 128 | 46.18 | H 99% | 0.26 | 0.03 | 0.14 | 0.14 |
| 129 | 46.84 | H 99% | 0.24 | 0.18 | 0.23 | 0.22 |
| 130 | 47.42 | H 99% | 0.17 | 0.18 | 0.35 | 0.23 |
| 131 | 47.71 | H 99% | 0.27 | 0.19 | 0.36 | 0.28 |
| 132 | 48.00 | H 99% | 0.25 | 0.12 | 0.05 | 0.14 |
| 133 | 49.12 | H 99% | 0.26 | 0.17 | 0.05 | 0.16 |
| 134 | 127.70 | H 100% | −0.03 | −0.01 | −0.13 | −0.06 |
| 135 | 127.94 | H 100% | 0.01 | −0.03 | −0.11 | −0.04 |

Over the whole mesh, with the branches numbered by frequency at each wave vector:

| Branch | Range (THz) | Mean γ | Its standard deviation | Heat capacity at 300 K (k) | Mostly |
| --- | --- | --- | --- | --- | --- |
| 1 | 0.24i to 0.62 | 2.11 | 6.69 | 0.979 | Rb 69% |
| 2 | 0.18 to 0.78 | 2.15 | 1.04 | 0.999 | Rb 64% |
| 3 | 0.30 to 0.93 | 2.18 | 0.82 | 0.999 | Rb 55% |
| 4 | 0.53 to 0.99 | 1.79 | 0.99 | 0.998 | Rb 55% |
| 5 | 0.62 to 1.07 | 1.63 | 0.79 | 0.998 | Rb 51% |
| 6 | 0.78 to 1.11 | 1.70 | 0.87 | 0.998 | Rb 51% |
| 7 | 0.83 to 1.17 | 1.45 | 0.61 | 0.998 | Rb 52% |
| 8 | 0.89 to 1.21 | 1.42 | 0.49 | 0.997 | Rb 52% |
| 9 | 1.00 to 1.26 | 1.30 | 0.44 | 0.997 | Rb 56% |
| 10 | 1.05 to 1.33 | 1.32 | 0.33 | 0.997 | Rb 57% |
| 11 | 1.17 to 1.39 | 1.33 | 0.32 | 0.996 | Rb 60% |
| 12 | 1.24 to 1.45 | 1.45 | 0.26 | 0.996 | Rb 57% |
| 13 | 1.29 to 1.49 | 1.47 | 0.25 | 0.996 | Rb 65% |
| 14 | 1.35 to 1.53 | 1.48 | 0.20 | 0.995 | Rb 69% |
| 15 | 1.40 to 1.57 | 1.47 | 0.21 | 0.995 | Rb 68% |
| 16 | 1.48 to 1.65 | 1.54 | 0.24 | 0.995 | Rb 73% |
| 17 | 1.54 to 1.69 | 1.58 | 0.23 | 0.994 | Rb 75% |
| 18 | 1.60 to 1.75 | 1.54 | 0.19 | 0.994 | Rb 76% |
| 19 | 1.66 to 1.76 | 1.58 | 0.20 | 0.994 | Rb 77% |
| 20 | 1.70 to 1.82 | 1.62 | 0.23 | 0.993 | Rb 77% |
| 21 | 1.77 to 1.88 | 1.56 | 0.21 | 0.993 | Rb 77% |
| 22 | 1.82 to 1.95 | 1.62 | 0.17 | 0.993 | Rb 75% |
| 23 | 1.86 to 1.97 | 1.65 | 0.20 | 0.992 | Rb 73% |
| 24 | 1.92 to 2.03 | 1.71 | 0.21 | 0.992 | Rb 75% |
| 25 | 1.98 to 2.07 | 1.67 | 0.22 | 0.991 | Rb 77% |
| 26 | 2.03 to 2.11 | 1.63 | 0.21 | 0.991 | Rb 75% |
| 27 | 2.07 to 2.16 | 1.67 | 0.29 | 0.991 | Rb 73% |
| 28 | 2.12 to 2.20 | 1.74 | 0.20 | 0.990 | Rb 77% |
| 29 | 2.16 to 2.25 | 1.74 | 0.21 | 0.990 | Rb 76% |
| 30 | 2.21 to 2.28 | 1.74 | 0.30 | 0.989 | Rb 76% |
| 31 | 2.24 to 2.34 | 1.72 | 0.26 | 0.989 | Rb 76% |
| 32 | 2.27 to 2.42 | 1.55 | 0.18 | 0.988 | Rb 73% |
| 33 | 2.34 to 2.46 | 1.60 | 0.12 | 0.988 | Rb 77% |
| 34 | 2.40 to 2.52 | 1.58 | 0.21 | 0.987 | Rb 70% |
| 35 | 2.49 to 2.61 | 1.23 | 0.31 | 0.986 | Rb 71% |
| 36 | 2.59 to 2.70 | 1.20 | 0.33 | 0.985 | Rb 72% |
| 37 | 2.63 to 2.83 | 0.88 | 0.51 | 0.984 | Rb 63% |
| 38 | 2.68 to 2.98 | 1.04 | 0.50 | 0.983 | Rb 47% |
| 39 | 2.78 to 3.15 | 1.22 | 0.35 | 0.982 | Rb 38% |
| 40 | 2.84 to 3.23 | 1.16 | 0.46 | 0.980 | H 46% |
| 41 | 3.23 to 3.55 | 0.66 | 0.25 | 0.976 | Ca 72% |
| 42 | 3.50 to 3.80 | 0.46 | 0.34 | 0.973 | Ca 82% |
| 43 | 3.72 to 4.24 | 0.37 | 0.25 | 0.967 | Ca 87% |
| 44 | 4.17 to 4.30 | 0.52 | 0.09 | 0.962 | Ca 67% |
| 45 | 4.27 to 4.39 | 0.61 | 0.10 | 0.962 | Sn 73% |
| 46 | 4.40 to 4.54 | 0.47 | 0.09 | 0.958 | Ca 88% |
| 47 | 4.54 to 4.59 | 0.77 | 0.05 | 0.957 | Sn 83% |
| 48 | 4.58 to 4.96 | 0.45 | 0.12 | 0.953 | Ca 90% |
| 49 | 4.80 to 5.13 | 0.65 | 0.21 | 0.949 | Ca 75% |
| 50 | 5.04 to 5.21 | 0.87 | 0.18 | 0.946 | H 63% |
| 51 | 5.12 to 5.49 | 0.68 | 0.15 | 0.943 | Ca 83% |
| 52 | 5.39 to 6.04 | 0.82 | 0.69 | 0.935 | Ca 82% |
| 53 | 5.77 to 6.26 | 1.33 | 0.81 | 0.926 | Ca 61% |
| 54 | 6.06 to 6.35 | 1.87 | 0.63 | 0.921 | H 64% |
| 55 | 6.22 to 6.52 | 1.62 | 0.70 | 0.918 | H 57% |
| 56 | 6.37 to 6.72 | 1.37 | 0.70 | 0.914 | Ca 50% |
| 57 | 6.53 to 7.05 | 2.07 | 0.55 | 0.909 | H 81% |
| 58 | 6.87 to 7.32 | 1.14 | 0.42 | 0.899 | H 64% |
| 59 | 7.11 to 7.65 | 0.95 | 0.33 | 0.890 | Ca 61% |
| 60 | 7.49 to 7.89 | 0.69 | 0.12 | 0.882 | Ca 93% |
| 61 | 8.34 to 8.44 | 2.07 | 0.10 | 0.863 | H 99% |
| 62 | 8.98 to 9.16 | 2.14 | 0.09 | 0.842 | H 99% |
| 63 | 9.29 to 9.41 | 1.95 | 0.05 | 0.833 | H 99% |
| 64 | 9.59 to 10.53 | 1.28 | 0.06 | 0.813 | H 88% |
| 65 | 10.61 to 12.17 | 1.82 | 0.38 | 0.760 | H 99% |
| 66 | 11.86 to 12.24 | 1.13 | 0.07 | 0.738 | H 97% |
| 67 | 12.12 to 12.45 | 1.20 | 0.09 | 0.733 | H 99% |
| 68 | 12.23 to 12.66 | 1.17 | 0.11 | 0.729 | H 99% |
| 69 | 12.45 to 12.84 | 1.21 | 0.11 | 0.719 | H 99% |
| 70 | 12.81 to 13.04 | 1.20 | 0.18 | 0.709 | H 99% |
| 71 | 12.94 to 13.37 | 1.12 | 0.20 | 0.701 | H 98% |
| 72 | 13.23 to 13.52 | 0.92 | 0.15 | 0.692 | H 99% |
| 73 | 13.40 to 13.85 | 1.02 | 0.13 | 0.684 | H 98% |
| 74 | 14.09 to 14.42 | 0.94 | 0.18 | 0.660 | H 98% |
| 75 | 14.52 to 14.84 | 0.96 | 0.18 | 0.644 | H 98% |
| 76 | 14.82 to 15.07 | 0.82 | 0.08 | 0.635 | H 99% |
| 77 | 14.94 to 15.22 | 0.87 | 0.05 | 0.629 | H 99% |
| 78 | 15.02 to 15.46 | 0.93 | 0.08 | 0.622 | H 98% |
| 79 | 15.56 to 15.71 | 0.99 | 0.04 | 0.609 | H 100% |
| 80 | 15.81 to 16.26 | 0.96 | 0.12 | 0.595 | H 98% |
| 81 | 16.33 to 16.81 | 0.87 | 0.19 | 0.575 | H 99% |
| 82 | 16.71 to 17.23 | 0.72 | 0.13 | 0.557 | H 99% |
| 83 | 17.10 to 17.38 | 0.60 | 0.09 | 0.550 | H 99% |
| 84 | 17.13 to 17.62 | 0.72 | 0.13 | 0.544 | H 99% |
| 85 | 17.37 to 17.83 | 0.69 | 0.12 | 0.537 | H 99% |
| 86 | 17.50 to 18.01 | 0.83 | 0.13 | 0.529 | H 99% |
| 87 | 17.80 to 18.16 | 0.84 | 0.09 | 0.522 | H 99% |
| 88 | 18.05 to 18.30 | 0.71 | 0.10 | 0.516 | H 99% |
| 89 | 18.12 to 18.92 | 0.66 | 0.07 | 0.502 | H 98% |
| 90 | 18.64 to 19.13 | 0.53 | 0.15 | 0.489 | H 99% |
| 91 | 19.19 to 19.69 | 0.58 | 0.15 | 0.474 | H 99% |
| 92 | 19.38 to 20.51 | 0.68 | 0.04 | 0.459 | H 98% |
| 93 | 20.54 to 21.38 | 0.68 | 0.09 | 0.424 | H 98% |
| 94 | 20.85 to 21.66 | 0.72 | 0.08 | 0.413 | H 99% |
| 95 | 21.46 to 22.02 | 0.64 | 0.10 | 0.399 | H 99% |
| 96 | 22.16 to 22.66 | 0.66 | 0.10 | 0.380 | H 99% |
| 97 | 22.70 to 22.84 | 0.30 | 0.07 | 0.366 | H 99% |
| 98 | 22.85 to 23.02 | 0.36 | 0.07 | 0.361 | H 99% |
| 99 | 22.96 to 23.28 | 0.37 | 0.06 | 0.357 | H 99% |
| 100 | 23.17 to 23.40 | 0.28 | 0.10 | 0.351 | H 99% |
| 101 | 23.44 to 23.68 | 0.42 | 0.11 | 0.344 | H 99% |
| 102 | 23.71 to 24.02 | 0.41 | 0.06 | 0.335 | H 99% |
| 103 | 23.81 to 24.30 | 0.43 | 0.06 | 0.330 | H 99% |
| 104 | 24.05 to 24.63 | 0.46 | 0.03 | 0.321 | H 99% |
| 105 | 24.36 to 24.85 | 0.44 | 0.06 | 0.315 | H 99% |
| 106 | 24.67 to 25.20 | 0.52 | 0.06 | 0.306 | H 99% |
| 107 | 24.97 to 25.73 | 0.51 | 0.02 | 0.295 | H 99% |
| 108 | 25.58 to 26.04 | 0.50 | 0.03 | 0.283 | H 99% |
| 109 | 25.89 to 26.34 | 0.51 | 0.06 | 0.275 | H 99% |
| 110 | 26.44 to 27.03 | 0.52 | 0.03 | 0.262 | H 99% |
| 111 | 27.11 to 27.50 | 0.47 | 0.07 | 0.247 | H 100% |
| 112 | 27.32 to 27.86 | 0.47 | 0.03 | 0.241 | H 99% |
| 113 | 27.91 to 28.37 | 0.60 | 0.03 | 0.229 | H 99% |
| 114 | 28.39 to 28.67 | 0.61 | 0.03 | 0.221 | H 99% |
| 115 | 28.77 to 29.34 | 0.50 | 0.02 | 0.212 | H 99% |
| 116 | 29.22 to 29.73 | 0.50 | 0.03 | 0.205 | H 99% |
| 117 | 29.54 to 30.47 | 0.43 | 0.05 | 0.193 | H 99% |
| 118 | 30.95 to 31.55 | 0.54 | 0.07 | 0.170 | H 99% |
| 119 | 31.44 to 32.34 | 0.63 | 0.10 | 0.161 | H 99% |
| 120 | 32.34 to 32.95 | 0.39 | 0.04 | 0.149 | H 99% |
| 121 | 34.42 to 35.29 | 0.43 | 0.04 | 0.119 | H 99% |
| 122 | 34.83 to 35.60 | 0.34 | 0.01 | 0.114 | H 99% |
| 123 | 36.88 to 36.96 | 0.45 | 0.01 | 0.095 | H 99% |
| 124 | 37.20 to 37.78 | 0.60 | 0.02 | 0.090 | H 99% |
| 125 | 38.41 to 38.62 | 0.55 | 0.01 | 0.081 | H 99% |
| 126 | 45.23 to 45.55 | 0.09 | 0.00 | 0.037 | H 99% |
| 127 | 45.50 to 45.79 | 0.09 | 0.01 | 0.036 | H 99% |
| 128 | 46.18 to 46.30 | 0.11 | 0.01 | 0.034 | H 99% |
| 129 | 46.85 to 47.15 | 0.21 | 0.00 | 0.031 | H 99% |
| 130 | 47.22 to 47.64 | 0.22 | 0.01 | 0.029 | H 99% |
| 131 | 47.67 to 48.22 | 0.20 | 0.07 | 0.027 | H 99% |
| 132 | 47.99 to 48.60 | 0.21 | 0.05 | 0.026 | H 99% |
| 133 | 48.98 to 49.22 | 0.18 | 0.01 | 0.024 | H 99% |
| 134 | 127.69 to 127.71 | −0.06 | 0.00 | 0.000 | H 100% |
| 135 | 127.94 to 127.95 | −0.04 | 0.00 | 0.000 | H 100% |

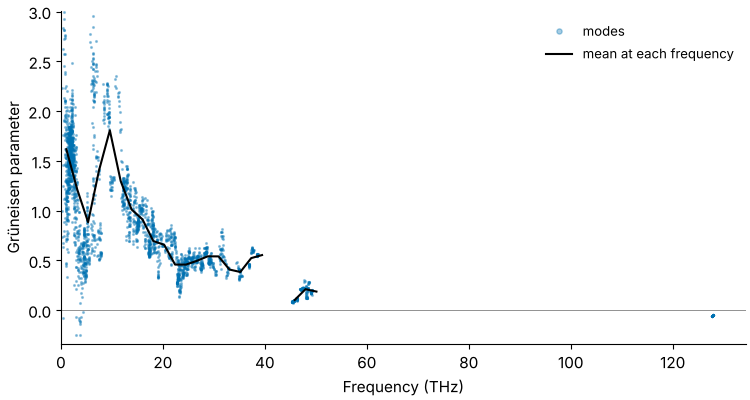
The volume Grüneisen parameters of 2,500 modes of S10 picked at random from the mesh, of which 18 lie outside the plot. A positive one softens as the crystal swells. Modes with a negative one hold 0.6% of the heat capacity at 300 K.

#### Expansion to first order

Warming at a fixed cell builds up a thermal pressure, positive in compression, whose slope with temperature is Σ c·γᵢ/V over the modes, where c is a mode's heat capacity. Letting the cell yield turns that into α = S·Σ c·γ/V. At 300 K, Cv = 1.9503 k per atom and V = 19.715 Å³ per atom, so Cv/V = 1.3658 MPa/K.

| Direction | γ, weighted by heat capacity | Thermal pressure's slope (MPa/K) | α (10⁻⁶/K) |
| --- | --- | --- | --- |
| xx | 1.265 | 1.728 | 38.40 |
| yy | 1.286 | 1.756 | 31.55 |
| zz | 1.054 | 1.440 | 45.70 |
| yz | 0.083 | 0.113 | 19.39 |
| xz | −0.324 | −0.442 | −74.46 |
| xy | 0.146 | 0.200 | 9.30 |

The first three add up to a volume coefficient of 115.6×10⁻⁶/K, and the shears are engineering strains. The tensor's principal values are 1.3, 34.5, 79.8×10⁻⁶/K. Zero-point motion alone swells the static cell by 2.99% in volume. The heat capacity at constant pressure adds T·V·α·C·α, which is 0.0962 k per atom at 300 K.

| T (K) | γ = αBV/Cv | α along a (10⁻⁶/K) | along b | along c | α volume | Volume over the static one (%) | Cp (J/(K mol of atoms)) |
| --- | --- | --- | --- | --- | --- | --- | --- |
| 30 | 1.459 | 11.40 | 0.87 | 13.24 | 37.33 | 3.029 | 4.131 |
| 40 | 1.431 | 14.94 | 4.28 | 18.11 | 48.22 | 3.072 | 5.450 |
| 50 | 1.399 | 17.40 | 7.02 | 21.22 | 55.93 | 3.125 | 6.475 |
| 75 | 1.346 | 21.27 | 12.13 | 25.92 | 68.77 | 3.282 | 8.309 |
| 100 | 1.319 | 24.12 | 15.71 | 29.13 | 77.78 | 3.465 | 9.631 |
| 125 | 1.298 | 26.71 | 18.45 | 31.69 | 85.11 | 3.669 | 10.751 |
| 150 | 1.277 | 29.10 | 20.71 | 33.81 | 91.39 | 3.890 | 11.785 |
| 200 | 1.231 | 33.07 | 24.37 | 37.17 | 101.67 | 4.374 | 13.715 |
| 250 | 1.187 | 36.06 | 27.23 | 39.70 | 109.56 | 4.903 | 15.466 |
| 300 | 1.147 | 38.29 | 29.46 | 41.63 | 115.64 | 5.467 | 17.016 |
| 350 | 1.115 | 39.98 | 31.18 | 43.12 | 120.36 | 6.057 | 18.368 |
| 400 | 1.088 | 41.29 | 32.52 | 44.29 | 124.06 | 6.668 | 19.543 |

Under 30 K the mesh is too coarse for the few modes that count. By 450 K the strain from warming has passed 1.7% in the mean or 3% in one direction, and a theory of first order gives no value.

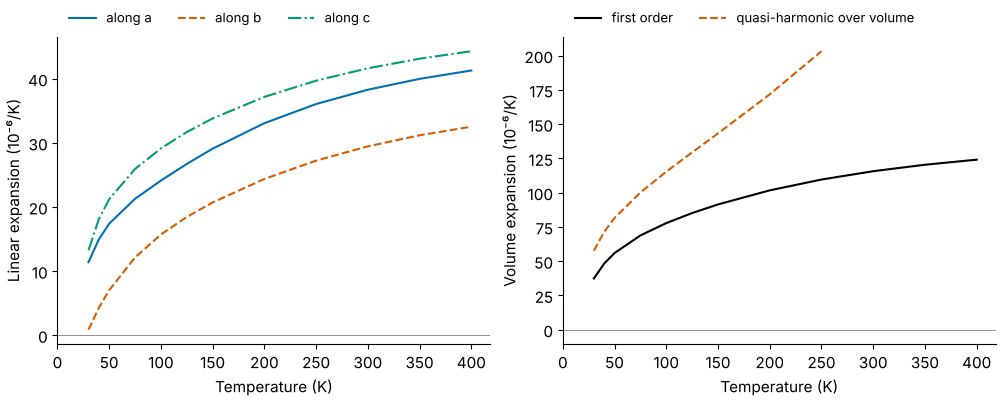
The coefficients of thermal expansion of S10, along the conventional cell's axes to first order (left) and of its volume (right). The first-order curves end before the strain from warming passes 1.7% in the mean or 3% in one direction. The quasi-harmonic curve ends where its least free energy leaves the volumes in the fit, or at 1,000 K.

#### The quasi-harmonic approximation over volume

At each of these volumes the cell's shape and the atoms were relaxed in the static potential, and the phonons were calculated again. Energies are in meV per atom, the static one being measured from the static minimum.

| Change (%) | Volume (Å³/atom) | Static energy | Static pressure (GPa) | Lowest mode (THz) | Mean (THz) | Phonons' free energy at 0 K | 300 K | 600 K | 900 K | In the fit |
| --- | --- | --- | --- | --- | --- | --- | --- | --- | --- | --- |
| −3.5 | 19.025 | 1.08 | 0.514 | 0.82i | 16.523 | 102.50 | 60.90 | −34.57 | −163.03 | no |
| −2.0 | 19.321 | 0.34 | 0.283 | 0.59i | 16.396 | 101.71 | 59.50 | −36.95 | −166.49 | yes |
| −1.0 | 19.518 | 0.08 | 0.139 | 0.42i | 16.319 | 101.24 | 58.75 | −38.19 | −168.26 | yes |
| 0.0 | 19.715 | 0.00 | 0.000 | 0.28i | 16.238 | 100.73 | 57.81 | −39.82 | −170.63 | yes |
| 1.0 | 19.912 | 0.08 | −0.131 | 0.09 | 16.159 | 100.24 | 56.87 | −41.43 | −172.97 | yes |
| 2.0 | 20.110 | 0.32 | −0.256 | 0.17 | 16.083 | 99.77 | 55.99 | −42.93 | −175.13 | yes |
| 3.5 | 20.405 | 0.95 | −0.427 | 0.15 | 15.964 | 99.03 | 54.38 | −45.75 | −179.24 | yes |
| 5.0 | 20.701 | 1.89 | −0.578 | 0.15 | 15.861 | 98.39 | 52.95 | −48.26 | −182.89 | yes |
| 7.0 | 21.095 | 3.52 | −0.735 | 0.13 | 15.746 | 97.68 | 51.26 | −51.27 | −187.27 | yes |
| 9.5 | 21.588 | 6.02 | −0.898 | 0.13 | 15.634 | 96.99 | 50.38 | −52.62 | −189.16 | no |

Modes that are imaginary or under 0.1 THz are left out of the sums, and take their entropy with them. So the fit uses the longest run of volumes round the static one in which a real lowest mode keeps a third of its frequency, the share that is left out changes by under 0.05%, the cell relaxed, and the results lie on smooth curves.

The static energy is fitted by a third-order Birch–Murnaghan curve, which gives the calculated pressures within 0.02 GPa, and the phonons' free energy by a parabola, which misses it at 300 K by at most 0.119 meV per atom. Their sum F is least at the equilibrium volume. There B = V·∂²F/∂V², α = (∂s/∂V)/B with s the entropy, and Cp = Cv + T·V·B·α².

| T (K) | Volume (Å³/atom) | B (GPa) | α volume (10⁻⁶/K) | The same to first order | Cp (J/(K mol of atoms)) |
| --- | --- | --- | --- | --- | --- |
| 0 | 20.2938 | 12.9 | 0.0 | 0.0 | 0.000 |
| 50 | 20.3382 | 12.4 | 81.5 | 55.9 | 6.667 |
| 75 | 20.3848 | 12.0 | 100.1 | 68.8 | 8.514 |
| 100 | 20.4398 | 11.6 | 115.3 | 77.8 | 9.877 |
| 125 | 20.5023 | 11.2 | 129.4 | 85.1 | 11.056 |
| 150 | 20.5724 | 10.8 | 143.3 | 91.4 | 12.166 |
| 200 | 20.7348 | 10.0 | 171.8 | 101.7 | 14.299 |
| 250 | 20.9295 | 9.1 | 203.2 | 109.6 | 16.346 |

By 300 K the least free energy has left the volumes in the fit, and no value is given.

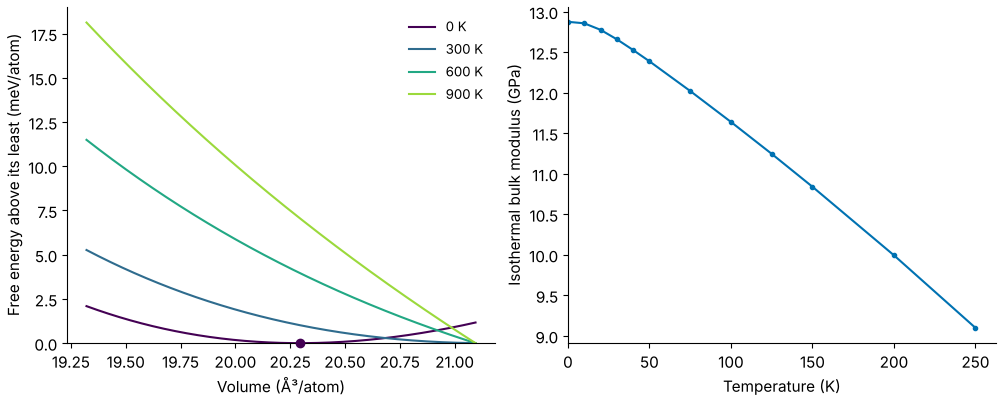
The fitted quasi-harmonic free energy of S10 against volume, each curve measured from its own lowest value, with a dot on each minimum that lies inside the range (left). The bulk modulus is the curvature at the minimum (right).

#### Error bars

The first-order calculation was repeated with a supercell of 855 atoms, a mesh of 8×6×2 and strains of ±1.0%. Its lowest mode is 0.15i THz. At 300 K the two runs give the following.

| Run | α along a (10⁻⁶/K) | along b | along c | α volume | γ = αBV/Cv | Static B (GPa) | Cp (J/(K mol of atoms)) | Entropy (J/(K mol of atoms)) |
| --- | --- | --- | --- | --- | --- | --- | --- | --- |
| Main | 38.29 | 29.46 | 41.63 | 115.64 | 1.15 | 13.55 | 17.02 | 24.45 |
| Repeated | 48.40 | 37.05 | 23.06 | 112.15 | 1.10 | 13.44 | 16.90 | 24.43 |

The route over volume ends at 250 K, so the two theories' difference there is carried to 300 K in proportion to the temperature.

The potential was tested against r²SCAN+rVV10 in a cell of 45 atoms of S10, at rest and with every atom moved at random by about 0.06 Å along each axis, one way and then the opposite way. The part of the forces that changes sign is harmonic, and the part that keeps its sign is anharmonic.

| Part | DFT's rms force (eV/Å) | The potential's over DFT's, by least squares | Rms miss |
| --- | --- | --- | --- |
| Harmonic | 0.3338 | 1.01 | 3% |
| Anharmonic | 0.0547 | 1.01 | 4% |

Scaling each set of constants to match DFT gives a further row. The expansion goes as the cubic constants over the square of the harmonic ones, γ as their plain ratio, B as the harmonic ones, and the entropy as −1.5R times their logarithm.

| Value | Source | Arithmetic | Change |
| --- | --- | --- | --- |
| Volume expansion, first order (10⁻⁶/K) | supercell, mesh and strain | 112.15 − 115.64 | −3.49 |
| Volume expansion, first order (10⁻⁶/K) | the two theories | (203.21 − 109.56) × 300/250 | 112.38 |
| Volume expansion, first order (10⁻⁶/K) | the potential against DFT | 115.64 × (1.01²/1.01 − 1) | 1.16 |
| Grüneisen parameter, αBV/Cv | supercell, mesh and strain | 1.10 − 1.15 | −0.05 |
| Grüneisen parameter, αBV/Cv | the two theories | 112.38 × 0.0099, which is BV/Cv in 10⁶ K | 1.11 |
| Grüneisen parameter, αBV/Cv | the potential against DFT | 1.15 × (1.01/1.01 − 1) | 0.00 |
| Cp (J/(K mol of atoms)) | supercell, mesh and strain | 16.90 − 17.02 | −0.12 |
| Cp (J/(K mol of atoms)) | the expansion's bar | 2 × 112.44/115.64 × 0.80, which is Cp − Cv | 1.56 |
| Vibrational entropy (J/(K mol of atoms)) | supercell, mesh and strain | 24.43 − 24.45 | −0.02 |
| Vibrational entropy (J/(K mol of atoms)) | the potential against DFT | 1.5R × ln 1.01 | 0.12 |
| Static bulk modulus (GPa) | supercell, mesh and strain | 13.44 − 13.55 | −0.11 |
| Static bulk modulus (GPa) | the potential against DFT | 13.55 × (1/1.01 − 1) | −0.13 |

A value's bar is the root of the sum of the squares of its changes, and at least one in the last place that is printed.

### The polymorph's values

| At 300 K | Value | Error bar | The bar covers |
| --- | --- | --- | --- |
| Volume expansion, first order (10⁻⁶/K) | 115.6 | ±112.4 | supercell, mesh and strain; the two theories; the potential against DFT |
| Grüneisen parameter, αBV/Cv | 1.15 | ±1.11 | supercell, mesh and strain; the two theories; the potential against DFT |
| Cp (J/(K mol of atoms)) | 17.02 | ±1.56 | supercell, mesh and strain; the expansion's bar |
| Vibrational entropy (J/(K mol of atoms)) | 24.45 | ±0.12 | supercell, mesh and strain; the potential against DFT |
| Static bulk modulus (GPa) | 13.6 | ±0.2 | supercell, mesh and strain; the potential against DFT |
| Cp (J/(g K)) | 0.520 | ±0.048 | supercell, mesh and strain; the expansion's bar |
| Debye temperature of the hot limit, from the mean square frequency (K) | 1548 | not calculated | nothing |

The linear expansion of S10 at 300 K, to first order and in 10⁻⁶/K, is:

| Run | Along a | Along b | Along c | Least principal value | Middle | Greatest |
| --- | --- | --- | --- | --- | --- | --- |
| Main | 38.3 | 29.5 | 41.6 | 1.3 | 34.5 | 79.8 |
| Repeated with other settings | 48.4 | 37.0 | 23.1 | 9.7 | 39.7 | 62.8 |

As a test, six supercells were drawn from the harmonic phonons' own distribution of displacements, with zero-point motion. This is the rms force that the harmonic constants miss in them, as a share of the whole, at the first of 100, 300 and 600 K where it passes 40%. The test's supercell is smaller than the phonons', and has harmonic constants of its own. A large share need not shift an element's mean frequency much.

| T (K) | All atoms of S10 | H | Ca | Rb | Sn |
| --- | --- | --- | --- | --- | --- |
| 100 | 77% | 83% | 44% | 49% | 38% |

No bar covers anharmonicity beyond the quasi-harmonic level or the functional's error. The test against DFT enters only as overall ratios of the forces in a fixed cell, and strains nothing, so the potential's error can be far over these bars, most of all in the bulk modulus. Over all directions, the two runs' linear expansions of S10 differ by up to 40.1 × 10⁻⁶/K, or 51% of the range of the main run's principal values, so the anisotropy isn't resolved. Even at 100 K the two routes give 77.8 and 115.3 × 10⁻⁶/K for S10, so their difference may be partly numerical. With the force constants interpolated between the supercell's own wave vectors, S10 has imaginary modes down to 0.32i THz, which are left out of any sum that meets them. At q = (1/2, 1/2, 1/2) in the conventional cell's reciprocal axes, interpolation gives 0.32i THz, and a supercell that holds that wave vector gives 0.35i THz. So the structure may distort when cold, and values that hang on the lowest modes are unsure. In S10 77% of the rms force at 100 K isn't harmonic, so its values at that temperature and above are rough. No separate long-range electric term is added to the phonons, so the splitting of longitudinal from transverse optical modes is missing at Γ and rough near it. Values above room temperature assume that the phase survives.



Further known sources of error: the size of the finite steps or strains.

## Optical properties of Rb9Ca5Sn4H27 in polymorph S10

It is one ordered structure, in space group P1.

#### Set-up

The cell has 45 atoms, and these vectors in Å, which fix the axes x, y and z and all fractional coordinates: a₁ = (5.9485, 0.0133, 0.0094); a₂ = (-2.7893, 8.7219, -0.0237); a₃ = (-0.2106, -3.9885, 17.2245). The ground state is that of r²SCAN+rVV10 in VASP, at 600 eV on a 3×2×1 mesh, with 214 valence electrons.

```
       N       E                     dE             d eps       ncg     rms          rms(c)
DAV:   1    -0.404619315024E+03   -0.40462E+03   -0.79616E+00  2070   0.206E+01    0.434E+01
DAV:   2    -0.404647596621E+03   -0.28282E-01   -0.15935E+00  2370   0.796E+00    0.370E+01
DAV:   3    -0.404717479405E+03   -0.69883E-01   -0.15804E+00  2190   0.107E+01    0.756E+01
DAV:   4    -0.404556714239E+03    0.16077E+00   -0.10159E+00  2235   0.802E+00    0.523E+00
DAV:   5    -0.404586339983E+03   -0.29626E-01   -0.29864E-01  2325   0.215E+00    0.126E+01
DAV:   6    -0.404588088953E+03   -0.17490E-02   -0.67151E-02  2400   0.184E+00    0.495E+00
DAV:   7    -0.404588684930E+03   -0.59598E-03   -0.14036E-02  2370   0.570E-01    0.271E+00
DAV:   8    -0.404588631694E+03    0.53236E-04   -0.44126E-03  2400   0.506E-01    0.646E-01
DAV:   9    -0.404588350827E+03    0.28087E-03   -0.21597E-03  2385   0.454E-01    0.265E+00
DAV:  10    -0.404588208079E+03    0.14275E-03   -0.13515E-03  2400   0.392E-01    0.178E+00
DAV:  11    -0.404588174760E+03    0.33320E-04   -0.46870E-04  2295   0.121E-01    0.131E+00
DAV:  12    -0.404588161096E+03    0.13664E-04   -0.56310E-04  2040   0.782E-02    0.508E-01
DAV:  13    -0.404588167640E+03   -0.65440E-05   -0.14809E-04  1770   0.753E-02    0.516E-01
DAV:  14    -0.404588139290E+03    0.28350E-04   -0.32658E-05  1215   0.489E-02    0.181E-01
DAV:  15    -0.404588143439E+03   -0.41493E-05   -0.13579E-05  1035   0.534E-02
   1 F= -.40458814E+03 E0= -.40458814E+03  d E =-.122312E-22
```

Its density was then held while many empty bands were found on other meshes. ε₂ is the sum of the squared dipoles of all the vertical transitions at each energy, broadened by Gaussians of 0.1 eV, since tetrahedra need too much memory in so large a cell. This treats electrons and holes as independent, so it has no excitons, no local fields and no transitions that need a phonon. These are the optical run's main settings.

```
ENCUT = 600
NBANDS = 359
ISMEAR = 0
SIGMA = 0.1
METAGGA = R2SCAN
LUSE_VDW = True
BPARAM = 11.95
CPARAM = 0.0093
ICHARG = 11
LOPTICS = True
OMEGAMAX = 120
NEDOS = 12001
CSHIFT = 1e-06
```

#### Convergence

Both meshes are moved off Γ by half a step, along each axis that has more than one point. A point that lies right on a light band's edge gives that edge too much weight. Here the edge isn't at Γ, so the mesh whose least direct gap is nearer the true one may overshoot, and the other fall short.

On the 5×4×1 mesh VASP's real part begins with the static tensor:

```
  frequency dependent      REAL DIELECTRIC FUNCTION (independent particle, no local field effects) density-density
     E(ev)        X           Y           Z
    0.000000    3.496455    4.315150    3.663690
```

On the 7×5×2 mesh VASP's real part begins with the static tensor:

```
  frequency dependent      REAL DIELECTRIC FUNCTION (independent particle, no local field effects) density-density
     E(ev)        X           Y           Z
    0.000000    3.496380    4.315213    3.675739
```

| Mesh | Distinct points | Bands | Complete to (eV) | Least direct gap (eV) | ε₁(0) along x | Along y | Along z | Mean |
| --- | --- | --- | --- | --- | --- | --- | --- | --- |
| 5×4×1 | 10 | 360 | 21.29 | 2.079 | 3.496 | 4.314 | 3.663 | 3.825 |
| 7×5×2 | 35 | 360 | 21.22 | 2.008 | 3.496 | 4.314 | 3.675 | 3.828 |

A run is complete up to its top band's lowest level, measured from the valence top. VASP rounds the number of bands up to suit its processors, so two meshes can have unlike numbers. The finer mesh is the one used from here on. As a check, the static limit was also summed directly from the dipoles at the mesh's points, as ε = 1 + (8π e²/V) Σ w r²/ΔE, where r² is the squared dipole as a mean over x, y and z, with e² = 14.400 eV Å, V = 893.84 Å³ and w each point's weight with its spins. That gives 3.828, against 3.829 from VASP. Up to 19 eV, where both runs are complete, this sum is 3.636 on the coarser mesh and 3.640 on the finer. The table shows how this sum and the oscillator strengths build up with the transitions' energy.

| Up to (eV) | ε₁(0) so far | Electrons' worth of strength |
| --- | --- | --- |
| 3 | 1.217 | 1.03 |
| 4 | 1.730 | 5.06 |
| 5 | 2.163 | 10.75 |
| 6 | 2.590 | 19.13 |
| 7 | 2.908 | 27.74 |
| 8 | 3.101 | 34.69 |
| 9 | 3.226 | 40.50 |
| 10 | 3.314 | 45.67 |
| 12 | 3.427 | 54.34 |
| 14 | 3.482 | 60.33 |
| 16 | 3.538 | 68.57 |
| 18 | 3.608 | 81.59 |
| 20 | 3.672 | 96.58 |
| 22 | 3.723 | 111.26 |
| 24 | 3.746 | 118.96 |
| 26 | 3.769 | 128.21 |
| 28 | 3.792 | 139.36 |
| 30 | 3.810 | 149.07 |
| all | 3.828 | 162.83 |

A complete set of bands would give about the cell's 214 electrons, so 51 are missing, all in transitions above 21.22 eV. One electron's strength at the energy ΔE adds (4π e² ħ²/mV)/ΔE² = 1.54 eV²/ΔE² to the static permittivity. So the permittivity here is too low, by at most 51 × 1.54/21.22² = 0.18, and by less as far as those transitions lie higher.

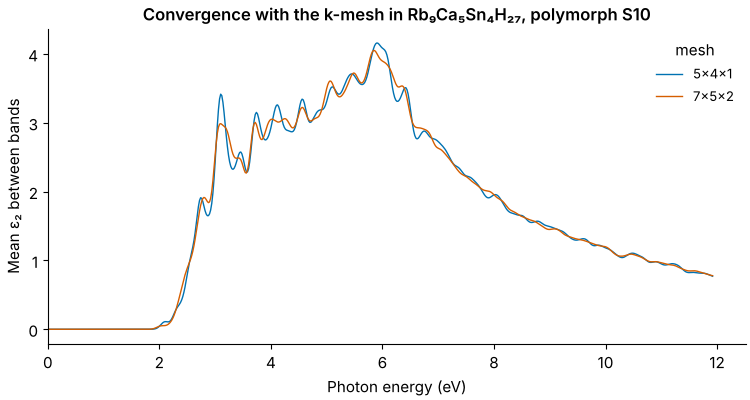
The mean ε₂ of transitions between bands on each k-mesh, as calculated, with no shift and no further smoothing.

#### The gap

The band edges were sought on the finer mesh and in a further run at the held density, at Γ and at the band edges' own points. These are VASP's levels in eV round the gap, where the edges and the least direct gap lie.

```
 k-point     2 :       0.0000    0.0000    0.0000
  band No.  band energies     occupation
    106       0.7423      2.00000
    107       1.2157      2.00000
    108       3.1635      0.00000
    109       3.5258      0.00000
 k-point     3 :       0.0000    0.0000    0.5000
  band No.  band energies     occupation
    106       0.7445      2.00000
    107       1.2115      2.00000
    108       3.1402      0.00000
    109       3.5621      0.00000
```

So r²SCAN+rVV10 has the valence top at Γ and the conduction bottom at (0, 0, 0.5), and its gap is 3.1402 − 1.2157 = 1.925 eV. The least direct gap is 1.929 eV, at (0, 0, 0.5).

A semilocal functional tends to make gaps too narrow, so the levels were calculated again in the hybrid HSE06. A gap needs fewer k-points than a spectrum does. It was run at 500 eV on a 3×2×1 mesh, with the band edges' own points added at no weight where the mesh lacks them. r²SCAN was run first with the same settings and no rVV10, to give the starting orbitals and a gap to compare with.

```
 k-point     1 :       0.0000    0.0000    0.0000
  band No.  band energies     occupation
    106       0.7732      2.00000
    107       1.2392      2.00000
    108       3.2272      0.00000
    109       3.5987      0.00000
 k-point     5 :       0.0000    0.0000    0.5000
  band No.  band energies     occupation
    106       0.7752      2.00000
    107       1.2351      2.00000
    108       3.2055      0.00000
    109       3.6329      0.00000
```

Its gap is 3.2055 − 1.2392 = 1.966 eV, and its least direct gap among these few points 1.970 eV. The hybrid then took these settings and cycles.

```
ENCUT = 500
NBANDS = 132
GGA = PE
LHFCALC = True
HFSCREEN = 0.20787
PRECFOCK = Fast
```

```
       N       E                     dE             d eps       ncg     rms          rms(c)
DAV:   1    -0.201962740013E+03   -0.20196E+03   -0.50504E+00  2088   0.106E+01    0.521E+00
DAV:   2    -0.202019990254E+03   -0.57250E-01   -0.34176E-01  2640   0.360E+00    0.130E+01
DAV:   3    -0.202028342815E+03   -0.83526E-02   -0.53009E-02  1992   0.131E+00    0.895E+00
DAV:   4    -0.202030102354E+03   -0.17595E-02   -0.16277E-02  1992   0.667E-01    0.713E+00
DAV:   5    -0.202030777386E+03   -0.67503E-03   -0.72732E-03  1596   0.538E-01    0.533E+00
DAV:   6    -0.202030966381E+03   -0.18900E-03   -0.33612E-03  1416   0.453E-01    0.420E+00
DAV:   7    -0.202031039219E+03   -0.72837E-04   -0.21105E-03  1380   0.414E-01
   1 F= -.20203104E+03 E0= -.20203104E+03  d E =-.465057E-35
```

These are its levels at every point that was run.

```
 k-point     1 :       0.0000    0.0000    0.0000
  band No.  band energies     occupation
    106       0.5547      2.00000
    107       1.0222      2.00000
    108       3.3698      0.00000
    109       3.8137      0.00000
 k-point     2 :       0.3333    0.0000    0.0000
  band No.  band energies     occupation
    106       0.5672      2.00000
    107       0.9187      2.00000
    108       3.7606      0.00000
    109       3.8241      0.00000
 k-point     3 :       0.0000    0.5000    0.0000
  band No.  band energies     occupation
    106       0.5969      2.00000
    107       0.7551      2.00000
    108       3.4628      0.00000
    109       3.7116      0.00000
 k-point     4 :       0.3333    0.5000    0.0000
  band No.  band energies     occupation
    106       0.6062      2.00000
    107       0.7748      2.00000
    108       3.7439      0.00000
    109       3.8653      0.00000
 k-point     5 :       0.0000    0.0000    0.5000
  band No.  band energies     occupation
    106       0.5566      2.00000
    107       1.0183      2.00000
    108       3.3486      0.00000
    109       3.8523      0.00000
```

The valence top lies at Γ and the conduction bottom at (0, 0, 0.5), so the gap is 3.3486 − 1.0222 = 2.326 eV. Among these points the least direct gap is 2.330 eV, at (0, 0, 0.5). At the same settings the hybrid thus changes the gap by +0.360 eV. Those settings, with no rVV10, a lower cutoff and fewer points, take the gap from r²SCAN+rVV10's 1.925 to 1.966 eV, which no error bar here covers. Against the gap of the spectrum's own bands, HSE06's lies 2.3264 − 1.9245 = 0.4019 eV higher. Moving all their empty levels up by that puts their least direct gap at 1.929 + 0.402 = 2.33 eV.

For an error bar both were run again on a 2×2×1 mesh. First r²SCAN, then HSE06:

```
 k-point     1 :       0.0000    0.0000    0.0000
  band No.  band energies     occupation
    106       0.7766      2.00000
    107       1.2434      2.00000
    108       3.2320      0.00000
    109       3.6000      0.00000
 k-point     5 :       0.0000    0.0000    0.5000
  band No.  band energies     occupation
    106       0.7786      2.00000
    107       1.2392      2.00000
    108       3.2101      0.00000
    109       3.6344      0.00000
```

```
 k-point     1 :       0.0000    0.0000    0.0000
  band No.  band energies     occupation
    106       0.5582      2.00000
    107       1.0268      2.00000
    108       3.3837      0.00000
    109       3.8171      0.00000
 k-point     5 :       0.0000    0.0000    0.5000
  band No.  band energies     occupation
    106       0.5598      2.00000
    107       1.0226      2.00000
    108       3.3619      0.00000
    109       3.8554      0.00000
```

Here the gaps are 3.2101 − 1.2434 = 1.967 eV and 3.3619 − 1.0268 = 2.335 eV, so the hybrid's change is +0.368 eV. HSE06's gaps on the two meshes differ by |2.3264 − 2.3351| = 0.0087 eV.

Heavy atoms' orbitals make up part of the band edges, so r²SCAN was also run with spinors and spin–orbit coupling, self-consistently on a 2×2×1 mesh with the band edges' own points added. These are the edges without the coupling, and then with it, where each level holds one electron.

```
 k-point     1 :       0.0000    0.0000    0.0000
  band No.  band energies     occupation
    106       0.2724      2.00000
    107       0.7399      2.00000
    108       2.7268      0.00000
    109       3.0941      0.00000
 k-point     5 :       0.0000    0.0000    0.5000
  band No.  band energies     occupation
    106       0.2744      2.00000
    107       0.7357      2.00000
    108       2.7050      0.00000
    109       3.1284      0.00000
```

```
 k-point     1 :       0.0000    0.0000    0.0000
  band No.  band energies     occupation
    211       0.2774      1.00000
    212       0.2774      1.00000
    213       0.7389      1.00000
    214       0.7389      1.00000
    215       2.7253      0.00000
    216       2.7253      0.00000
    217       3.0918      0.00000
    218       3.0918      0.00000
 k-point     5 :       0.0000    0.0000    0.5000
  band No.  band energies     occupation
    211       0.2794      1.00000
    212       0.2794      1.00000
    213       0.7348      1.00000
    214       0.7348      1.00000
    215       2.7037      0.00000
    216       2.7037      0.00000
    217       3.1246      0.00000
    218       3.1246      0.00000
```

The gap goes from 2.7050 − 0.7399 = 1.965 eV to 2.7037 − 0.7389 = 1.965 eV, a change of 0.000 eV. Added to HSE06's gap, that gives 2.33 eV. The spectrum below leaves the coupling out.

#### Which transitions are allowed

A transition's oscillator strength along an axis is f = ΔE |r|² / (ħ²/2m), with r the dipole between its two states, read from VASP's file WAVEDER. It is added up over degenerate levels, for one spin. ħ²/2m is 3.810 eV Å². Here and below, physical constants are CODATA's. V1 is the highest filled band and C1 the lowest empty one. Here a transition counts as allowed if f reaches 0.05 along some axis, as forbidden if it stays under 0.001, and as weak in between. These are the lowest at the points of the further run, among those from at most the 11 highest filled bands to at most the 7 lowest empty ones, with r²SCAN+rVV10's own energies.

At (-0.071, 0.1, 0.25):

| ΔE (eV) | From | To | r² along x, y, z (Å²) | f along x | f along y | f along z | Kind |
| --- | --- | --- | --- | --- | --- | --- | --- |
| 2.008 | V1 (Sn p 62% and H s 20%) | C1 (Sn p 34%, Rb s 18% and Rb d 14%) | 0.0212, 0.1208, 0.0063 | 0.0112 | 0.0636 | 0.0033 | allowed |
| 2.361 | V1 (Sn p 62% and H s 20%) | C2 (Ca d 47%, Rb d 11% and Sn p 11%) | 0.0050, 0.2892, 0.0756 | 0.0031 | 0.1792 | 0.0468 | allowed |
| 2.462 | V2 (Sn p 79%) | C1 (Sn p 34%, Rb s 18% and Rb d 14%) | 0.0644, 0.2773, 0.0123 | 0.0416 | 0.1792 | 0.0079 | allowed |
| 2.474 | V1 (Sn p 62% and H s 20%) | C3 (Ca d 68%) | 0.0039, 0.0088, 0.0147 | 0.0026 | 0.0057 | 0.0095 | weak |
| 2.609 | V1 (Sn p 62% and H s 20%) | C4 (Sn p 22%, Ca d 15%, Sn s 14%, Rb s 13%, H s 10% and Rb d 10%) | 0.0423, 0.0578, 0.2425 | 0.0290 | 0.0396 | 0.1660 | allowed |
| 2.762 | V1 (Sn p 62% and H s 20%) | C5 (Sn p 27%, Rb d 16%, H s 12% and Ca d 11%) | 0.0940, 0.6745, 0.1596 | 0.0681 | 0.4890 | 0.1157 | allowed |
| 2.815 | V2 (Sn p 79%) | C2 (Ca d 47%, Rb d 11% and Sn p 11%) | 0.0070, 0.0141, 0.0804 | 0.0052 | 0.0104 | 0.0594 | allowed |
| 2.874 | V1 (Sn p 62% and H s 20%) | C6 (Sn p 35%, Ca d 20% and Rb d 15%) | 0.0417, 0.7835, 0.0837 | 0.0314 | 0.5910 | 0.0631 | allowed |
| 2.928 | V2 (Sn p 79%) | C3 (Ca d 68%) | 0.0070, 0.0289, 0.0082 | 0.0054 | 0.0222 | 0.0063 | weak |
| 2.991 | V1 (Sn p 62% and H s 20%) | C7 (Sn p 35%, Rb d 16%, H s 12% and Sn d 11%) | 0.0053, 0.0022, 0.0391 | 0.0042 | 0.0018 | 0.0307 | weak |
| 3.013 | V3 (Sn p 41%, H s 28% and Sn s 22%) | C1 (Sn p 34%, Rb s 18% and Rb d 14%) | 0.0107, 0.0292, 0.2084 | 0.0084 | 0.0231 | 0.1648 | allowed |
| 3.063 | V2 (Sn p 79%) | C4 (Sn p 22%, Ca d 15%, Sn s 14%, Rb s 13%, H s 10% and Rb d 10%) | 0.0255, 0.4142, 0.2864 | 0.0205 | 0.3330 | 0.2302 | allowed |

At Γ:

| ΔE (eV) | From | To | r² along x, y, z (Å²) | f along x | f along y | f along z | Kind |
| --- | --- | --- | --- | --- | --- | --- | --- |
| 1.948 | V1 (Sn p 61% and H s 20%) | C1 (Sn p 36%, Rb s 18% and Rb d 13%) | 0.0270, 0.1198, 0.0050 | 0.0138 | 0.0612 | 0.0026 | allowed |
| 2.310 | V1 (Sn p 61% and H s 20%) | C2 (Ca d 46% and Rb s 15%) | 0.0145, 0.1369, 0.0544 | 0.0088 | 0.0830 | 0.0330 | allowed |
| 2.421 | V2 (Sn p 79%) | C1 (Sn p 36%, Rb s 18% and Rb d 13%) | 0.0902, 0.2712, 0.0072 | 0.0573 | 0.1724 | 0.0046 | allowed |
| 2.450 | V1 (Sn p 61% and H s 20%) | C3 (Ca d 64%) | 0.0112, 0.1036, 0.0425 | 0.0072 | 0.0666 | 0.0273 | allowed |
| 2.592 | V1 (Sn p 61% and H s 20%) | C4 (Ca d 26%, Sn p 18%, Sn s 14% and Rb s 12%) | 0.0011, 0.1107, 0.3886 | 0.0008 | 0.0753 | 0.2644 | allowed |
| 2.709 | V1 (Sn p 61% and H s 20%) | C5 (Sn p 30%, Rb d 19% and H s 12%) | 0.1058, 0.7145, 0.0389 | 0.0752 | 0.5081 | 0.0277 | allowed |
| 2.784 | V2 (Sn p 79%) | C2 (Ca d 46% and Rb s 15%) | 0.0034, 0.0560, 0.0734 | 0.0025 | 0.0409 | 0.0536 | allowed |
| 2.855 | V1 (Sn p 61% and H s 20%) | C6 (Sn p 38%, Rb d 15% and Ca d 14%) | 0.0228, 0.7326, 0.1723 | 0.0171 | 0.5491 | 0.1291 | allowed |
| 2.923 | V2 (Sn p 79%) | C3 (Ca d 64%) | 0.0039, 0.0149, 0.0225 | 0.0030 | 0.0114 | 0.0173 | weak |
| 2.959 | V3 (Sn p 41%, H s 27% and Sn s 22%) | C1 (Sn p 36%, Rb s 18% and Rb d 13%) | 0.0200, 0.0370, 0.2162 | 0.0155 | 0.0287 | 0.1679 | allowed |
| 3.029 | V1 (Sn p 61% and H s 20%) | C7 (Ca d 35%, Sn p 26% and Rb d 12%) | 0.0402, 0.0187, 0.0003 | 0.0320 | 0.0149 | 0.0002 | weak |
| 3.066 | V2 (Sn p 79%) | C4 (Ca d 26%, Sn p 18%, Sn s 14% and Rb s 12%) | 0.0009, 0.1972, 0.2743 | 0.0007 | 0.1587 | 0.2207 | allowed |

At (0, 0, 0.5):

| ΔE (eV) | From | To | r² along x, y, z (Å²) | f along x | f along y | f along z | Kind |
| --- | --- | --- | --- | --- | --- | --- | --- |
| 1.929 | V1 (Sn p 61% and H s 20%) | C1 (Sn p 33%, Rb s 20% and Rb d 13%) | 0.0263, 0.0655, 0.0013 | 0.0133 | 0.0331 | 0.0007 | weak |
| 2.351 | V1 (Sn p 61% and H s 20%) | C2 (Ca d 41%, Sn p 13% and Rb d 11%) | 0.0002, 0.3348, 0.1490 | 0.0001 | 0.2065 | 0.0919 | allowed |
| 2.396 | V2 (Sn p 78%) | C1 (Sn p 33%, Rb s 20% and Rb d 13%) | 0.0867, 0.2949, 0.0257 | 0.0545 | 0.1854 | 0.0161 | allowed |
| 2.467 | V1 (Sn p 61% and H s 20%) | C3 (Ca d 68%) | 0.0012, 0.0165, 0.0007 | 0.0008 | 0.0107 | 0.0004 | weak |
| 2.604 | V1 (Sn p 61% and H s 20%) | C4 (Ca d 22%, Sn p 19%, Rb s 13%, Sn s 11% and Rb d 10%) | 0.0640, 0.0044, 0.0830 | 0.0437 | 0.0030 | 0.0568 | allowed |
| 2.731 | V1 (Sn p 61% and H s 20%) | C5 (Sn p 27%, Rb d 15%, Ca d 13% and H s 11%) | 0.0689, 0.7595, 0.1924 | 0.0494 | 0.5443 | 0.1379 | allowed |
| 2.818 | V2 (Sn p 78%) | C2 (Ca d 41%, Sn p 13% and Rb d 11%) | 0.0050, 0.0352, 0.1919 | 0.0037 | 0.0260 | 0.1419 | allowed |
| 2.861 | V1 (Sn p 61% and H s 20%) | C6 (Sn p 44%, Rb d 16% and H s 11%) | 0.0108, 0.6856, 0.1626 | 0.0081 | 0.5147 | 0.1221 | allowed |
| 2.934 | V2 (Sn p 78%) | C3 (Ca d 68%) | 0.0051, 0.1010, 0.0005 | 0.0039 | 0.0778 | 0.0003 | allowed |
| 2.942 | V3 (Sn p 42%, H s 27% and Sn s 22%) | C1 (Sn p 33%, Rb s 20% and Rb d 13%) | 0.0152, 0.0302, 0.1931 | 0.0118 | 0.0233 | 0.1491 | allowed |
| 3.014 | V1 (Sn p 61% and H s 20%) | C7 (Ca d 29%, Sn p 28% and Rb d 13%) | 0.0489, 0.0143, 0.0010 | 0.0387 | 0.0113 | 0.0008 | weak |
| 3.071 | V2 (Sn p 78%) | C4 (Ca d 22%, Sn p 19%, Rb s 13%, Sn s 11% and Rb d 10%) | 0.0258, 0.1575, 0.1952 | 0.0208 | 0.1270 | 0.1574 | allowed |

The lowest transition, at (0, 0, 0.5), goes from Sn p 61% and H s 20% to Sn p 33%, Rb s 20% and Rb d 13%. It is weak, with f = 0.033 along y. The lowest allowed one at the points listed lies 0.019 eV higher, at Γ.

#### The spectrum

These are rows of VASP's imaginary part, every 0.1 eV and then every 0.5, on the 7×5×2 mesh, from just under the gap, before any shift.

```
  frequency dependent IMAGINARY DIELECTRIC FUNCTION (independent particle, no local field effects) density-density
     E(ev)      X         Y         Z
    1.700000    0.000001    0.000004    0.000000
    1.800000    0.000138    0.000863    0.000049
    1.900000    0.004274    0.024551    0.001524
    2.000000    0.019759    0.107008    0.007694
    2.100000    0.016206    0.128707    0.017205
    2.200000    0.016595    0.199394    0.094412
    2.300000    0.049092    0.501993    0.330135
    2.400000    0.155107    1.156764    0.490297
    2.500000    0.278897    1.818976    0.544325
    2.600000    0.271897    2.369160    0.750331
    2.700000    0.287480    3.413687    1.173356
    2.800000    0.352068    3.861970    1.579379
    2.900000    0.317194    3.867968    1.337148
    3.000000    0.336294    5.942685    1.243781
    3.100000    0.438238    7.179729    1.370224
    3.200000    0.427017    7.047562    1.249508
    3.300000    0.607302    5.948134    1.254712
    3.400000    0.913688    5.285737    1.332487
    3.500000    1.110314    4.709009    1.285978
    3.600000    1.302540    4.508251    1.391008
    3.700000    1.438682    5.571562    1.967424
    3.800000    1.260877    4.839125    2.234327
    3.900000    1.749179    4.013849    2.820912
    4.000000    2.505537    3.553623    3.127838
    4.100000    2.849590    2.781529    3.410333
    4.200000    2.820677    2.519573    3.773241
    4.300000    2.966928    2.278794    3.831091
    4.400000    3.218504    2.054478    3.472869
    4.500000    3.940718    1.913917    3.549117
    4.600000    4.053459    1.830160    3.678300
    4.700000    3.770346    2.010689    3.310180
    4.800000    3.624595    2.346566    3.211880
    4.900000    3.776779    2.259459    3.439612
    5.000000    4.431182    2.348715    3.730367
    5.100000    4.300852    2.574066    3.832705
    5.200000    3.900259    2.610902    3.667379
    5.300000    4.156999    2.697794    3.433461
    5.400000    4.436796    2.928804    3.451918
    5.500000    4.346595    3.249112    3.545216
    5.600000    3.930027    3.352225    3.503555
    5.700000    3.955891    3.316503    3.785747
    5.800000    4.327049    3.364704    4.261471
    5.900000    4.280857    3.382755    4.359390
    6.000000    3.887824    3.417123    4.395080
    6.100000    3.713010    3.378677    4.391445
    6.200000    3.671705    3.094500    4.187679
    6.300000    3.810826    2.851471    3.884481
    6.400000    3.976180    2.767839    3.727678
    6.500000    3.567541    2.567196    3.192965
    6.600000    3.340413    2.438748    3.016517
    6.700000    3.289230    2.435146    3.035015
    6.800000    3.251316    2.451798    2.941596
    6.900000    3.059604    2.387617    2.799880
    7.000000    2.949711    2.214221    2.740296
    7.100000    2.915441    2.049936    2.747233
    7.200000    2.860963    1.983828    2.581752
    7.300000    2.745399    1.940737    2.413776
    7.400000    2.618142    1.922054    2.262086
    7.500000    2.565847    1.917775    2.167316
    7.600000    2.411720    1.900028    2.155328
    7.700000    2.353263    1.826013    2.092159
    7.800000    2.258145    1.792993    2.026178
    7.900000    2.216564    1.788239    2.010721
    8.000000    2.141963    1.743946    1.982257
    8.100000    1.970844    1.747384    1.950901
    8.200000    1.832760    1.730047    1.886619
    8.300000    1.729332    1.625479    1.847005
    8.400000    1.704934    1.554392    1.811657
    8.500000    1.662640    1.539799    1.720658
    8.600000    1.641865    1.505097    1.651285
    8.700000    1.637789    1.474034    1.610051
    8.800000    1.617024    1.439511    1.537785
    8.900000    1.589784    1.396891    1.445027
    9.000000    1.576364    1.388401    1.395733
    9.100000    1.577811    1.429305    1.368003
    9.200000    1.498977    1.412294    1.341088
    9.300000    1.421099    1.349911    1.305522
    9.400000    1.356759    1.357606    1.284945
    9.500000    1.297488    1.348600    1.275407
    9.600000    1.280215    1.311748    1.281234
    9.700000    1.239745    1.274852    1.280239
    9.800000    1.190242    1.277956    1.240616
    9.900000    1.188174    1.239254    1.208672
   10.000000    1.214096    1.184522    1.191004
   10.100000    1.136614    1.143184    1.153502
   10.200000    1.066536    1.078001    1.092080
   10.300000    1.078756    1.039938    1.067246
   10.400000    1.091937    1.082951    1.065147
   10.500000    1.107225    1.103772    1.048882
   10.600000    1.078506    1.088732    1.011457
   10.700000    1.022277    1.051531    0.991918
   10.800000    0.987476    1.006221    0.952573
   10.900000    0.966488    1.032023    0.949097
   11.000000    0.931260    1.015238    0.950341
   11.100000    0.912830    1.001890    0.925603
   11.200000    0.885981    1.007635    0.904149
   11.300000    0.843090    0.984768    0.890797
   11.400000    0.803807    0.932154    0.865371
   11.500000    0.798133    0.888733    0.856885
   11.600000    0.773224    0.895677    0.878619
   11.700000    0.745703    0.886094    0.857370
   11.800000    0.735446    0.856740    0.830242
   11.900000    0.711589    0.828472    0.805445
   12.000000    0.695929    0.812851    0.785909
   12.500000    0.567047    0.608335    0.676264
   13.000000    0.456807    0.469041    0.522803
   13.500000    0.427726    0.471388    0.546410
   14.000000    0.560108    0.642121    0.712850
   14.500000    0.620157    0.600363    0.638989
   15.000000    0.624237    0.641992    0.625381
   15.500000    0.730374    0.724931    0.636514
   16.000000    0.817389    0.824494    0.704580
   16.500000    1.043779    0.867551    0.779205
   17.000000    1.109923    0.957119    0.949524
   17.500000    0.967114    0.914174    0.955579
   18.000000    0.951420    0.977145    0.902843
   18.500000    0.912542    0.947870    0.882123
   19.000000    0.914376    1.002733    0.992608
   19.500000    0.865956    1.021562    1.032585
   20.000000    0.855734    0.954407    1.034316
   20.500000    0.949131    0.931155    1.010981
   21.000000    0.893641    0.898454    0.868270
```

Every transition under 30 eV was moved up by the 0.402 eV that brings the gap to HSE06's, with its dipole kept, and ε₁ was found again. That takes the mean static permittivity from 3.83 to 3.63, with principal values from 3.34 to 4.05.

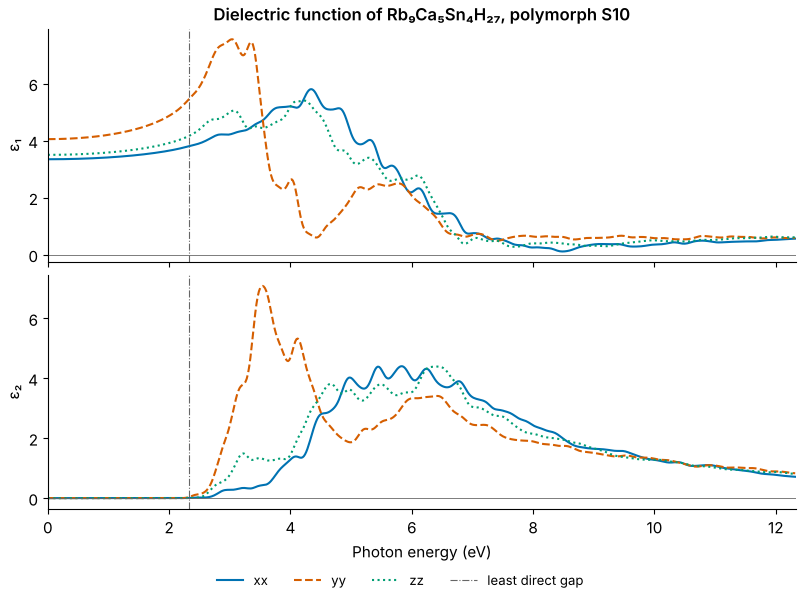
The real (top) and imaginary (bottom) diagonal parts of the dielectric tensor from independent transitions in r²SCAN+rVV10, moved up by 0.40 eV to HSE06's gap, smoothed by 0.05 eV.

The table gives the tensor that results, in the axes above, each value as a mean over 0.02 eV. The complex index is n + ik = √ε, the absorption coefficient is α = 4πk/λ, and the reflectance face on is |(√ε − 1)/(√ε + 1)|². In the table n, k and α are those of the mean of the tensor's diagonal, and R is the mean over its three principal polarisations.

| Energy (eV) | ε₁ xx | ε₁ yy | ε₁ zz | ε₁ xy | ε₁ xz | ε₁ yz | ε₂ xx | ε₂ yy | ε₂ zz | ε₂ xy | ε₂ xz | ε₂ yz | n | k | α (1/µm) | R (%) |
| --- | --- | --- | --- | --- | --- | --- | --- | --- | --- | --- | --- | --- | --- | --- | --- | --- |
| 0.0 | 3.35 | 4.05 | 3.50 | 0.02 | 0.00 | 0.02 | 0.00 | 0.00 | 0.00 | 0.00 | 0.00 | 0.00 | 1.906 | 0.000 | 0.00 | 9.7 |
| 0.5 | 3.36 | 4.09 | 3.52 | 0.02 | 0.00 | 0.02 | 0.00 | 0.00 | 0.00 | 0.00 | 0.00 | 0.00 | 1.912 | 0.000 | 0.00 | 9.8 |
| 1.0 | 3.41 | 4.20 | 3.58 | 0.02 | 0.01 | 0.02 | 0.00 | 0.00 | 0.00 | 0.00 | 0.00 | 0.00 | 1.932 | 0.000 | 0.00 | 10.1 |
| 1.4 | 3.48 | 4.37 | 3.67 | 0.02 | 0.01 | 0.02 | 0.00 | 0.00 | 0.00 | 0.00 | 0.00 | 0.00 | 1.960 | 0.000 | 0.00 | 10.5 |
| 1.5 | 3.50 | 4.43 | 3.70 | 0.02 | 0.01 | 0.03 | 0.00 | 0.00 | 0.00 | 0.00 | 0.00 | 0.00 | 1.969 | 0.000 | 0.00 | 10.6 |
| 1.6 | 3.52 | 4.50 | 3.74 | 0.03 | 0.01 | 0.03 | 0.00 | 0.00 | 0.00 | 0.00 | 0.00 | 0.00 | 1.979 | 0.000 | 0.00 | 10.8 |
| 1.7 | 3.55 | 4.57 | 3.77 | 0.03 | 0.01 | 0.03 | 0.00 | 0.00 | 0.00 | 0.00 | 0.00 | 0.00 | 1.991 | 0.000 | 0.00 | 10.9 |
| 1.8 | 3.58 | 4.65 | 3.81 | 0.03 | 0.01 | 0.03 | 0.00 | 0.00 | 0.00 | 0.00 | 0.00 | 0.00 | 2.004 | 0.000 | 0.00 | 11.1 |
| 1.9 | 3.61 | 4.75 | 3.86 | 0.03 | 0.01 | 0.03 | 0.00 | 0.00 | 0.00 | 0.00 | 0.00 | 0.00 | 2.019 | 0.000 | 0.00 | 11.3 |
| 2.0 | 3.65 | 4.87 | 3.91 | 0.03 | 0.01 | 0.04 | 0.00 | 0.00 | 0.00 | 0.00 | 0.00 | 0.00 | 2.035 | 0.000 | 0.00 | 11.6 |
| 2.1 | 3.69 | 5.00 | 3.97 | 0.04 | 0.01 | 0.04 | 0.00 | 0.00 | 0.00 | 0.00 | 0.00 | 0.00 | 2.055 | 0.000 | 0.00 | 11.8 |
| 2.2 | 3.73 | 5.17 | 4.05 | 0.05 | 0.01 | 0.05 | 0.00 | 0.00 | 0.00 | 0.00 | 0.00 | 0.00 | 2.078 | 0.000 | 0.00 | 12.2 |
| 2.3 | 3.79 | 5.39 | 4.13 | 0.06 | 0.02 | 0.07 | 0.00 | 0.00 | 0.00 | 0.00 | 0.00 | 0.00 | 2.107 | 0.000 | 0.00 | 12.6 |
| 2.4 | 3.84 | 5.61 | 4.24 | 0.06 | 0.02 | 0.08 | 0.02 | 0.10 | 0.01 | 0.04 | 0.01 | 0.03 | 2.137 | 0.010 | 0.25 | 13.0 |
| 2.5 | 3.90 | 5.86 | 4.38 | 0.04 | 0.02 | 0.09 | 0.02 | 0.13 | 0.02 | 0.04 | 0.01 | 0.04 | 2.172 | 0.012 | 0.31 | 13.5 |
| 2.6 | 3.99 | 6.28 | 4.60 | 0.05 | 0.02 | 0.13 | 0.02 | 0.20 | 0.09 | 0.04 | 0.03 | 0.10 | 2.226 | 0.023 | 0.61 | 14.3 |
| 2.7 | 4.10 | 6.84 | 4.75 | 0.04 | 0.00 | 0.06 | 0.05 | 0.49 | 0.32 | 0.05 | 0.06 | 0.24 | 2.289 | 0.062 | 1.70 | 15.1 |
| 2.8 | 4.22 | 7.29 | 4.74 | 0.03 | -0.06 | -0.20 | 0.15 | 1.15 | 0.49 | 0.03 | 0.05 | 0.22 | 2.331 | 0.128 | 3.64 | 15.8 |
| 2.9 | 4.21 | 7.36 | 4.83 | 0.11 | -0.06 | -0.23 | 0.28 | 1.82 | 0.55 | 0.02 | -0.04 | -0.08 | 2.346 | 0.188 | 5.53 | 16.1 |
| 3.0 | 4.20 | 7.55 | 5.01 | 0.14 | 0.01 | -0.03 | 0.27 | 2.36 | 0.75 | 0.17 | -0.02 | -0.16 | 2.376 | 0.237 | 7.22 | 16.7 |
| 3.1 | 4.29 | 7.51 | 5.09 | -0.03 | -0.03 | 0.04 | 0.29 | 3.38 | 1.15 | 0.28 | 0.02 | -0.12 | 2.396 | 0.335 | 10.53 | 17.4 |
| 3.2 | 4.34 | 6.87 | 4.74 | -0.21 | -0.05 | 0.12 | 0.35 | 3.83 | 1.57 | 0.13 | -0.04 | -0.19 | 2.341 | 0.409 | 13.26 | 17.2 |
| 3.3 | 4.38 | 7.28 | 4.36 | -0.12 | 0.01 | 0.43 | 0.32 | 3.88 | 1.35 | -0.03 | -0.04 | -0.05 | 2.344 | 0.394 | 13.19 | 17.0 |
| 3.4 | 4.56 | 7.55 | 4.53 | -0.02 | -0.01 | 0.33 | 0.34 | 5.95 | 1.25 | 0.01 | -0.03 | 0.43 | 2.412 | 0.521 | 17.96 | 18.7 |
| 3.5 | 4.64 | 5.44 | 4.44 | -0.11 | 0.00 | -0.08 | 0.44 | 7.16 | 1.37 | 0.06 | -0.02 | 0.43 | 2.294 | 0.651 | 23.09 | 19.2 |
| 3.6 | 4.81 | 3.73 | 4.46 | -0.08 | -0.05 | -0.27 | 0.43 | 7.07 | 1.25 | -0.08 | -0.03 | 0.33 | 2.186 | 0.667 | 24.32 | 19.3 |
| 3.7 | 5.08 | 2.49 | 4.58 | -0.01 | -0.04 | -0.43 | 0.60 | 5.96 | 1.25 | -0.01 | -0.12 | -0.05 | 2.106 | 0.618 | 23.19 | 18.9 |
| 3.8 | 5.18 | 2.43 | 4.69 | -0.04 | 0.06 | -0.09 | 0.91 | 5.22 | 1.32 | -0.07 | -0.15 | -0.25 | 2.109 | 0.590 | 22.70 | 18.4 |
| 3.9 | 5.17 | 2.17 | 4.78 | 0.12 | 0.13 | 0.05 | 1.11 | 4.73 | 1.29 | -0.05 | -0.09 | -0.11 | 2.089 | 0.569 | 22.49 | 18.1 |
| 4.0 | 5.22 | 2.80 | 5.24 | 0.10 | 0.13 | 0.06 | 1.29 | 4.50 | 1.38 | 0.13 | -0.04 | -0.12 | 2.173 | 0.549 | 22.26 | 18.2 |
| 4.1 | 5.11 | 2.19 | 5.40 | -0.07 | 0.14 | 0.28 | 1.44 | 5.55 | 1.95 | 0.20 | -0.03 | -0.09 | 2.169 | 0.687 | 28.57 | 20.1 |
| 4.2 | 5.34 | 0.89 | 5.39 | -0.16 | 0.20 | 0.28 | 1.27 | 4.89 | 2.24 | 0.04 | 0.02 | 0.29 | 2.080 | 0.673 | 28.67 | 20.5 |
| 4.3 | 5.83 | 0.75 | 5.37 | -0.09 | 0.21 | -0.08 | 1.73 | 4.04 | 2.81 | 0.04 | 0.12 | 0.33 | 2.108 | 0.679 | 29.59 | 20.6 |
| 4.4 | 5.77 | 0.57 | 5.03 | -0.16 | 0.14 | -0.11 | 2.48 | 3.55 | 3.11 | 0.01 | 0.28 | 0.09 | 2.081 | 0.732 | 32.66 | 20.5 |
| 4.5 | 5.28 | 0.67 | 4.88 | -0.13 | -0.18 | 0.00 | 2.86 | 2.80 | 3.41 | -0.05 | 0.31 | 0.07 | 2.040 | 0.740 | 33.75 | 19.2 |
| 4.6 | 5.08 | 1.05 | 4.48 | -0.13 | -0.29 | 0.08 | 2.82 | 2.52 | 3.77 | -0.08 | -0.05 | 0.17 | 2.025 | 0.750 | 34.96 | 18.0 |
| 4.7 | 5.08 | 1.17 | 3.89 | -0.06 | 0.00 | -0.08 | 2.96 | 2.28 | 3.85 | -0.15 | -0.25 | 0.36 | 1.989 | 0.762 | 36.28 | 17.3 |
| 4.8 | 5.18 | 1.42 | 3.59 | 0.00 | 0.22 | -0.29 | 3.23 | 2.06 | 3.48 | -0.10 | -0.04 | 0.17 | 1.985 | 0.737 | 35.86 | 16.5 |
| 4.9 | 4.94 | 1.67 | 3.71 | -0.01 | 0.11 | -0.18 | 3.91 | 1.92 | 3.53 | -0.07 | 0.14 | 0.11 | 2.011 | 0.776 | 38.53 | 16.6 |
| 5.0 | 4.18 | 1.99 | 3.30 | 0.03 | -0.01 | -0.31 | 4.07 | 1.83 | 3.67 | -0.08 | 0.10 | 0.12 | 1.955 | 0.816 | 41.36 | 16.4 |
| 5.1 | 3.87 | 2.37 | 3.13 | 0.03 | 0.03 | -0.30 | 3.77 | 2.00 | 3.32 | 0.04 | -0.01 | -0.07 | 1.933 | 0.783 | 40.50 | 15.9 |
| 5.2 | 3.86 | 2.34 | 3.32 | -0.14 | 0.15 | -0.21 | 3.62 | 2.35 | 3.22 | 0.03 | 0.05 | -0.13 | 1.948 | 0.787 | 41.47 | 16.2 |
| 5.3 | 4.08 | 2.26 | 3.44 | -0.17 | 0.18 | -0.12 | 3.76 | 2.27 | 3.44 | -0.15 | 0.19 | -0.13 | 1.974 | 0.800 | 42.95 | 16.5 |
| 5.4 | 3.84 | 2.47 | 3.25 | -0.08 | 0.02 | -0.08 | 4.40 | 2.34 | 3.73 | -0.23 | 0.39 | -0.10 | 1.989 | 0.877 | 48.00 | 17.7 |
| 5.5 | 3.04 | 2.45 | 2.91 | 0.02 | -0.28 | -0.08 | 4.33 | 2.57 | 3.83 | -0.26 | 0.25 | -0.05 | 1.916 | 0.934 | 52.06 | 18.1 |
| 5.6 | 3.06 | 2.39 | 2.60 | 0.12 | -0.18 | -0.10 | 3.91 | 2.61 | 3.66 | -0.22 | 0.01 | -0.08 | 1.872 | 0.906 | 51.43 | 17.3 |
| 5.7 | 3.16 | 2.47 | 2.58 | 0.16 | -0.09 | -0.06 | 4.14 | 2.69 | 3.43 | -0.12 | 0.08 | -0.06 | 1.887 | 0.907 | 52.42 | 17.5 |
| 5.8 | 2.82 | 2.52 | 2.71 | 0.08 | -0.14 | -0.16 | 4.42 | 2.92 | 3.45 | -0.09 | 0.11 | -0.02 | 1.894 | 0.950 | 55.83 | 18.2 |
| 5.9 | 2.30 | 2.36 | 2.61 | 0.06 | -0.18 | -0.21 | 4.36 | 3.24 | 3.55 | -0.18 | 0.09 | -0.19 | 1.852 | 1.004 | 60.05 | 19.0 |
| 6.0 | 2.14 | 2.05 | 2.66 | 0.20 | -0.22 | -0.04 | 3.94 | 3.35 | 3.49 | -0.26 | 0.04 | -0.31 | 1.808 | 0.993 | 60.40 | 18.6 |
| 6.1 | 2.38 | 1.86 | 2.83 | 0.39 | -0.26 | 0.10 | 3.94 | 3.32 | 3.76 | -0.13 | -0.01 | -0.20 | 1.833 | 1.002 | 61.98 | 19.0 |
| 6.2 | 2.18 | 1.71 | 2.59 | 0.34 | -0.26 | 0.10 | 4.34 | 3.37 | 4.26 | 0.06 | -0.15 | -0.17 | 1.830 | 1.090 | 68.49 | 20.4 |
| 6.3 | 1.58 | 1.51 | 2.10 | 0.29 | -0.09 | 0.23 | 4.28 | 3.37 | 4.38 | 0.09 | -0.24 | -0.11 | 1.746 | 1.148 | 73.31 | 21.2 |
| 6.4 | 1.43 | 1.33 | 1.75 | 0.30 | 0.04 | 0.20 | 3.88 | 3.42 | 4.40 | 0.17 | -0.09 | 0.10 | 1.685 | 1.157 | 75.04 | 21.2 |
| 6.5 | 1.43 | 0.98 | 1.37 | 0.18 | -0.13 | 0.03 | 3.73 | 3.38 | 4.38 | 0.29 | 0.00 | 0.13 | 1.627 | 1.177 | 77.56 | 21.5 |
| 6.6 | 1.46 | 0.73 | 0.90 | 0.05 | -0.16 | -0.02 | 3.68 | 3.10 | 4.19 | 0.26 | -0.21 | 0.08 | 1.554 | 1.176 | 78.68 | 21.4 |
| 6.7 | 1.44 | 0.72 | 0.77 | -0.01 | 0.04 | -0.06 | 3.81 | 2.86 | 3.89 | 0.21 | -0.23 | 0.05 | 1.521 | 1.157 | 78.56 | 20.9 |
| 6.8 | 1.05 | 0.68 | 0.44 | -0.05 | 0.06 | -0.04 | 3.96 | 2.77 | 3.73 | 0.15 | -0.06 | -0.01 | 1.464 | 1.192 | 82.12 | 21.8 |
| 6.9 | 0.70 | 0.61 | 0.35 | -0.04 | -0.07 | -0.01 | 3.58 | 2.57 | 3.21 | 0.09 | -0.11 | 0.03 | 1.364 | 1.144 | 80.00 | 20.8 |
| 7.0 | 0.76 | 0.70 | 0.58 | -0.01 | 0.04 | -0.05 | 3.35 | 2.44 | 3.02 | 0.05 | -0.21 | 0.03 | 1.359 | 1.080 | 76.61 | 19.1 |
| 7.1 | 0.74 | 0.74 | 0.59 | 0.03 | 0.11 | -0.06 | 3.29 | 2.43 | 3.04 | 0.07 | -0.13 | 0.02 | 1.359 | 1.075 | 77.35 | 19.0 |
| 7.2 | 0.65 | 0.69 | 0.50 | 0.01 | 0.12 | -0.09 | 3.25 | 2.46 | 2.94 | 0.07 | -0.12 | 0.01 | 1.334 | 1.081 | 78.91 | 19.3 |
| 7.3 | 0.50 | 0.55 | 0.46 | 0.03 | 0.19 | -0.09 | 3.05 | 2.39 | 2.81 | 0.07 | -0.06 | -0.03 | 1.284 | 1.071 | 79.24 | 19.3 |
| 7.4 | 0.59 | 0.47 | 0.51 | 0.01 | 0.19 | -0.08 | 2.94 | 2.22 | 2.73 | 0.11 | 0.03 | -0.05 | 1.266 | 1.039 | 77.94 | 18.5 |
| 7.5 | 0.51 | 0.52 | 0.40 | -0.02 | 0.13 | -0.08 | 2.93 | 2.05 | 2.74 | 0.08 | 0.12 | -0.05 | 1.245 | 1.034 | 78.57 | 18.4 |
| 7.6 | 0.45 | 0.59 | 0.28 | 0.01 | 0.03 | -0.10 | 2.87 | 1.98 | 2.58 | 0.07 | 0.14 | -0.08 | 1.215 | 1.019 | 78.51 | 18.1 |
| 7.7 | 0.33 | 0.64 | 0.27 | -0.01 | -0.05 | -0.06 | 2.74 | 1.94 | 2.41 | 0.10 | 0.09 | -0.12 | 1.187 | 0.997 | 77.82 | 17.7 |
| 7.8 | 0.34 | 0.66 | 0.29 | -0.02 | -0.04 | -0.01 | 2.62 | 1.92 | 2.27 | 0.06 | 0.04 | -0.12 | 1.170 | 0.969 | 76.63 | 17.1 |
| 7.9 | 0.28 | 0.67 | 0.37 | 0.00 | -0.03 | 0.00 | 2.57 | 1.92 | 2.17 | 0.07 | 0.03 | -0.08 | 1.162 | 0.955 | 76.45 | 16.7 |
| 8.0 | 0.24 | 0.63 | 0.40 | 0.02 | -0.05 | -0.01 | 2.41 | 1.90 | 2.15 | 0.09 | 0.03 | -0.08 | 1.145 | 0.941 | 76.28 | 16.5 |
| 8.1 | 0.26 | 0.62 | 0.39 | 0.00 | -0.08 | -0.01 | 2.35 | 1.83 | 2.10 | 0.13 | 0.01 | -0.10 | 1.130 | 0.926 | 76.00 | 16.1 |
| 8.2 | 0.23 | 0.65 | 0.41 | -0.08 | -0.09 | 0.01 | 2.26 | 1.80 | 2.03 | 0.15 | -0.04 | -0.13 | 1.119 | 0.907 | 75.37 | 15.7 |
| 8.3 | 0.23 | 0.63 | 0.43 | -0.12 | -0.05 | 0.08 | 2.22 | 1.79 | 2.01 | 0.06 | -0.09 | -0.13 | 1.114 | 0.901 | 75.81 | 15.6 |
| 8.4 | 0.13 | 0.62 | 0.41 | -0.07 | -0.02 | 0.11 | 2.14 | 1.74 | 1.98 | 0.01 | -0.11 | -0.07 | 1.091 | 0.897 | 76.34 | 15.7 |
| 8.5 | 0.11 | 0.63 | 0.39 | -0.05 | 0.04 | 0.09 | 1.97 | 1.75 | 1.95 | 0.02 | -0.10 | -0.01 | 1.073 | 0.881 | 75.89 | 15.5 |
| 8.6 | 0.14 | 0.55 | 0.35 | -0.02 | 0.06 | 0.04 | 1.84 | 1.73 | 1.89 | 0.03 | -0.07 | 0.00 | 1.049 | 0.868 | 75.62 | 15.3 |
| 8.7 | 0.22 | 0.53 | 0.37 | -0.04 | 0.07 | 0.03 | 1.73 | 1.62 | 1.84 | 0.06 | -0.04 | -0.03 | 1.035 | 0.836 | 73.75 | 14.5 |
| 8.8 | 0.29 | 0.56 | 0.32 | -0.07 | 0.05 | 0.06 | 1.70 | 1.55 | 1.81 | 0.05 | -0.02 | -0.03 | 1.030 | 0.820 | 73.10 | 14.1 |
| 8.9 | 0.33 | 0.59 | 0.31 | -0.08 | 0.06 | 0.05 | 1.66 | 1.54 | 1.72 | 0.02 | -0.03 | 0.01 | 1.024 | 0.801 | 72.21 | 13.6 |
| 9.0 | 0.36 | 0.58 | 0.31 | -0.06 | 0.08 | 0.02 | 1.65 | 1.51 | 1.66 | 0.00 | -0.02 | 0.01 | 1.019 | 0.787 | 71.82 | 13.3 |
| 9.1 | 0.38 | 0.59 | 0.31 | -0.05 | 0.08 | 0.00 | 1.64 | 1.48 | 1.62 | 0.01 | 0.01 | -0.01 | 1.015 | 0.777 | 71.68 | 13.0 |
| 9.2 | 0.37 | 0.59 | 0.29 | -0.06 | 0.06 | 0.01 | 1.62 | 1.44 | 1.54 | 0.00 | 0.02 | -0.03 | 1.001 | 0.766 | 71.39 | 12.9 |
| 9.3 | 0.36 | 0.61 | 0.31 | -0.04 | 0.05 | 0.02 | 1.59 | 1.40 | 1.45 | -0.01 | 0.03 | -0.03 | 0.992 | 0.745 | 70.22 | 12.4 |
| 9.4 | 0.38 | 0.66 | 0.36 | -0.04 | 0.03 | 0.03 | 1.57 | 1.39 | 1.39 | 0.00 | 0.03 | -0.03 | 0.998 | 0.727 | 69.22 | 11.8 |
| 9.5 | 0.33 | 0.66 | 0.40 | -0.04 | 0.03 | 0.04 | 1.58 | 1.43 | 1.37 | -0.02 | 0.01 | -0.04 | 0.999 | 0.730 | 70.27 | 11.9 |
| 9.6 | 0.28 | 0.60 | 0.42 | 0.00 | 0.06 | 0.05 | 1.50 | 1.41 | 1.34 | -0.01 | 0.01 | -0.02 | 0.979 | 0.725 | 70.51 | 11.9 |
| 9.7 | 0.28 | 0.61 | 0.44 | -0.02 | 0.06 | 0.05 | 1.42 | 1.35 | 1.31 | 0.02 | 0.04 | -0.01 | 0.969 | 0.702 | 69.03 | 11.4 |
| 9.8 | 0.29 | 0.62 | 0.47 | -0.05 | 0.03 | 0.05 | 1.36 | 1.35 | 1.29 | -0.01 | 0.06 | 0.00 | 0.968 | 0.688 | 68.37 | 11.1 |
| 9.9 | 0.33 | 0.60 | 0.49 | -0.02 | 0.01 | 0.04 | 1.30 | 1.35 | 1.28 | -0.03 | 0.05 | 0.00 | 0.967 | 0.677 | 67.93 | 10.7 |
| 10.0 | 0.36 | 0.57 | 0.51 | 0.01 | 0.00 | 0.04 | 1.28 | 1.32 | 1.28 | -0.02 | 0.04 | 0.00 | 0.964 | 0.671 | 68.01 | 10.6 |
| 10.1 | 0.36 | 0.58 | 0.48 | 0.02 | 0.00 | 0.04 | 1.24 | 1.27 | 1.28 | 0.01 | 0.03 | 0.01 | 0.956 | 0.662 | 67.78 | 10.4 |
| 10.2 | 0.39 | 0.58 | 0.47 | 0.01 | 0.02 | 0.03 | 1.19 | 1.28 | 1.24 | 0.04 | 0.04 | 0.02 | 0.949 | 0.651 | 67.29 | 10.2 |
| 10.3 | 0.44 | 0.54 | 0.47 | -0.02 | 0.00 | 0.01 | 1.19 | 1.24 | 1.21 | 0.05 | 0.05 | 0.02 | 0.946 | 0.641 | 66.90 | 9.9 |
| 10.4 | 0.41 | 0.53 | 0.47 | -0.04 | -0.02 | 0.00 | 1.22 | 1.19 | 1.19 | 0.02 | 0.04 | 0.01 | 0.939 | 0.638 | 67.29 | 9.9 |
| 10.5 | 0.37 | 0.53 | 0.45 | -0.04 | -0.01 | 0.01 | 1.14 | 1.14 | 1.15 | 0.01 | 0.03 | -0.01 | 0.917 | 0.624 | 66.37 | 9.8 |
| 10.6 | 0.43 | 0.55 | 0.47 | -0.03 | -0.02 | 0.02 | 1.07 | 1.08 | 1.09 | 0.00 | 0.04 | -0.01 | 0.913 | 0.590 | 63.41 | 8.9 |
| 10.7 | 0.48 | 0.62 | 0.51 | -0.03 | -0.04 | 0.02 | 1.08 | 1.04 | 1.07 | 0.01 | 0.02 | 0.01 | 0.930 | 0.571 | 61.95 | 8.2 |
| 10.8 | 0.49 | 0.67 | 0.52 | -0.04 | -0.04 | 0.01 | 1.10 | 1.09 | 1.07 | 0.00 | 0.00 | 0.00 | 0.944 | 0.573 | 62.77 | 8.2 |
| 10.9 | 0.47 | 0.64 | 0.51 | -0.03 | -0.02 | 0.01 | 1.11 | 1.10 | 1.05 | -0.02 | -0.01 | 0.00 | 0.936 | 0.581 | 64.16 | 8.4 |
| 11.0 | 0.43 | 0.62 | 0.52 | -0.02 | -0.01 | 0.02 | 1.08 | 1.09 | 1.01 | 0.00 | 0.00 | -0.01 | 0.923 | 0.574 | 64.04 | 8.4 |
| 11.1 | 0.43 | 0.59 | 0.53 | -0.03 | -0.01 | 0.03 | 1.02 | 1.05 | 0.99 | -0.01 | 0.00 | 0.00 | 0.911 | 0.561 | 63.09 | 8.2 |
| 11.2 | 0.44 | 0.63 | 0.55 | -0.03 | -0.01 | 0.01 | 0.99 | 1.01 | 0.95 | -0.03 | -0.01 | 0.01 | 0.911 | 0.539 | 61.20 | 7.6 |
| 11.3 | 0.45 | 0.64 | 0.58 | -0.01 | 0.00 | 0.00 | 0.97 | 1.03 | 0.95 | -0.04 | -0.01 | 0.00 | 0.918 | 0.535 | 61.27 | 7.5 |
| 11.4 | 0.45 | 0.62 | 0.58 | 0.02 | 0.00 | 0.00 | 0.93 | 1.02 | 0.95 | -0.03 | 0.00 | -0.01 | 0.912 | 0.530 | 61.23 | 7.4 |
| 11.5 | 0.47 | 0.62 | 0.57 | 0.03 | 0.01 | 0.01 | 0.91 | 1.00 | 0.93 | 0.00 | 0.00 | -0.02 | 0.908 | 0.521 | 60.70 | 7.2 |
| 11.6 | 0.46 | 0.62 | 0.59 | 0.01 | 0.02 | 0.02 | 0.89 | 1.01 | 0.91 | 0.02 | 0.01 | 0.00 | 0.906 | 0.515 | 60.55 | 7.1 |
| 11.7 | 0.47 | 0.58 | 0.59 | 0.01 | 0.00 | 0.01 | 0.84 | 0.99 | 0.89 | 0.01 | 0.02 | 0.00 | 0.895 | 0.506 | 60.01 | 7.0 |
| 11.8 | 0.50 | 0.57 | 0.60 | 0.01 | 0.00 | 0.01 | 0.81 | 0.93 | 0.87 | 0.01 | 0.02 | -0.02 | 0.891 | 0.488 | 58.37 | 6.6 |
| 11.9 | 0.52 | 0.59 | 0.63 | 0.02 | -0.01 | 0.03 | 0.80 | 0.89 | 0.86 | 0.03 | 0.02 | -0.01 | 0.896 | 0.473 | 57.05 | 6.2 |
| 12.0 | 0.52 | 0.61 | 0.63 | 0.00 | -0.01 | 0.03 | 0.77 | 0.90 | 0.88 | 0.04 | 0.01 | -0.01 | 0.899 | 0.472 | 57.44 | 6.1 |
| 12.1 | 0.54 | 0.59 | 0.61 | -0.01 | 0.00 | 0.03 | 0.75 | 0.89 | 0.86 | 0.04 | 0.01 | -0.01 | 0.891 | 0.466 | 57.14 | 6.1 |
| 12.2 | 0.55 | 0.58 | 0.60 | -0.02 | -0.01 | 0.04 | 0.74 | 0.85 | 0.83 | 0.05 | 0.02 | 0.01 | 0.886 | 0.455 | 56.31 | 5.9 |
| 12.3 | 0.56 | 0.59 | 0.61 | -0.04 | -0.02 | 0.03 | 0.71 | 0.83 | 0.81 | 0.04 | 0.01 | 0.03 | 0.883 | 0.443 | 55.20 | 5.6 |
| 12.5 | 0.57 | 0.55 | 0.61 | -0.04 | -0.01 | 0.01 | 0.67 | 0.77 | 0.76 | 0.02 | 0.00 | 0.01 | 0.869 | 0.423 | 53.62 | 5.4 |
| 13.0 | 0.66 | 0.64 | 0.67 | -0.05 | -0.01 | 0.02 | 0.54 | 0.57 | 0.65 | -0.02 | 0.00 | 0.00 | 0.875 | 0.334 | 44.03 | 3.5 |
| 13.5 | 0.81 | 0.83 | 0.80 | -0.03 | 0.00 | 0.02 | 0.44 | 0.47 | 0.51 | -0.01 | 0.00 | 0.00 | 0.938 | 0.251 | 34.41 | 1.8 |
| 14.0 | 1.04 | 1.04 | 1.00 | -0.06 | -0.01 | 0.03 | 0.46 | 0.54 | 0.58 | -0.03 | -0.02 | 0.03 | 1.045 | 0.251 | 35.62 | 1.5 |
| 14.5 | 1.11 | 1.04 | 1.02 | 0.02 | 0.03 | 0.02 | 0.58 | 0.64 | 0.75 | -0.04 | 0.03 | 0.01 | 1.072 | 0.307 | 45.12 | 2.3 |
| 15.0 | 1.08 | 1.08 | 0.95 | 0.01 | -0.01 | -0.02 | 0.62 | 0.59 | 0.63 | -0.02 | 0.00 | 0.02 | 1.058 | 0.289 | 43.96 | 2.0 |
| 15.5 | 1.18 | 1.15 | 1.01 | 0.03 | -0.01 | 0.01 | 0.62 | 0.64 | 0.60 | 0.02 | 0.00 | -0.01 | 1.094 | 0.285 | 44.75 | 2.0 |
| 16.0 | 1.22 | 1.18 | 1.07 | 0.00 | -0.02 | 0.00 | 0.75 | 0.74 | 0.64 | -0.04 | -0.02 | -0.01 | 1.121 | 0.315 | 51.07 | 2.5 |
| 16.5 | 1.27 | 1.16 | 1.15 | 0.02 | -0.02 | 0.00 | 0.86 | 0.85 | 0.72 | 0.01 | -0.02 | 0.02 | 1.148 | 0.352 | 58.87 | 3.1 |
| 17.0 | 1.12 | 1.13 | 1.18 | -0.02 | 0.03 | 0.01 | 1.04 | 0.90 | 0.81 | 0.01 | -0.03 | -0.01 | 1.142 | 0.400 | 68.98 | 3.8 |
| 17.5 | 0.90 | 1.02 | 1.03 | -0.01 | 0.03 | 0.02 | 1.06 | 0.94 | 0.91 | 0.02 | 0.02 | 0.03 | 1.087 | 0.447 | 79.29 | 4.6 |
| 18.0 | 0.90 | 0.98 | 1.00 | 0.00 | 0.01 | 0.00 | 0.96 | 0.90 | 0.97 | 0.00 | 0.00 | 0.03 | 1.074 | 0.441 | 80.39 | 4.5 |
| 18.5 | 0.79 | 0.91 | 0.93 | 0.02 | -0.01 | -0.01 | 0.93 | 0.98 | 0.91 | 0.00 | 0.00 | -0.01 | 1.040 | 0.451 | 84.60 | 4.7 |
| 19.0 | 0.84 | 0.94 | 0.95 | 0.01 | 0.01 | 0.00 | 0.92 | 0.97 | 0.89 | 0.01 | 0.02 | 0.00 | 1.050 | 0.442 | 85.07 | 4.5 |
| 19.5 | 0.75 | 0.82 | 0.91 | -0.01 | -0.03 | 0.00 | 0.91 | 0.99 | 1.01 | 0.02 | 0.01 | 0.00 | 1.025 | 0.474 | 93.70 | 5.2 |
| 20.0 | 0.76 | 0.74 | 0.81 | -0.01 | -0.01 | 0.02 | 0.90 | 1.01 | 1.05 | 0.00 | 0.00 | 0.02 | 1.005 | 0.492 | 99.63 | 5.7 |
| 20.5 | 0.75 | 0.64 | 0.65 | -0.01 | 0.01 | -0.02 | 0.88 | 0.94 | 1.04 | 0.03 | -0.01 | 0.01 | 0.961 | 0.496 | 103.05 | 6.1 |
| 21.0 | 0.62 | 0.58 | 0.50 | 0.00 | -0.01 | -0.03 | 0.94 | 0.95 | 1.01 | -0.01 | 0.00 | 0.01 | 0.918 | 0.527 | 112.26 | 7.2 |
| 21.5 | 0.50 | 0.43 | 0.37 | 0.00 | 0.00 | -0.02 | 0.91 | 0.87 | 0.85 | 0.01 | -0.02 | -0.02 | 0.839 | 0.522 | 113.68 | 8.2 |

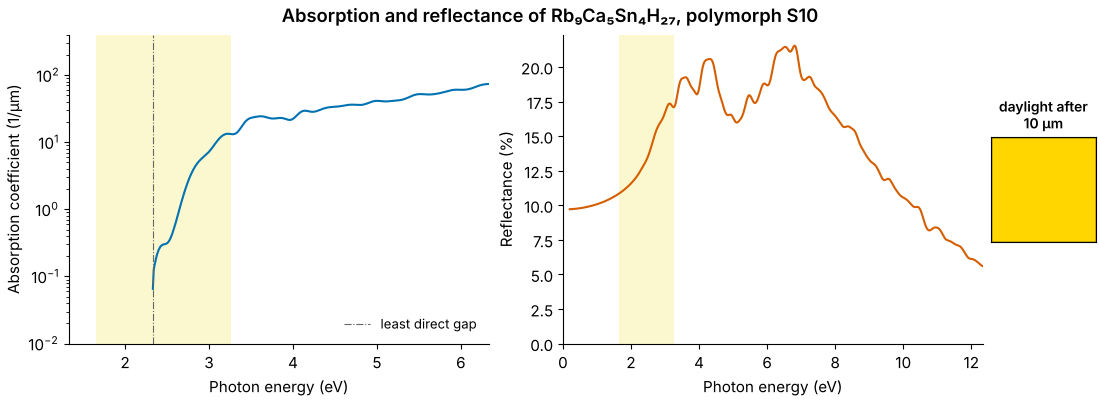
The absorption coefficient of the mean permittivity (left), and the reflectance face on as a mean over polarisations, smoothed by 0.05 eV (middle), moved up by 0.40 eV to HSE06's gap. Yellow marks the visible range. The square is the colour of daylight after 10 µm of the crystal, with no loss to reflection.

Daylight that has passed 10 µm of the crystal has the CIELAB coordinates L* 89, a* 9, b* 139, which is yellow. With no shift it has L* 27, a* 59, b* 47, which is dark red. Daylight and the eye are the CIE's standards, D65 and the observer of 1931.

These are the most prominent peaks of the mean ε₂ between bands below 12 eV, after smoothing by 0.1 eV. The shares are those of the transitions within 0.25 eV of each, by the shells on which they start and end.

| Energy (eV) | ε₂ | Largest shares |
| --- | --- | --- |
| 3.56 | 2.82 | Sn p → Ca d 17% and Sn p → Sn p 16% |
| 6.30 | 3.95 | H s → Ca d 22%, H s → Rb d 9% and Sn p → Ca d 9% |

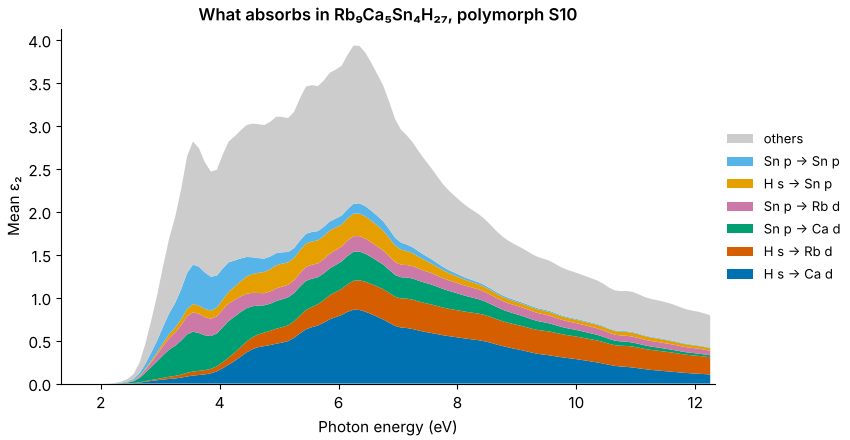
The mean ε₂, moved up by 0.40 eV to HSE06's gap, smoothed by 0.1 eV and split by the shells on which its transitions start and end. The shares are those at the coarser mesh's points, by the states' weights in the atoms' spheres.

#### Energy loss and films

A fast electron loses energy in proportion to −Im(1/ε), which peaks at a plasmon, where ε₁ passes through zero. A peak at which ε₁ stays far from zero comes from transitions between bands, and the main plasmon can lie above the range shown. Local fields, which are left out, move such peaks, and transitions above 30 eV count here only by their static part. The curve is highest near the end of its range, and isn't reliable there, since local fields can damp such a rise strongly and the calculated bands are running out.

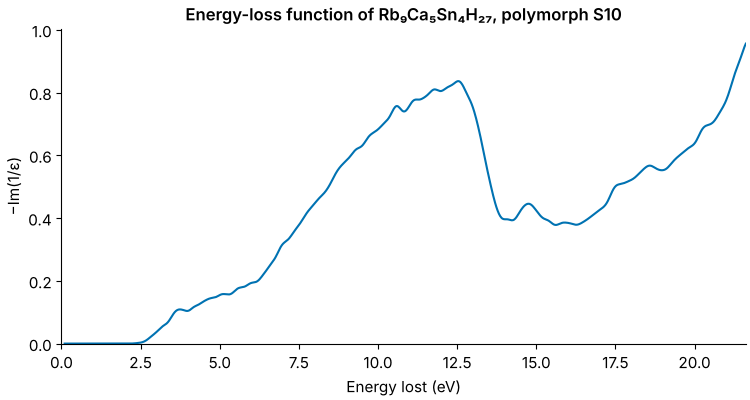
The loss function of the mean permittivity, as fast electrons would see it at small angles, moved up by 0.40 eV to HSE06's gap, smoothed by 0.1 eV.

| Peak (eV) | −Im(1/ε) | ε₁ there | ε₂ there |
| --- | --- | --- | --- |
| 12.54 | 0.84 | 0.58 | 0.72 |

A free-standing film of thickness d passes the share |(1 − r²) e^(iδ) / (1 − r² e^(2iδ))|² of the light, with r = (√ε − 1)/(√ε + 1) and δ = 2π √ε d/λ. The table gives it in %, for the mean permittivity.

| Wavelength (nm) | 50 nm | 200 nm | 1000 nm |
| --- | --- | --- | --- |
| 193 | 2.1 | 0.0 | 0.0 |
| 248 | 10.7 | 0.0 | 0.0 |
| 355 | 22.3 | 0.7 | 0.0 |
| 405 | 37.7 | 10.7 | 0.0 |
| 486 | 56.5 | 74.2 | 59.8 |
| 589 | 67.2 | 64.4 | 99.8 |
| 656 | 71.9 | 79.8 | 89.4 |
| 1064 | 87.0 | 77.7 | 71.2 |
| 1550 | 93.4 | 67.1 | 67.1 |
| 2500 | 97.3 | 75.5 | 67.7 |

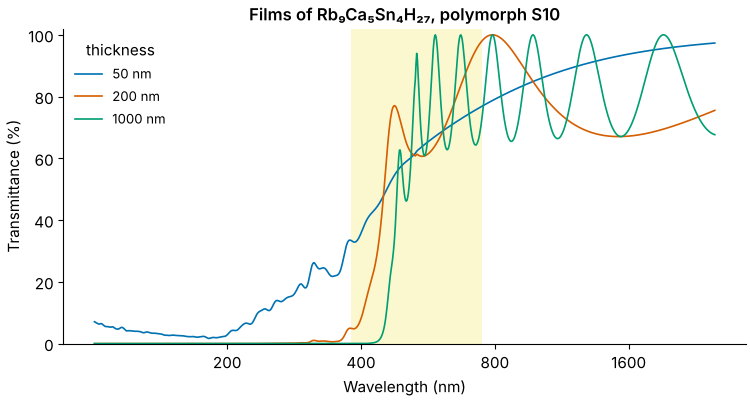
The transmittance of free-standing films of fine grains, with their interference fringes, moved up by 0.40 eV to HSE06's gap. Yellow marks the visible range.

#### Refractive index

Under the gap the principal indices are the roots of the tensor's eigenvalues, and the birefringence is the greatest less the least. The lattice's part, which lowers the index in the infrared, is left out.

| Wavelength (nm) | Least | Middle | Greatest | Mean | Birefringence |
| --- | --- | --- | --- | --- | --- |
| 589 | 1.920 | 1.994 | 2.239 | 2.051 | 0.318 |
| 656 | 1.899 | 1.963 | 2.178 | 2.013 | 0.279 |
| 1064 | 1.853 | 1.901 | 2.065 | 1.940 | 0.212 |
| 1550 | 1.840 | 1.885 | 2.036 | 1.920 | 0.196 |
| 2500 | 1.833 | 1.876 | 2.022 | 1.910 | 0.189 |
| 5000 | 1.830 | 1.872 | 2.015 | 1.906 | 0.185 |

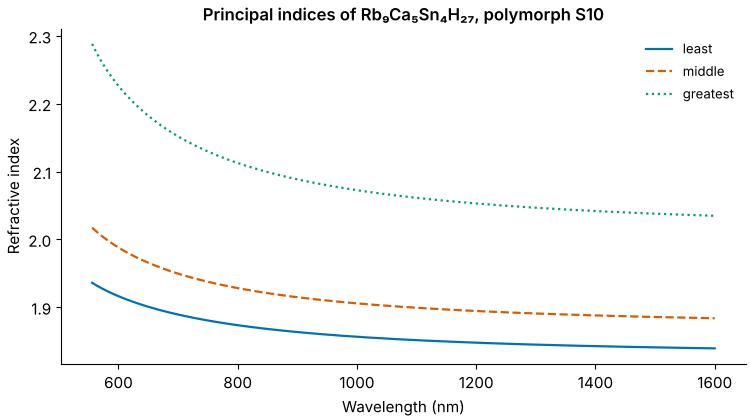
The three principal refractive indices where the crystal doesn't absorb by direct transitions, moved up by 0.40 eV to HSE06's gap. The lattice's part is left out.

Up to 1.75 eV the mean permittivity fits Sellmeier's form n² = 2.2417 + 1.3905 λ²/(λ² − 0.10231), with λ in µm, and misses by 1.3e-04 as a root mean square. From it come the group index, n − λ dn/dλ, and the dispersion of the group velocity, λ³/(2πc²) d²n/dλ². The lattice's part, which turns the dispersion negative in the infrared, is left out.

| Wavelength (nm) | Index | Group index | Dispersion (fs²/mm) |
| --- | --- | --- | --- |
| 1064 | 1.942 | 2.020 | 495 |
| 1550 | 1.922 | 1.956 | 292 |
| 2500 | 1.912 | 1.924 | 167 |

#### Excitons

The gap is indirect, so this is the exciton between the two band edges, and not the one that light makes directly. The band structure's run gave the edges' curvatures along x, y and z, as inverse masses in units of the free electron's: 0.178, 0.976, 0.073 for holes and 2.625, 0.388, 0.399 for electrons. Their means are 0.409 and 1.137, so the reduced mass is μ = 1/(0.409 + 1.137) = 0.647. With the electronic permittivity ε = 3.63, the hydrogen model binds an exciton by 13.606 eV × μ/ε² = 667 meV, at a radius of 0.529 Å × ε/μ = 3.0 Å. That radius is under 8 Å, the least at which the model is trusted here, so the number only says that the exciton is tightly bound.

#### As a solar absorber

A film of thickness d with a mirror behind it absorbs the share 1 − exp(−2αd) of each energy in the standard spectrum AM1.5G (ASTM G173, 1000 W/m²), which gives its short-circuit current J. Its dark current is taken as the emission of a perfect absorber with its gap of 2.3264 eV, without spin–orbit coupling, at 300 K: J₀ = 2πq (kT)³ (x² + 2x + 2) exp(−x)/(h³c²) = 1.88e-33 mA/cm², with q the electron's charge and x the gap over kT. So a weak edge lowers the current, and isn't allowed to raise the open-circuit voltage, V = kT ln(J/J₀ + 1)/q. The efficiency is the greatest power on the diode's curve, J × V × the fill factor, over the sunlight's. All the sunlight above the gap would give 8.5 mA/cm² and 16.0%, which is Shockley and Queisser's limit. Defects, reflection and transport are left out.

| Thickness (nm) | J (mA/cm²) | Share of the light above the gap (%) | V (V) | Fill factor | Efficiency (%) |
| --- | --- | --- | --- | --- | --- |
| 50 | 2.31 | 27 | 1.970 | 0.931 | 4.2 |
| 100 | 3.27 | 38 | 1.979 | 0.931 | 6.0 |
| 200 | 4.24 | 50 | 1.985 | 0.931 | 7.8 |
| 500 | 5.45 | 64 | 1.992 | 0.931 | 10.1 |
| 1000 | 6.39 | 75 | 1.996 | 0.931 | 11.9 |
| 2000 | 7.32 | 86 | 2.000 | 0.932 | 13.6 |
| 5000 | 8.20 | 96 | 2.002 | 0.932 | 15.3 |

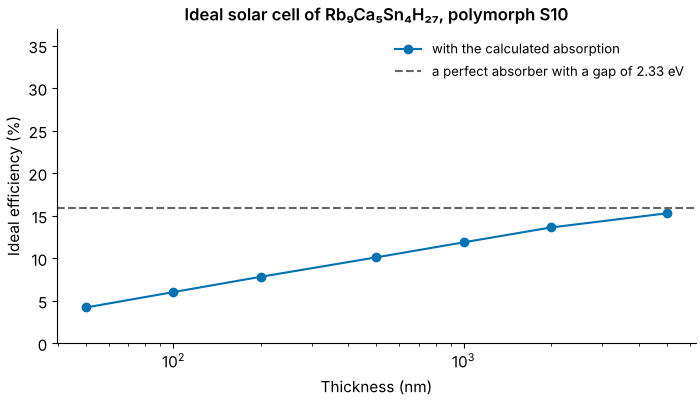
An ideal solar cell's efficiency against the film's thickness, with two passes of the light and a perfect absorber's dark current.

#### Error bars

Each value was found again from the coarser mesh's spectrum, and with the gap raised by its own error bar. Its error bar is the root of the sum of the two changes' squares. That covers the sampling of the Brillouin zone alone. The last column has each value with r²SCAN+rVV10's own gap, and so shows how much it hangs on the functional. Neither covers excitons, local fields or the lattice's motion.

|  | Finer mesh | Coarser mesh | Gap raised by its error bar | ± | With no shift |
| --- | --- | --- | --- | --- | --- |
| Mean electronic permittivity after the shift | 3.632 | 3.629 | 3.628 | 0.005 | 3.828 |
| Least principal permittivity | 3.345 | 3.345 | 3.342 | 0.003 | 3.495 |
| Greatest principal permittivity | 4.052 | 4.052 | 4.047 | 0.005 | 4.315 |
| Mean index at 589 nm | 2.0511 | 2.0494 | 2.0489 | 0.0028 | – |
| Birefringence at 589 nm without local fields | 0.3185 | 0.3193 | 0.3164 | 0.0022 | – |
| Energy at which absorption first reaches 1 per µm (eV) | 2.647 | 2.633 | 2.655 | 0.016 | 2.262 |
| Absorption 0.5 eV above the least direct gap (1/µm) | 4.28 | 3.08 | 4.29 | 1.20 | 3.64 |
| Absorption 1 eV above the least direct gap (1/µm) | 13.86 | 12.57 | 13.89 | 1.29 | 12.10 |
| Ideal solar efficiency of a 500 nm film (%) | 10.12 | 10.61 | 9.99 | 0.51 | 16.26 |
| Ideal solar efficiency of a 2 µm film (%) | 13.63 | 14.04 | 13.48 | 0.43 | 20.83 |
| Solar limit of a perfect absorber with the same gap (%) | 15.95 | 15.95 | 15.77 | 0.18 | 24.48 |
| Reflectance at 589 nm (%) | 11.86 | 11.84 | 11.83 | 0.04 | 13.85 |

The error bar of HSE06's gaps is the 0.0087 eV between its two meshes, and covers the mesh alone.

#### Limits

The shift rests on HSE06. Another hybrid can give another gap, which the error bars don't cover.

The exciton's radius is too small for the hydrogen model, so its binding is only a rough size.

Local fields differ between the axes, so they can change the birefringence by far more than its error bar here. A self-consistent response to a field includes them, and this spectrum doesn't.

Gaussians at a few k-points give the absorption just above the edge as separate bumps, and what they spill under the least direct gap is cut from ε₂ but kept in ε₁. So the onset and any thin film's efficiency are rough.



Further known sources of error: the limited number of empty bands.

## The gap against temperature of Rb9Ca5Sn4H27 in polymorph S10

Structure: S10 (P1), 45 atoms

Atoms move even at 0 K, and that moves the band edges. The shift is found here by freezing the motion. In a supercell every phonon is given its root mean square amplitude at a temperature, with a random sign, and DFT gives the levels of that one arrangement. Each pattern of signs is calculated forward and reversed, which cancels every term that is odd in the displacements, and several patterns show how much is left of the cross terms between modes. The same signs serve at every temperature. Freezing the atoms is sound between levels that lie far more than a phonon's energy apart, and is rough for closer ones.

The levels are from VASP with r²SCAN+rVV10 at a cutoff of 500 eV. The density is summed at the one wave vector (¼, ¼, ¼) of the supercell, which can split degenerate levels a little, and the wave vectors of the band edges are added with no weight. The weighted point alone sets the Fermi level, so the occupations that VASP prints at the others mean nothing, and the edges are found by counting bands. Only differences from the same supercell at rest are used. A single edge's shift is measured from the cell's mean electrostatic potential, and only the gap's is free of that reference.

### The supercells and their phonons

A displaced supercell samples only the phonons whose waves fit it, so it should be wide in every direction. Among the multiples of the cell of its size, the roundest was taken, and a smaller one to show how much the size matters.

| Supercell | Atoms | Rows, in the cell's vectors | Lengths (Å) | Volume (Å³) |
| --- | --- | --- | --- | --- |
| Main | 90 | −1 −1 0; −2 0 0; 0 0 −1 | 9.29, 11.90, 17.68 | 1788 |
| Small | 45 | 1 0 0; 0 1 0; 0 0 1 | 5.95, 9.16, 17.68 | 894 |

The phonons come from PET-MAD, a potential learned from r²SCAN, which is the one meant here unless another is named, by displacements of 0.02 Å at DFT's lattice. Its atoms were first relaxed, and moved by at most 0.214 Å. The modes are then laid on DFT's own positions. All of that took 151 s of wall time on 16 virtual x86-64 CPUs (Intel(R) Xeon(R) Processor @ 2.80GHz), loading included. The main supercell has 267 modes besides the translations, of which 1 lie under 0.25 THz or are imaginary and are given no amplitude. Their frequencies in THz are:

```
0.68i 0.65 0.80 0.84 0.86 0.90 0.91 0.96 0.97 1.00 1.11 1.12 1.13 1.18 1.20 1.25
1.26 1.29 1.31 1.31 1.36 1.36 1.40 1.42 1.44 1.48 1.50 1.51 1.57 1.58 1.61 1.65
1.65 1.66 1.72 1.72 1.74 1.74 1.78 1.81 1.83 1.86 1.91 1.93 1.96 2.00 2.02 2.04
2.06 2.13 2.13 2.14 2.17 2.19 2.21 2.21 2.24 2.25 2.30 2.33 2.35 2.35 2.41 2.41
2.46 2.48 2.54 2.60 2.60 2.61 2.62 2.67 2.79 2.79 2.94 3.07 3.33 3.34 3.48 3.52
3.89 3.97 4.03 4.17 4.18 4.18 4.23 4.32 4.35 4.39 4.45 4.67 4.69 4.85 4.86 5.04
5.24 5.32 5.37 5.50 5.90 5.98 6.01 6.11 6.15 6.32 6.46 6.62 6.85 6.91 6.93 7.15
7.29 7.30 7.53 7.66 7.92 9.21 9.31 9.57 9.70 9.77 9.79 10.01 10.04 10.40 11.79 11.85
11.85 12.05 12.24 12.32 12.35 12.68 12.72 12.77 13.08 13.26 13.48 13.76 13.85 13.92 13.99 14.46
14.56 14.64 14.71 14.82 15.02 15.17 15.28 15.29 15.39 15.66 15.99 16.55 16.68 16.78 16.81 16.92
16.97 17.03 17.05 17.28 17.31 17.39 17.44 17.45 17.50 17.58 17.59 17.67 17.88 18.15 18.51 18.54
18.71 19.10 19.62 19.91 20.05 20.42 20.43 20.53 20.80 20.94 20.97 21.57 21.73 22.17 22.28 22.57
22.61 22.65 22.76 22.81 22.84 23.09 23.20 23.32 23.37 23.52 23.62 23.68 23.76 23.90 23.92 24.25
24.31 24.53 24.77 24.80 25.13 25.24 25.78 25.96 26.15 26.41 26.48 26.61 26.93 27.19 27.26 27.38
27.92 28.35 28.36 28.67 28.90 29.02 29.28 30.43 30.85 31.47 31.49 31.63 32.25 33.62 34.39 34.60
35.25 35.96 36.35 36.85 37.05 37.77 38.04 45.28 45.56 45.76 46.14 46.25 46.60 46.65 46.85 47.33
47.73 47.86 48.01 48.08 48.65 48.97 49.00 128.96 128.97 129.15 129.17
```

A mode of angular frequency ω has the mean square amplitude σ² = (ħ/2ω) coth(ħω/2kT), in coordinates weighted by the square root of the mass. Summed over the modes, that gives each element's root mean square displacement along one axis, in pm:

| T (K) | H | Ca | Rb | Sn |
| --- | --- | --- | --- | --- |
| 0 | 17.8 | 5.5 | 5.8 | 5.0 |
| 75 | 18.8 | 6.9 | 8.9 | 8.1 |
| 150 | 20.7 | 8.9 | 12.2 | 11.1 |
| 300 | 25.1 | 12.2 | 17.2 | 15.6 |
| 600 | 33.2 | 17.1 | 24.2 | 22.0 |

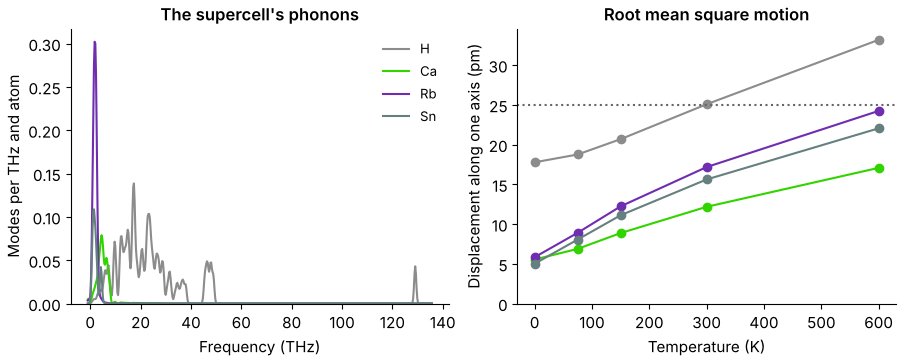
The phonons from which the supercell of 90 atoms is displaced, divided among the elements by their shares of each mode's kinetic energy (left), and each element's harmonic motion (right). Temperatures at which any element passes the dotted line aren't used.

Harmonic motion is taken as a guide only up to 25 pm, and the supercells are displaced as at 0, 75 and 150 K.

### The main supercell, of 90 atoms

At rest its 428 electrons fill 214 bands. VASP's settings, its cycles and its levels round the gap were:

```
ENCUT = 500
EDIFF = 2.7e-05
NBANDS = 295
ISMEAR = 0
SIGMA = 0.02
METAGGA = R2SCAN
LUSE_VDW = True
BPARAM = 11.95
CPARAM = 0.0093
ISYM = -1
```

```
       N       E                     dE             d eps       ncg     rms          rms(c)
DAV:   1    -0.808782236230E+03   -0.80878E+03   -0.99859E+00  2955   0.110E+01    0.412E+01
DAV:   2    -0.808874654141E+03   -0.92418E-01   -0.10770E+00  3600   0.599E+00    0.352E+01
DAV:   3    -0.809014381984E+03   -0.13973E+00   -0.13003E+00  3525   0.559E+00    0.788E+01
DAV:   4    -0.808883935232E+03    0.13045E+00   -0.85297E-01  3600   0.453E+00    0.280E+00
DAV:   5    -0.808903046973E+03   -0.19112E-01   -0.17106E-01  3600   0.188E+00    0.818E+00
DAV:   6    -0.808908686723E+03   -0.56397E-02   -0.63507E-02  3600   0.136E+00    0.334E+00
DAV:   7    -0.808910775580E+03   -0.20889E-02   -0.24805E-02  3600   0.800E-01    0.342E+00
DAV:   8    -0.808911519875E+03   -0.74430E-03   -0.11799E-02  3600   0.555E-01    0.126E+00
DAV:   9    -0.808911919538E+03   -0.39966E-03   -0.61244E-03  3600   0.430E-01    0.234E-01
DAV:  10    -0.808912229857E+03   -0.31032E-03   -0.33911E-03  3600   0.281E-01    0.124E-01
DAV:  11    -0.808912406673E+03   -0.17682E-03   -0.19484E-03  3600   0.249E-01    0.147E-01
DAV:  12    -0.808912515436E+03   -0.10876E-03   -0.11577E-03  3600   0.168E-01    0.168E-01
DAV:  13    -0.808912591001E+03   -0.75565E-04   -0.68107E-04  3420   0.148E-01    0.150E-01
DAV:  14    -0.808912635737E+03   -0.44736E-04   -0.33804E-04  2520   0.103E-01    0.723E-02
DAV:  15    -0.808912652193E+03   -0.16456E-04   -0.16542E-04  2025   0.913E-02
   1 F= -.80891265E+03 E0= -.80891265E+03  d E =-.142606E-15
```

```
 k-point     2 :       0.0000    0.0000    0.0000
  band No.  band energies     occupation
    209       0.2071      2.00000
    210       0.2981      2.00000
    211       0.7440      2.00000
    212       0.8007      2.00000
    213       0.9829      2.00000
    214       1.2172      1.99980
    215       3.1641      0.00000
    216       3.4407      0.00000
    217       3.5117      0.00000
    218       3.5240      0.00000
    219       3.6607      0.00000
    220       3.6644      0.00000
 k-point     3 :       0.0000    0.0000   -0.5000
  band No.  band energies     occupation
    209       0.2007      2.00000
    210       0.2953      2.00000
    211       0.7462      2.00000
    212       0.8021      2.00000
    213       0.9826      2.00000
    214       1.2129      1.99994
    215       3.1406      0.00000
    216       3.3989      0.00000
    217       3.5436      0.00000
    218       3.5607      0.00000
    219       3.6462      0.00000
    220       3.6770      0.00000
```

In the supercell's zone the valence edge lies at Γ, and the conduction edge at (0, 0, −0.5). The gap at rest is 3.1406 − 1.2172 = 1.9234 eV, the energy is −808.9127 eV, and the root mean square force 0.010 eV/Å.

Vibrations mix levels that are closer than a phonon's energy, which here reaches 534 meV. So each edge is followed as the mean of a group of levels, cut off at the widest spacing that starts within 100 meV of the edge and ends beyond 35 meV. That is one level for the valence edge, at 1.2172 eV, and one level for the conduction edge, at 3.1406 eV. Their separation at rest is 1.9234 eV, and its change is taken as the gap's shift.

#### Main supercell at 0 K

Pattern 1, forward: 15 cycles, energy −804.6735 eV, root mean square force 0.695 eV/Å.

```
 k-point     2 :       0.0000    0.0000    0.0000
  band No.  band energies     occupation
    209       0.1819      2.00000
    210       0.4448      2.00000
    211       0.6908      2.00000
    212       0.7522      2.00000
    213       0.8612      2.00000
    214       1.2125      1.99831
    215       3.1234      0.00000
    216       3.2354      0.00000
    217       3.3348      0.00000
    218       3.5125      0.00000
    219       3.5753      0.00000
    220       3.6043      0.00000
 k-point     3 :       0.0000    0.0000   -0.5000
  band No.  band energies     occupation
    209       0.1705      2.00000
    210       0.4417      2.00000
    211       0.6918      2.00000
    212       0.7542      2.00000
    213       0.8596      2.00000
    214       1.2089      1.99932
    215       3.1025      0.00000
    216       3.2475      0.00000
    217       3.3818      0.00000
    218       3.4846      0.00000
    219       3.5200      0.00000
    220       3.6058      0.00000
```

Pattern 1, reversed: 15 cycles, energy −804.3935 eV, root mean square force 0.603 eV/Å.

```
 k-point     2 :       0.0000    0.0000    0.0000
  band No.  band energies     occupation
    209       0.1759      2.00000
    210       0.2322      2.00000
    211       0.8746      2.00000
    212       1.0030      2.00000
    213       1.1265      2.00000
    214       1.3003      1.94445
    215       3.0714      0.00000
    216       3.3209      0.00000
    217       3.3849      0.00000
    218       3.4251      0.00000
    219       3.5485      0.00000
    220       3.6333      0.00000
 k-point     3 :       0.0000    0.0000   -0.5000
  band No.  band energies     occupation
    209       0.1647      2.00000
    210       0.2279      2.00000
    211       0.8771      2.00000
    212       1.0044      2.00000
    213       1.1276      2.00000
    214       1.2953      1.97698
    215       3.0440      0.00000
    216       3.2959      0.00000
    217       3.3990      0.00000
    218       3.4509      0.00000
    219       3.5789      0.00000
    220       3.6175      0.00000
```

Pattern 2, forward: 14 cycles, energy −804.3336 eV, root mean square force 0.728 eV/Å.

```
 k-point     2 :       0.0000    0.0000    0.0000
  band No.  band energies     occupation
    209       0.2295      2.00000
    210       0.4136      2.00000
    211       0.8758      2.00000
    212       0.8911      2.00000
    213       1.0088      2.00000
    214       1.2319      2.00000
    215       3.1230      0.00000
    216       3.2275      0.00000
    217       3.3722      0.00000
    218       3.5212      0.00000
    219       3.5637      0.00000
    220       3.6297      0.00000
 k-point     3 :       0.0000    0.0000   -0.5000
  band No.  band energies     occupation
    209       0.2270      2.00000
    210       0.4123      2.00000
    211       0.8768      2.00000
    212       0.8913      2.00000
    213       1.0101      2.00000
    214       1.2291      2.00000
    215       3.1073      0.00000
    216       3.2328      0.00000
    217       3.3559      0.00000
    218       3.4890      0.00000
    219       3.5470      0.00000
    220       3.6211      0.00000
```

Pattern 2, reversed: 14 cycles, energy −804.1192 eV, root mean square force 0.662 eV/Å.

```
 k-point     2 :       0.0000    0.0000    0.0000
  band No.  band energies     occupation
    209       0.1715      2.00000
    210       0.2860      2.00000
    211       0.5926      2.00000
    212       0.7168      2.00000
    213       1.0817      2.00000
    214       1.2796      2.00000
    215       2.9280      0.00000
    216       3.3533      0.00000
    217       3.4235      0.00000
    218       3.4394      0.00000
    219       3.5568      0.00000
    220       3.6172      0.00000
 k-point     3 :       0.0000    0.0000   -0.5000
  band No.  band energies     occupation
    209       0.1345      2.00000
    210       0.2799      2.00000
    211       0.5917      2.00000
    212       0.7163      2.00000
    213       1.0835      2.00000
    214       1.2761      2.00000
    215       2.9166      0.00000
    216       3.3362      0.00000
    217       3.3746      0.00000
    218       3.5591      0.00000
    219       3.5609      0.00000
    220       3.6358      0.00000
```

Pattern 3, forward: 13 cycles, energy −803.7395 eV, root mean square force 0.681 eV/Å.

```
 k-point     2 :       0.0000    0.0000    0.0000
  band No.  band energies     occupation
    209       0.1901      2.00000
    210       0.3147      2.00000
    211       0.6104      2.00000
    212       0.8211      2.00000
    213       0.8548      2.00000
    214       1.0755      2.00000
    215       3.0291      0.00000
    216       3.1750      0.00000
    217       3.3205      0.00000
    218       3.4326      0.00000
    219       3.4993      0.00000
    220       3.5768      0.00000
 k-point     3 :       0.0000    0.0000   -0.5000
  band No.  band energies     occupation
    209       0.2146      2.00000
    210       0.2984      2.00000
    211       0.6106      2.00000
    212       0.8236      2.00000
    213       0.8531      2.00000
    214       1.0715      2.00000
    215       3.0100      0.00000
    216       3.1785      0.00000
    217       3.2918      0.00000
    218       3.4346      0.00000
    219       3.4991      0.00000
    220       3.5736      0.00000
```

Pattern 3, reversed: 14 cycles, energy −803.2994 eV, root mean square force 1.003 eV/Å.

```
 k-point     2 :       0.0000    0.0000    0.0000
  band No.  band energies     occupation
    209       0.2858      2.00000
    210       0.4437      2.00000
    211       0.7527      2.00000
    212       0.9237      2.00000
    213       1.1338      2.00000
    214       1.3797      2.00000
    215       3.1016      0.00000
    216       3.2778      0.00000
    217       3.3363      0.00000
    218       3.5021      0.00000
    219       3.5308      0.00000
    220       3.5876      0.00000
 k-point     3 :       0.0000    0.0000   -0.5000
  band No.  band energies     occupation
    209       0.2829      2.00000
    210       0.4410      2.00000
    211       0.7541      2.00000
    212       0.9254      2.00000
    213       1.1340      2.00000
    214       1.3756      2.00000
    215       3.0787      0.00000
    216       3.2779      0.00000
    217       3.3551      0.00000
    218       3.4722      0.00000
    219       3.5359      0.00000
    220       3.5962      0.00000
```

| Pattern | Separation, forward (eV) | Reversed (eV) | Their mean (eV) | Less that at rest (meV) | Valence edge's shift (meV) | Conduction edge's shift (meV) |
| --- | --- | --- | --- | --- | --- | --- |
| 1 | 1.8900 | 1.7437 | 1.8169 | −106.5 | +39.2 | −67.4 |
| 2 | 1.8754 | 1.6370 | 1.7562 | −167.2 | +38.5 | −128.7 |
| 3 | 1.9345 | 1.6990 | 1.8167 | −106.7 | +10.4 | −96.3 |

The mean shift of the gap is −126.8 meV, with a standard error of 20.2 meV over the 3 patterns.

#### Main supercell at 75 K

Pattern 1, forward: 14 cycles, energy −804.4945 eV, root mean square force 0.702 eV/Å.

```
 k-point     2 :       0.0000    0.0000    0.0000
  band No.  band energies     occupation
    209       0.1814      2.00000
    210       0.4331      2.00000
    211       0.6736      2.00000
    212       0.7455      2.00000
    213       0.8556      2.00000
    214       1.2111      1.99998
    215       3.1275      0.00000
    216       3.2386      0.00000
    217       3.3404      0.00000
    218       3.5132      0.00000
    219       3.5688      0.00000
    220       3.6298      0.00000
 k-point     3 :       0.0000    0.0000   -0.5000
  band No.  band energies     occupation
    209       0.1744      2.00000
    210       0.4301      2.00000
    211       0.6746      2.00000
    212       0.7475      2.00000
    213       0.8543      2.00000
    214       1.2075      1.99999
    215       3.1042      0.00000
    216       3.2518      0.00000
    217       3.3893      0.00000
    218       3.4946      0.00000
    219       3.5196      0.00000
    220       3.6138      0.00000
```

Pattern 1, reversed: 12 cycles, energy −804.1812 eV, root mean square force 0.610 eV/Å.

```
 k-point     2 :       0.0000    0.0000    0.0000
  band No.  band energies     occupation
    209       0.1833      2.00000
    210       0.2464      2.00000
    211       0.8955      2.00000
    212       1.0198      2.00000
    213       1.1296      2.00000
    214       1.3096      2.00000
    215       3.0895      0.00000
    216       3.3054      0.00000
    217       3.3704      0.00000
    218       3.4138      0.00000
    219       3.5408      0.00000
    220       3.6210      0.00000
 k-point     3 :       0.0000    0.0000   -0.5000
  band No.  band energies     occupation
    209       0.1739      2.00000
    210       0.2421      2.00000
    211       0.8981      2.00000
    212       1.0216      2.00000
    213       1.1301      2.00000
    214       1.3043      2.00000
    215       3.0591      0.00000
    216       3.2842      0.00000
    217       3.3710      0.00000
    218       3.4517      0.00000
    219       3.5863      0.00000
    220       3.6058      0.00000
```

Pattern 2, forward: 15 cycles, energy −804.1183 eV, root mean square force 0.735 eV/Å.

```
 k-point     2 :       0.0000    0.0000    0.0000
  band No.  band energies     occupation
    209       0.2253      2.00000
    210       0.4258      2.00000
    211       0.8741      2.00000
    212       0.8889      2.00000
    213       1.0257      2.00000
    214       1.2144      2.00000
    215       3.0969      0.00000
    216       3.2384      0.00000
    217       3.3729      0.00000
    218       3.5106      0.00000
    219       3.5659      0.00000
    220       3.6208      0.00000
 k-point     3 :       0.0000    0.0000   -0.5000
  band No.  band energies     occupation
    209       0.2233      2.00000
    210       0.4243      2.00000
    211       0.8731      2.00000
    212       0.8908      2.00000
    213       1.0269      2.00000
    214       1.2117      2.00000
    215       3.0832      0.00000
    216       3.2470      0.00000
    217       3.3522      0.00000
    218       3.4764      0.00000
    219       3.5466      0.00000
    220       3.6068      0.00000
```

Pattern 2, reversed: 15 cycles, energy −804.0056 eV, root mean square force 0.655 eV/Å.

```
 k-point     2 :       0.0000    0.0000    0.0000
  band No.  band energies     occupation
    209       0.1793      2.00000
    210       0.2872      2.00000
    211       0.5687      2.00000
    212       0.7027      2.00000
    213       1.0957      2.00000
    214       1.2800      2.00000
    215       2.9095      0.00000
    216       3.3157      0.00000
    217       3.4126      0.00000
    218       3.4380      0.00000
    219       3.5471      0.00000
    220       3.5959      0.00000
 k-point     3 :       0.0000    0.0000   -0.5000
  band No.  band energies     occupation
    209       0.1410      2.00000
    210       0.2799      2.00000
    211       0.5679      2.00000
    212       0.7024      2.00000
    213       1.0972      2.00000
    214       1.2766      2.00000
    215       2.8986      0.00000
    216       3.3075      0.00000
    217       3.3822      0.00000
    218       3.5120      0.00000
    219       3.5385      0.00000
    220       3.6384      0.00000
```

Pattern 3, forward: 14 cycles, energy −803.3710 eV, root mean square force 0.697 eV/Å.

```
 k-point     2 :       0.0000    0.0000    0.0000
  band No.  band energies     occupation
    209       0.1843      2.00000
    210       0.3212      2.00000
    211       0.5841      2.00000
    212       0.8239      2.00000
    213       0.8655      2.00000
    214       1.0772      2.00000
    215       3.0354      0.00000
    216       3.1656      0.00000
    217       3.3101      0.00000
    218       3.4158      0.00000
    219       3.4907      0.00000
    220       3.5546      0.00000
 k-point     3 :       0.0000    0.0000   -0.5000
  band No.  band energies     occupation
    209       0.2061      2.00000
    210       0.3070      2.00000
    211       0.5850      2.00000
    212       0.8250      2.00000
    213       0.8646      2.00000
    214       1.0736      2.00000
    215       3.0168      0.00000
    216       3.1689      0.00000
    217       3.2759      0.00000
    218       3.4256      0.00000
    219       3.4858      0.00000
    220       3.5474      0.00000
```

Pattern 3, reversed: 15 cycles, energy −802.9281 eV, root mean square force 1.026 eV/Å.

```
 k-point     2 :       0.0000    0.0000    0.0000
  band No.  band energies     occupation
    209       0.2952      2.00000
    210       0.4543      2.00000
    211       0.7388      2.00000
    212       0.9506      2.00000
    213       1.1384      2.00000
    214       1.3837      1.94962
    215       3.0962      0.00000
    216       3.2673      0.00000
    217       3.3275      0.00000
    218       3.4963      0.00000
    219       3.5392      0.00000
    220       3.5637      0.00000
 k-point     3 :       0.0000    0.0000   -0.5000
  band No.  band energies     occupation
    209       0.2916      2.00000
    210       0.4516      2.00000
    211       0.7401      2.00000
    212       0.9524      2.00000
    213       1.1386      2.00000
    214       1.3796      1.97534
    215       3.0763      0.00000
    216       3.2689      0.00000
    217       3.3427      0.00000
    218       3.4651      0.00000
    219       3.5238      0.00000
    220       3.6115      0.00000
```

| Pattern | Separation, forward (eV) | Reversed (eV) | Their mean (eV) | Less that at rest (meV) | Valence edge's shift (meV) | Conduction edge's shift (meV) |
| --- | --- | --- | --- | --- | --- | --- |
| 1 | 1.8931 | 1.7495 | 1.8213 | −102.1 | +43.2 | −59.0 |
| 2 | 1.8688 | 1.6186 | 1.7437 | −179.7 | +30.0 | −149.7 |
| 3 | 1.9396 | 1.6926 | 1.8161 | −107.3 | +13.2 | −94.1 |

The mean shift of the gap is −129.7 meV, with a standard error of 25.0 meV over the 3 patterns.

#### Main supercell at 150 K

Pattern 1, forward: 15 cycles, energy −804.1111 eV, root mean square force 0.703 eV/Å.

```
 k-point     2 :       0.0000    0.0000    0.0000
  band No.  band energies     occupation
    209       0.1900      2.00000
    210       0.4236      2.00000
    211       0.6475      2.00000
    212       0.7334      2.00000
    213       0.8508      2.00000
    214       1.2116      2.00000
    215       3.1214      0.00000
    216       3.2440      0.00000
    217       3.3480      0.00000
    218       3.5123      0.00000
    219       3.5589      0.00000
    220       3.6498      0.00000
 k-point     3 :       0.0000    0.0000   -0.5000
  band No.  band energies     occupation
    209       0.1888      2.00000
    210       0.4208      2.00000
    211       0.6485      2.00000
    212       0.7353      2.00000
    213       0.8497      2.00000
    214       1.2078      2.00000
    215       3.0976      0.00000
    216       3.2580      0.00000
    217       3.3999      0.00000
    218       3.5003      0.00000
    219       3.5138      0.00000
    220       3.6206      0.00000
```

Pattern 1, reversed: 14 cycles, energy −803.7494 eV, root mean square force 0.621 eV/Å.

```
 k-point     2 :       0.0000    0.0000    0.0000
  band No.  band energies     occupation
    209       0.1867      2.00000
    210       0.2594      2.00000
    211       0.9254      2.00000
    212       1.0445      2.00000
    213       1.1199      2.00000
    214       1.3159      2.00000
    215       3.1052      0.00000
    216       3.2846      0.00000
    217       3.3460      0.00000
    218       3.4006      0.00000
    219       3.5318      0.00000
    220       3.6014      0.00000
 k-point     3 :       0.0000    0.0000   -0.5000
  band No.  band energies     occupation
    209       0.1785      2.00000
    210       0.2555      2.00000
    211       0.9279      2.00000
    212       1.0466      2.00000
    213       1.1200      2.00000
    214       1.3105      2.00000
    215       3.0714      0.00000
    216       3.2699      0.00000
    217       3.3378      0.00000
    218       3.4471      0.00000
    219       3.5764      0.00000
    220       3.5956      0.00000
```

Pattern 2, forward: 15 cycles, energy −803.6039 eV, root mean square force 0.758 eV/Å.

```
 k-point     2 :       0.0000    0.0000    0.0000
  band No.  band energies     occupation
    209       0.2219      2.00000
    210       0.4486      2.00000
    211       0.8450      2.00000
    212       0.9013      2.00000
    213       1.0566      2.00000
    214       1.2000      2.00000
    215       3.0647      0.00000
    216       3.2456      0.00000
    217       3.3684      0.00000
    218       3.4895      0.00000
    219       3.5611      0.00000
    220       3.5925      0.00000
 k-point     3 :       0.0000    0.0000   -0.5000
  band No.  band energies     occupation
    209       0.2203      2.00000
    210       0.4472      2.00000
    211       0.8443      2.00000
    212       0.9028      2.00000
    213       1.0578      2.00000
    214       1.1977      2.00000
    215       3.0533      0.00000
    216       3.2592      0.00000
    217       3.3383      0.00000
    218       3.4594      0.00000
    219       3.5432      0.00000
    220       3.5874      0.00000
```

Pattern 2, reversed: 14 cycles, energy −803.6266 eV, root mean square force 0.656 eV/Å.

```
 k-point     2 :       0.0000    0.0000    0.0000
  band No.  band energies     occupation
    209       0.1896      2.00000
    210       0.2927      2.00000
    211       0.5355      2.00000
    212       0.6910      2.00000
    213       1.0955      2.00000
    214       1.2946      2.00000
    215       2.8869      0.00000
    216       3.2406      0.00000
    217       3.3827      0.00000
    218       3.4215      0.00000
    219       3.5174      0.00000
    220       3.5823      0.00000
 k-point     3 :       0.0000    0.0000   -0.5000
  band No.  band energies     occupation
    209       0.1479      2.00000
    210       0.2825      2.00000
    211       0.5346      2.00000
    212       0.6908      2.00000
    213       1.0966      2.00000
    214       1.2915      2.00000
    215       2.8766      0.00000
    216       3.2389      0.00000
    217       3.3734      0.00000
    218       3.4536      0.00000
    219       3.5015      0.00000
    220       3.6375      0.00000
```

Pattern 3, forward: 14 cycles, energy −802.6876 eV, root mean square force 0.719 eV/Å.

```
 k-point     2 :       0.0000    0.0000    0.0000
  band No.  band energies     occupation
    209       0.1781      2.00000
    210       0.3369      2.00000
    211       0.5562      2.00000
    212       0.8195      2.00000
    213       0.8832      2.00000
    214       1.0773      2.00000
    215       3.0386      0.00000
    216       3.1442      0.00000
    217       3.2881      0.00000
    218       3.3961      0.00000
    219       3.4753      0.00000
    220       3.5134      0.00000
 k-point     3 :       0.0000    0.0000   -0.5000
  band No.  band energies     occupation
    209       0.1971      2.00000
    210       0.3251      2.00000
    211       0.5578      2.00000
    212       0.8195      2.00000
    213       0.8828      2.00000
    214       1.0742      2.00000
    215       3.0202      0.00000
    216       3.1477      0.00000
    217       3.2529      0.00000
    218       3.4102      0.00000
    219       3.4612      0.00000
    220       3.5103      0.00000
```

Pattern 3, reversed: 14 cycles, energy −802.2719 eV, root mean square force 1.049 eV/Å.

```
 k-point     2 :       0.0000    0.0000    0.0000
  band No.  band energies     occupation
    209       0.3094      2.00000
    210       0.4652      2.00000
    211       0.7140      2.00000
    212       0.9889      2.00000
    213       1.1443      2.00000
    214       1.3871      1.99992
    215       3.0894      0.00000
    216       3.2499      0.00000
    217       3.3103      0.00000
    218       3.4819      0.00000
    219       3.5056      0.00000
    220       3.5442      0.00000
 k-point     3 :       0.0000    0.0000   -0.5000
  band No.  band energies     occupation
    209       0.3051      2.00000
    210       0.4623      2.00000
    211       0.7153      2.00000
    212       0.9909      2.00000
    213       1.1445      2.00000
    214       1.3831      1.99998
    215       3.0722      0.00000
    216       3.2523      0.00000
    217       3.3228      0.00000
    218       3.4509      0.00000
    219       3.4942      0.00000
    220       3.6020      0.00000
```

| Pattern | Separation, forward (eV) | Reversed (eV) | Their mean (eV) | Less that at rest (meV) | Valence edge's shift (meV) | Conduction edge's shift (meV) |
| --- | --- | --- | --- | --- | --- | --- |
| 1 | 1.8860 | 1.7555 | 1.8207 | −102.7 | +46.5 | −56.1 |
| 2 | 1.8533 | 1.5820 | 1.7176 | −205.8 | +30.1 | −175.7 |
| 3 | 1.9429 | 1.6851 | 1.8140 | −109.4 | +15.0 | −94.4 |

The mean shift of the gap is −139.3 meV, with a standard error of 33.3 meV over the 3 patterns.

### The small supercell, of 45 atoms

At rest its 214 electrons fill 107 bands. VASP's settings, its cycles and its levels round the gap were:

```
ENCUT = 500
EDIFF = 1.35e-05
NBANDS = 148
ISMEAR = 0
SIGMA = 0.02
METAGGA = R2SCAN
LUSE_VDW = True
BPARAM = 11.95
CPARAM = 0.0093
ISYM = -1
```

```
       N       E                     dE             d eps       ncg     rms          rms(c)
DAV:   1     0.247111634154E+04    0.24711E+04   -0.78930E+04  1575   0.495E+03
DAV:   2     0.177074634597E+03   -0.22940E+04   -0.21159E+04  1800   0.151E+03
DAV:   3    -0.430386452499E+03   -0.60746E+03   -0.59644E+03  1800   0.396E+02
DAV:   4    -0.486451358651E+03   -0.56065E+02   -0.55719E+02  1800   0.104E+02
DAV:   5    -0.490927075610E+03   -0.44757E+01   -0.44631E+01  1800   0.324E+01
DAV:   6    -0.492432712875E+03   -0.15056E+01   -0.15045E+01  1800   0.143E+01    0.209E+02
DAV:   7    -0.420422672540E+03    0.72010E+02   -0.33639E+01  1395   0.351E+01    0.135E+02
DAV:   8    -0.414906404709E+03    0.55163E+01   -0.44181E+00  1755   0.107E+01    0.426E+01
DAV:   9    -0.413723194363E+03    0.11832E+01   -0.14345E+00  1725   0.420E+00    0.360E+01
DAV:  10    -0.409586676507E+03    0.41365E+01   -0.27270E+00  1665   0.636E+00    0.260E+01
DAV:  11    -0.404752245908E+03    0.48344E+01   -0.97647E+00  1515   0.110E+01    0.183E+01
DAV:  12    -0.405068715760E+03   -0.31647E+00   -0.92379E+00  1800   0.105E+01    0.153E+01
DAV:  13    -0.404933537757E+03    0.13518E+00   -0.77127E-01  1695   0.425E+00    0.109E+01
DAV:  14    -0.404587911293E+03    0.34563E+00   -0.98318E-01  1530   0.414E+00    0.868E+00
DAV:  15    -0.404617529824E+03   -0.29619E-01   -0.23459E-01  1695   0.297E+00    0.189E+01
DAV:  16    -0.404627709596E+03   -0.10180E-01   -0.44447E-02  1665   0.867E-01    0.199E+01
DAV:  17    -0.404608048640E+03    0.19661E-01   -0.12083E-02  1800   0.778E-01    0.151E+01
DAV:  18    -0.404575727422E+03    0.32321E-01   -0.18226E-01  1575   0.298E+00    0.603E+00
DAV:  19    -0.404579458271E+03   -0.37308E-02   -0.51790E-02  1635   0.119E+00    0.393E+00
DAV:  20    -0.404579068894E+03    0.38938E-03   -0.89281E-03  1755   0.658E-01    0.266E+00
DAV:  21    -0.404579495391E+03   -0.42650E-03   -0.18604E-03  1695   0.250E-01    0.221E+00
DAV:  22    -0.404579251716E+03    0.24367E-03   -0.48130E-04  1620   0.150E-01    0.208E+00
DAV:  23    -0.404578986864E+03    0.26485E-03   -0.16612E-04  1380   0.949E-02    0.200E+00
DAV:  24    -0.404578789630E+03    0.19723E-03   -0.11091E-02  1485   0.110E+00    0.272E+00
DAV:  25    -0.404580497802E+03   -0.17082E-02   -0.12691E-02  1710   0.829E-01    0.441E+00
DAV:  26    -0.404581381158E+03   -0.88336E-03   -0.22362E-03  1695   0.280E-01    0.499E+00
DAV:  27    -0.404579676137E+03    0.17050E-02   -0.12184E-03  1665   0.518E-01    0.418E+00
DAV:  28    -0.404577717030E+03    0.19591E-02   -0.54685E-03  1515   0.794E-01    0.133E+00
DAV:  29    -0.404577806829E+03   -0.89799E-04   -0.16315E-03  1575   0.221E-01    0.135E+00
DAV:  30    -0.404577838438E+03   -0.31609E-04   -0.61017E-04  1635   0.182E-01    0.174E+00
DAV:  31    -0.404577738976E+03    0.99462E-04   -0.29065E-04  1515   0.282E-01    0.109E+00
DAV:  32    -0.404577772019E+03   -0.33043E-04   -0.45484E-04  1590   0.391E-01    0.680E-01
DAV:  33    -0.404577799246E+03   -0.27228E-04   -0.30494E-04  1665   0.176E-01    0.578E-01
DAV:  34    -0.404577805961E+03   -0.67148E-05   -0.45564E-05  1155   0.339E-02
   1 F= -.40457781E+03 E0= -.40457781E+03  d E =-.959611E-27
```

```
 k-point     2 :       0.0000    0.0000    0.0000
  band No.  band energies     occupation
    102      -0.3725      2.00000
    103      -0.1747      2.00000
    104      -0.1516      2.00000
    105       0.1964      2.00000
    106       0.7345      2.00000
    107       1.1956      0.05217
    108       3.1558      0.00000
    109       3.5250      0.00000
    110       3.6653      0.00000
    111       3.8067      0.00000
    112       3.9224      0.00000
    113       4.0664      0.00000
 k-point     3 :       0.0000    0.0000   -0.5000
  band No.  band energies     occupation
    102      -0.3665      2.00000
    103      -0.1890      2.00000
    104      -0.1324      2.00000
    105       0.1897      2.00000
    106       0.7367      2.00000
    107       1.1913      0.10095
    108       3.1331      0.00000
    109       3.5603      0.00000
    110       3.6787      0.00000
    111       3.8141      0.00000
    112       3.9388      0.00000
    113       4.0671      0.00000
```

In the supercell's zone the valence edge lies at Γ, and the conduction edge at (0, 0, −0.5). The gap at rest is 3.1331 − 1.1956 = 1.9375 eV, the energy is −404.5778 eV, and the root mean square force 0.044 eV/Å.

Vibrations mix levels that are closer than a phonon's energy, which here reaches 534 meV. So each edge is followed as the mean of a group of levels, cut off at the widest spacing that starts within 100 meV of the edge and ends beyond 35 meV. That is one level for the valence edge, at 1.1956 eV, and one level for the conduction edge, at 3.1331 eV. Their separation at rest is 1.9375 eV, and its change is taken as the gap's shift.

#### Small supercell at 150 K

Pattern 1, forward: 12 cycles, energy −401.4940 eV, root mean square force 0.664 eV/Å.

```
 k-point     2 :       0.0000    0.0000    0.0000
  band No.  band energies     occupation
    102      -0.2354      2.00000
    103      -0.0142      2.00000
    104       0.0890      2.00000
    105       0.2165      2.00000
    106       0.5447      2.00000
    107       1.0742      0.21660
    108       2.8451      0.00000
    109       3.2608      0.00000
    110       3.3057      0.00000
    111       3.5742      0.00000
    112       3.7156      0.00000
    113       3.7785      0.00000
 k-point     3 :       0.0000    0.0000   -0.5000
  band No.  band energies     occupation
    102      -0.2140      2.00000
    103       0.0055      2.00000
    104       0.0986      2.00000
    105       0.1917      2.00000
    106       0.5465      2.00000
    107       1.0677      0.43796
    108       2.8374      0.00000
    109       3.2679      0.00000
    110       3.2964      0.00000
    111       3.6008      0.00000
    112       3.7045      0.00000
    113       3.8169      0.00000
```

Pattern 1, reversed: 16 cycles, energy −402.1874 eV, root mean square force 0.563 eV/Å.

```
 k-point     2 :       0.0000    0.0000    0.0000
  band No.  band energies     occupation
    102      -0.1688      2.00000
    103      -0.1278      2.00000
    104       0.0035      2.00000
    105       0.1283      2.00000
    106       0.7851      2.00000
    107       1.1240      0.00021
    108       3.0023      0.00000
    109       3.2499      0.00000
    110       3.5446      0.00000
    111       3.6548      0.00000
    112       3.7717      0.00000
    113       3.8972      0.00000
 k-point     3 :       0.0000    0.0000   -0.5000
  band No.  band energies     occupation
    102      -0.1477      2.00000
    103      -0.1370      2.00000
    104      -0.0004      2.00000
    105       0.1216      2.00000
    106       0.7863      2.00000
    107       1.1215      0.00043
    108       2.9759      0.00000
    109       3.2836      0.00000
    110       3.6031      0.00000
    111       3.6596      0.00000
    112       3.7072      0.00000
    113       3.9232      0.00000
```

Pattern 2, forward: 51 cycles, energy −402.2141 eV, root mean square force 0.520 eV/Å.

```
 k-point     2 :       0.0000    0.0000    0.0000
  band No.  band energies     occupation
    102      -0.1390      2.00000
    103      -0.1047      2.00000
    104       0.0280      2.00000
    105       0.2061      2.00000
    106       0.7576      2.00000
    107       1.3633      0.39594
    108       3.2754      0.00000
    109       3.4147      0.00000
    110       3.4700      0.00000
    111       3.5386      0.00000
    112       3.7121      0.00000
    113       3.7915      0.00000
 k-point     3 :       0.0000    0.0000   -0.5000
  band No.  band energies     occupation
    102      -0.1359      2.00000
    103      -0.0978      2.00000
    104       0.0252      2.00000
    105       0.2036      2.00000
    106       0.7588      2.00000
    107       1.3592      0.57329
    108       3.2474      0.00000
    109       3.4082      0.00000
    110       3.4690      0.00000
    111       3.5994      0.00000
    112       3.7717      0.00000
    113       3.8011      0.00000
```

Pattern 2, reversed: 12 cycles, energy −401.8058 eV, root mean square force 0.640 eV/Å.

```
 k-point     2 :       0.0000    0.0000    0.0000
  band No.  band energies     occupation
    102      -0.2430      2.00000
    103      -0.1139      2.00000
    104      -0.0234      2.00000
    105       0.2403      2.00000
    106       0.7009      2.00000
    107       1.0303      2.00000
    108       2.9741      0.00000
    109       3.4772      0.00000
    110       3.5822      0.00000
    111       3.7450      0.00000
    112       3.8693      0.00000
    113       4.1315      0.00000
 k-point     3 :       0.0000    0.0000   -0.5000
  band No.  band energies     occupation
    102      -0.2504      2.00000
    103      -0.1120      2.00000
    104      -0.0177      2.00000
    105       0.2320      2.00000
    106       0.7007      2.00000
    107       1.0296      2.00000
    108       2.9599      0.00000
    109       3.5176      0.00000
    110       3.5982      0.00000
    111       3.7325      0.00000
    112       3.8372      0.00000
    113       4.1459      0.00000
```

| Pattern | Separation, forward (eV) | Reversed (eV) | Their mean (eV) | Less that at rest (meV) | Valence edge's shift (meV) | Conduction edge's shift (meV) |
| --- | --- | --- | --- | --- | --- | --- |
| 1 | 1.7632 | 1.8519 | 1.8075 | −130.0 | −96.5 | −226.5 |
| 2 | 1.8841 | 1.9296 | 1.9068 | −30.7 | +1.2 | −29.5 |

The mean shift of the gap is −80.3 meV, with a standard error of 49.6 meV over the 2 patterns.

### Wider groups of levels

Displacements also make the edge's levels repel those a little further out. That narrows the gap in the real crystal too, but a supercell holds only a few of those levels, and one that happens to lie close can push far too hard. In a flat band the outermost level is also just that of the site which the displacements favour most. The mean of a wider group, cut off at the widest spacing between 0.15 and 0.35 eV from the edge, has none of these effects among its own levels, real or not, though it keeps those with deeper ones, and may take in other bands that move differently. Its difference from the edge's own shift is counted as an error. In the main supercell the wide groups have 1 and 1 of the valence and conduction levels, whose means lie 1.9234 eV apart at rest. In the small supercell the wide groups have 1 and 1 of the valence and conduction levels, whose means lie 1.9375 eV apart at rest.

| Supercell | T (K) | Pattern | Separation, forward (eV) | Reversed (eV) | Their mean less that at rest (meV) |
| --- | --- | --- | --- | --- | --- |
| Main | 0 | 1 | 1.8900 | 1.7437 | −106.5 |
| Main | 0 | 2 | 1.8754 | 1.6370 | −167.2 |
| Main | 0 | 3 | 1.9345 | 1.6990 | −106.7 |
| Main | 75 | 1 | 1.8931 | 1.7495 | −102.1 |
| Main | 75 | 2 | 1.8688 | 1.6186 | −179.7 |
| Main | 75 | 3 | 1.9396 | 1.6926 | −107.3 |
| Main | 150 | 1 | 1.8860 | 1.7555 | −102.7 |
| Main | 150 | 2 | 1.8533 | 1.5820 | −205.8 |
| Main | 150 | 3 | 1.9429 | 1.6851 | −109.4 |
| Small | 150 | 1 | 1.7632 | 1.8519 | −130.0 |
| Small | 150 | 2 | 1.8841 | 1.9296 | −30.7 |

### The amplitudes against DFT's forces

The displaced supercells also test the amplitudes. DFT's forces F do the work W = −F·u against the displacements u, which for harmonic motion is twice the energy E above rest. So 2E − W/2 is the quadratic part of DFT's energy, which should equal the potential's harmonic energy, and W/2 − E is the quartic part.

| T (K) | Pattern | Potential's harmonic energy (eV) | E, mean of the pair (eV) | W, mean of the pair (eV) | Quadratic part (eV) | Quartic part (eV) |
| --- | --- | --- | --- | --- | --- | --- |
| 0 | 1 | 4.495 | 4.379 | 8.894 | 4.311 | 0.068 |
| 0 | 2 | 4.495 | 4.686 | 9.700 | 4.523 | 0.164 |
| 0 | 3 | 4.495 | 5.393 | 11.757 | 4.908 | 0.485 |
| 75 | 1 | 4.644 | 4.575 | 9.313 | 4.493 | 0.082 |
| 75 | 2 | 4.644 | 4.851 | 10.057 | 4.673 | 0.178 |
| 75 | 3 | 4.644 | 5.763 | 12.600 | 5.226 | 0.537 |
| 150 | 1 | 4.980 | 4.982 | 10.188 | 4.871 | 0.111 |
| 150 | 2 | 4.980 | 5.297 | 11.110 | 5.040 | 0.257 |
| 150 | 3 | 4.980 | 6.433 | 14.084 | 5.824 | 0.609 |

The mean work over twice the potential's mean harmonic energy is r = 1.125 at 0 K, r = 1.147 at 75 K and r = 1.184 at 150 K. A ratio above 1, from either part, means that DFT's own amplitudes would be smaller. Their squares, and with them the shift, go as 1/√r at 0 K and nearer to 1/r when warm.

### Along molecular dynamics at 300 K

Harmonic displacements can strain bonds that real motion would keep, both because they run in straight lines and because the potential's modes are laid on DFT's positions, which aren't quite its own. As a check, the main supercell was also run by classical Langevin dynamics in PET-MAD at the static lattice, in steps of 3 fs. Its 11.4 ps took 646 s of wall time on 16 virtual x86-64 CPUs (Intel(R) Xeon(R) Processor @ 2.80GHz), loading included. Every atom was given a mass of 30 u, which leaves classical averages over positions unchanged. This has the potential's full anharmonicity, and no zero-point motion. The shifts are measured from the potential's own structure at rest, which cancels part of its error in the structure. In DFT that structure lies +0.149 eV from the one used above, with a root mean square force of 0.063 eV/Å, and its levels were:

```
 k-point     2 :       0.0000    0.0000    0.0000
  band No.  band energies     occupation
    209       0.1934      2.00000
    210       0.3979      2.00000
    211       0.7625      2.00000
    212       0.7880      2.00000
    213       1.0064      2.00000
    214       1.2767      2.00000
    215       3.2061      0.00000
    216       3.4029      0.00000
    217       3.4937      0.00000
    218       3.4971      0.00000
    219       3.6116      0.00000
    220       3.6124      0.00000
 k-point     3 :       0.0000    0.0000   -0.5000
  band No.  band energies     occupation
    209       0.1870      2.00000
    210       0.3962      2.00000
    211       0.7643      2.00000
    212       0.7887      2.00000
    213       1.0070      2.00000
    214       1.2730      2.00000
    215       3.1753      0.00000
    216       3.3635      0.00000
    217       3.5451      0.00000
    218       3.5485      0.00000
    219       3.5740      0.00000
    220       3.6225      0.00000
```

Its gap is 1.8986 eV, −24.8 meV from that of DFT's structure. As above, the valence edge is the mean of 1 and the conduction edge of 1 of its levels, and their separation is 3.1753 − 1.2767 = 1.8986 eV.

Snapshot 1, at 3 ps:

```
 k-point     2 :       0.0000    0.0000    0.0000
  band No.  band energies     occupation
    209       0.2628      2.00000
    210       0.3711      2.00000
    211       0.4615      2.00000
    212       0.8102      2.00000
    213       0.8958      2.00000
    214       1.2028      2.00000
    215       3.0457      0.00000
    216       3.1733      0.00000
    217       3.4870      0.00000
    218       3.5534      0.00000
    219       3.6797      0.00000
    220       3.7007      0.00000
 k-point     3 :       0.0000    0.0000   -0.5000
  band No.  band energies     occupation
    209       0.2634      2.00000
    210       0.3679      2.00000
    211       0.4648      2.00000
    212       0.8101      2.00000
    213       0.8978      2.00000
    214       1.2006      2.00000
    215       3.0292      0.00000
    216       3.1816      0.00000
    217       3.4915      0.00000
    218       3.5532      0.00000
    219       3.6302      0.00000
    220       3.7096      0.00000
```

Snapshot 2, at 4.2 ps:

```
 k-point     2 :       0.0000    0.0000    0.0000
  band No.  band energies     occupation
    209       0.2875      2.00000
    210       0.6283      2.00000
    211       0.7706      2.00000
    212       0.8635      2.00000
    213       1.1692      2.00000
    214       1.5151      1.72960
    215       3.1369      0.00000
    216       3.2399      0.00000
    217       3.3213      0.00000
    218       3.4046      0.00000
    219       3.5252      0.00000
    220       3.6177      0.00000
 k-point     3 :       0.0000    0.0000   -0.5000
  band No.  band energies     occupation
    209       0.2857      2.00000
    210       0.6269      2.00000
    211       0.7731      2.00000
    212       0.8643      2.00000
    213       1.1706      2.00000
    214       1.5133      1.78100
    215       3.0980      0.00000
    216       3.2316      0.00000
    217       3.3365      0.00000
    218       3.3994      0.00000
    219       3.5243      0.00000
    220       3.6330      0.00000
```

Snapshot 3, at 5.4 ps:

```
 k-point     2 :       0.0000    0.0000    0.0000
  band No.  band energies     occupation
    209       0.1117      2.00000
    210       0.4953      2.00000
    211       0.7540      2.00000
    212       0.8925      2.00000
    213       1.0540      2.00000
    214       1.3116      2.00000
    215       3.1297      0.00000
    216       3.1916      0.00000
    217       3.3885      0.00000
    218       3.4169      0.00000
    219       3.4938      0.00000
    220       3.5570      0.00000
 k-point     3 :       0.0000    0.0000   -0.5000
  band No.  band energies     occupation
    209       0.1136      2.00000
    210       0.4948      2.00000
    211       0.7547      2.00000
    212       0.8928      2.00000
    213       1.0554      2.00000
    214       1.3098      2.00000
    215       3.1049      0.00000
    216       3.1450      0.00000
    217       3.3914      0.00000
    218       3.4285      0.00000
    219       3.5601      0.00000
    220       3.6081      0.00000
```

Snapshot 4, at 6.6 ps:

```
 k-point     2 :       0.0000    0.0000    0.0000
  band No.  band energies     occupation
    209       0.1013      2.00000
    210       0.2581      2.00000
    211       0.6220      2.00000
    212       0.7663      2.00000
    213       0.9040      2.00000
    214       1.2213      2.00000
    215       3.1596      0.00000
    216       3.2494      0.00000
    217       3.4016      0.00000
    218       3.4936      0.00000
    219       3.6002      0.00000
    220       3.6533      0.00000
 k-point     3 :       0.0000    0.0000   -0.5000
  band No.  band energies     occupation
    209       0.0816      2.00000
    210       0.2579      2.00000
    211       0.6210      2.00000
    212       0.7681      2.00000
    213       0.9058      2.00000
    214       1.2201      2.00000
    215       3.1461      0.00000
    216       3.2752      0.00000
    217       3.3893      0.00000
    218       3.4827      0.00000
    219       3.5423      0.00000
    220       3.6518      0.00000
```

Snapshot 5, at 7.8 ps:

```
 k-point     2 :       0.0000    0.0000    0.0000
  band No.  band energies     occupation
    209       0.0743      2.00000
    210       0.4723      2.00000
    211       0.5613      2.00000
    212       0.7207      2.00000
    213       1.1504      2.00000
    214       1.5891      1.99997
    215       3.1380      0.00000
    216       3.2514      0.00000
    217       3.3077      0.00000
    218       3.4917      0.00000
    219       3.5549      0.00000
    220       3.6025      0.00000
 k-point     3 :       0.0000    0.0000   -0.5000
  band No.  band energies     occupation
    209       0.0647      2.00000
    210       0.4718      2.00000
    211       0.5616      2.00000
    212       0.7226      2.00000
    213       1.1517      2.00000
    214       1.5870      1.99998
    215       3.1313      0.00000
    216       3.2947      0.00000
    217       3.3312      0.00000
    218       3.3979      0.00000
    219       3.5033      0.00000
    220       3.5614      0.00000
```

Snapshot 6, at 9 ps:

```
 k-point     2 :       0.0000    0.0000    0.0000
  band No.  band energies     occupation
    209       0.2080      2.00000
    210       0.4450      2.00000
    211       0.6149      2.00000
    212       0.7557      2.00000
    213       0.9760      2.00000
    214       1.3937      2.00000
    215       3.1417      0.00000
    216       3.3151      0.00000
    217       3.3863      0.00000
    218       3.4409      0.00000
    219       3.5544      0.00000
    220       3.5920      0.00000
 k-point     3 :       0.0000    0.0000   -0.5000
  band No.  band energies     occupation
    209       0.2130      2.00000
    210       0.4454      2.00000
    211       0.6180      2.00000
    212       0.7566      2.00000
    213       0.9773      2.00000
    214       1.3926      2.00000
    215       3.1171      0.00000
    216       3.3099      0.00000
    217       3.3862      0.00000
    218       3.4672      0.00000
    219       3.4976      0.00000
    220       3.6368      0.00000
```

Snapshot 7, at 10.2 ps:

```
 k-point     2 :       0.0000    0.0000    0.0000
  band No.  band energies     occupation
    209       0.1964      2.00000
    210       0.2850      2.00000
    211       0.7005      2.00000
    212       0.8444      2.00000
    213       1.2522      2.00000
    214       1.4353      1.99535
    215       3.2200      0.00000
    216       3.3323      0.00000
    217       3.3821      0.00000
    218       3.5163      0.00000
    219       3.6330      0.00000
    220       3.6693      0.00000
 k-point     3 :       0.0000    0.0000   -0.5000
  band No.  band energies     occupation
    209       0.1925      2.00000
    210       0.2822      2.00000
    211       0.7022      2.00000
    212       0.8460      2.00000
    213       1.2507      2.00000
    214       1.4340      1.99652
    215       3.2395      0.00000
    216       3.3087      0.00000
    217       3.4205      0.00000
    218       3.4360      0.00000
    219       3.5878      0.00000
    220       3.6925      0.00000
```

Snapshot 8, at 11.4 ps:

```
 k-point     2 :       0.0000    0.0000    0.0000
  band No.  band energies     occupation
    209       0.0092      2.00000
    210       0.1915      2.00000
    211       0.6921      2.00000
    212       0.9451      2.00000
    213       1.0935      2.00000
    214       1.1005      2.00000
    215       3.1056      0.00000
    216       3.3261      0.00000
    217       3.4470      0.00000
    218       3.4688      0.00000
    219       3.5827      0.00000
    220       3.6640      0.00000
 k-point     3 :       0.0000    0.0000   -0.5000
  band No.  band energies     occupation
    209       0.0069      2.00000
    210       0.1907      2.00000
    211       0.6916      2.00000
    212       0.9459      2.00000
    213       1.0933      2.00000
    214       1.1000      2.00000
    215       3.1048      0.00000
    216       3.3054      0.00000
    217       3.4297      0.00000
    218       3.5078      0.00000
    219       3.5915      0.00000
    220       3.6535      0.00000
```

| Snapshot | Potential's energy above rest (eV) | DFT's (eV) | Valence edge (eV) | Conduction edge (eV) | Shift of their separation (meV) | The same by the wide groups (meV) |
| --- | --- | --- | --- | --- | --- | --- |
| 1 | 3.304 | 3.200 | 1.2028 | 3.0292 | −72.2 | −72.2 |
| 2 | 3.654 | 3.720 | 1.5151 | 3.0980 | −315.7 | −315.7 |
| 3 | 3.082 | 3.052 | 1.3116 | 3.1049 | −105.3 | −105.3 |
| 4 | 2.652 | 2.432 | 1.2213 | 3.1461 | +26.2 | +26.2 |
| 5 | 3.685 | 3.763 | 1.5891 | 3.1313 | −356.4 | −356.4 |
| 6 | 2.845 | 2.775 | 1.3937 | 3.1171 | −175.2 | −175.2 |
| 7 | 3.438 | 3.322 | 1.4353 | 3.2395 | −94.4 | −94.4 |
| 8 | 3.156 | 3.076 | 1.1005 | 3.1048 | +105.7 | +105.7 |

The mean shift is −123.4 meV, with a standard error of 55.5 meV over the 8 snapshots. The wide groups, of 1 and 1 levels, give −123.4 meV, and that difference, the standard error and the difference between the two gaps at rest make an error bar of 60.8 meV in quadrature. DFT's mean energy above rest is 0.98 times the potential's. In the snapshots the root mean square displacements along one axis are 46.3 pm for H, 24.0 pm for Ca, 22.6 pm for Rb and 17.9 pm for Sn, and the farthest that any atom lies from its site is 2.61 Å.

### Polar waves longer than the supercell

A periodic supercell holds no wave longer than itself, and so misses the long-range field of those longitudinal optical phonons, which binds a free electron and a free hole. That part is added by Fröhlich's model, to lowest order, over a sphere of wave vectors with the volume of the supercell's zone. Its radius is q = (6π²/1788)^(1/3) = 0.3212 Å⁻¹. A phonon of energy ħω and strength s moves an edge of mass m into the gap by s (e²k/π) [(n + 1) arctan(q/k) + (n/2) ln|(q − k)/(q + k)|], where k = √(2mω/ħ), n is its Bose occupation and e² = 14.400 eV Å. The second term, for absorption, works against the first, so this part need not grow on warming. Its singularity at q = k is rounded off over a tenth of k.

The phonons and strengths are the poles of the inverse of the direction-averaged permittivity, from this structure's Born charges, modes at Γ and electronic permittivity, ε∞ = 3.475. Those three are taken from the calculation of the permittivity and Born charges, by perturbation theory and finite displacements. The strengths add up to 0.1709, which is 1/ε∞ less the inverse of the static permittivity. The bands' curvatures are second differences of VASP's r²SCAN levels in the relaxed structure, at each edge and 0.05 Å⁻¹ to either side of it:

| Inverse mass (1/mₑ) | Along x | Along y | Along z |
| --- | --- | --- | --- |
| Holes | 0.178 | 0.976 | 0.073 |
| Electrons | 2.625 | 0.388 | 0.399 |

The masses are the inverses of these, and are capped at 50 electron masses. An inverse mass under 0.1 means that the level moves by under 1 meV over that step, or the wrong way, so it shows little more than that the band is flat there. The formula is averaged over 400 directions d, along each of which the inverse mass is the sum of d²/m over x, y and z.

| Phonon (meV) | Strength s | Hole at 0 K (meV) | Electron at 0 K (meV) | Hole at 75 K (meV) | Electron at 75 K (meV) | Hole at 150 K (meV) | Electron at 150 K (meV) | Hole at 300 K (meV) | Electron at 300 K (meV) |
| --- | --- | --- | --- | --- | --- | --- | --- | --- | --- |
| 3.04 | 0.0027 | 0.9 | 0.5 | 2.2 | 1.4 | 3.8 | 2.5 | 7.1 | 4.6 |
| 3.36 | 0.0006 | 0.2 | 0.1 | 0.5 | 0.3 | 0.8 | 0.5 | 1.5 | 1.0 |
| 3.48 | 0.0014 | 0.5 | 0.3 | 1.1 | 0.7 | 1.9 | 1.2 | 3.4 | 2.2 |
| 3.61 | 0.0008 | 0.3 | 0.2 | 0.6 | 0.4 | 1.1 | 0.7 | 2.0 | 1.3 |
| 3.77 | 0.0017 | 0.6 | 0.4 | 1.3 | 0.8 | 2.2 | 1.4 | 4.0 | 2.6 |
| 4.21 | 0.0012 | 0.5 | 0.3 | 0.9 | 0.6 | 1.5 | 1.0 | 2.7 | 1.8 |
| 4.46 | 0.0024 | 0.9 | 0.6 | 1.7 | 1.1 | 2.8 | 1.9 | 5.1 | 3.4 |
| 5.18 | 0.0016 | 0.7 | 0.4 | 1.1 | 0.7 | 1.7 | 1.2 | 3.1 | 2.1 |
| 5.53 | 0.0008 | 0.3 | 0.2 | 0.5 | 0.4 | 0.9 | 0.6 | 1.5 | 1.0 |
| 5.64 | 0.0018 | 0.8 | 0.5 | 1.2 | 0.8 | 1.9 | 1.3 | 3.3 | 2.3 |
| 5.87 | 0.0006 | 0.3 | 0.2 | 0.4 | 0.3 | 0.6 | 0.4 | 1.1 | 0.7 |
| 5.99 | 0.0004 | 0.2 | 0.1 | 0.3 | 0.2 | 0.4 | 0.3 | 0.7 | 0.5 |
| 6.52 | 0.0013 | 0.6 | 0.4 | 0.9 | 0.6 | 1.3 | 0.9 | 2.3 | 1.6 |
| 6.55 | 0.0021 | 1.0 | 0.6 | 1.4 | 0.9 | 2.2 | 1.5 | 3.7 | 2.5 |
| 6.81 | 0.0002 | 0.1 | 0.1 | 0.2 | 0.1 | 0.2 | 0.2 | 0.4 | 0.3 |
| 7.09 | 0.0002 | 0.1 | 0.1 | 0.1 | 0.1 | 0.2 | 0.1 | 0.3 | 0.2 |
| 7.18 | 0.0015 | 0.7 | 0.4 | 1.0 | 0.6 | 1.4 | 1.0 | 2.4 | 1.7 |
| 7.59 | 0.0008 | 0.4 | 0.3 | 0.5 | 0.4 | 0.8 | 0.5 | 1.3 | 0.9 |
| 7.84 | 0.0001 | 0.1 | 0.0 | 0.1 | 0.0 | 0.1 | 0.1 | 0.2 | 0.1 |
| 8.46 | 0.0004 | 0.2 | 0.1 | 0.3 | 0.2 | 0.4 | 0.3 | 0.7 | 0.5 |
| 8.65 | 0.0004 | 0.2 | 0.1 | 0.3 | 0.2 | 0.4 | 0.3 | 0.7 | 0.5 |
| 8.72 | 0.0006 | 0.3 | 0.2 | 0.4 | 0.3 | 0.6 | 0.4 | 0.9 | 0.7 |
| 8.89 | 0.0005 | 0.3 | 0.2 | 0.3 | 0.2 | 0.5 | 0.3 | 0.7 | 0.5 |
| 9.05 | 0.0006 | 0.3 | 0.2 | 0.4 | 0.3 | 0.6 | 0.4 | 0.9 | 0.6 |
| 9.09 | 0.0013 | 0.7 | 0.4 | 0.8 | 0.6 | 1.2 | 0.8 | 1.9 | 1.3 |
| 9.47 | 0.0005 | 0.3 | 0.2 | 0.3 | 0.2 | 0.4 | 0.3 | 0.7 | 0.5 |
| 9.65 | 0.0016 | 0.9 | 0.5 | 1.0 | 0.7 | 1.4 | 1.0 | 2.2 | 1.6 |
| 9.99 | 0.0009 | 0.5 | 0.3 | 0.6 | 0.4 | 0.8 | 0.5 | 1.2 | 0.9 |
| 10.20 | 0.0031 | 1.7 | 1.1 | 2.0 | 1.3 | 2.7 | 1.8 | 4.2 | 3.0 |
| 10.36 | 0.0003 | 0.2 | 0.1 | 0.2 | 0.1 | 0.3 | 0.2 | 0.5 | 0.3 |
| 10.79 | 0.0008 | 0.4 | 0.3 | 0.5 | 0.3 | 0.7 | 0.5 | 1.0 | 0.8 |
| 10.96 | 0.0011 | 0.6 | 0.4 | 0.7 | 0.5 | 0.9 | 0.7 | 1.4 | 1.0 |
| 11.14 | 0.0020 | 1.1 | 0.7 | 1.3 | 0.9 | 1.7 | 1.2 | 2.6 | 1.9 |
| 11.62 | 0.0006 | 0.3 | 0.2 | 0.4 | 0.2 | 0.5 | 0.3 | 0.7 | 0.5 |
| 12.09 | 0.0005 | 0.3 | 0.2 | 0.3 | 0.2 | 0.4 | 0.3 | 0.6 | 0.5 |
| 14.15 | 0.0024 | 1.5 | 1.0 | 1.6 | 1.1 | 2.0 | 1.4 | 2.8 | 2.1 |
| 14.83 | 0.0114 | 7.2 | 4.7 | 7.7 | 5.2 | 9.3 | 6.5 | 13.1 | 9.8 |
| 17.25 | 0.0007 | 0.4 | 0.3 | 0.5 | 0.3 | 0.5 | 0.4 | 0.7 | 0.5 |
| 17.43 | 0.0004 | 0.3 | 0.2 | 0.3 | 0.2 | 0.3 | 0.2 | 0.4 | 0.3 |
| 19.22 | 0.0005 | 0.3 | 0.2 | 0.3 | 0.2 | 0.4 | 0.3 | 0.5 | 0.4 |
| 21.99 | 0.0002 | 0.1 | 0.1 | 0.1 | 0.1 | 0.1 | 0.1 | 0.2 | 0.1 |
| 24.29 | 0.0002 | 0.2 | 0.1 | 0.2 | 0.1 | 0.2 | 0.1 | 0.2 | 0.2 |
| 24.96 | 0.0004 | 0.3 | 0.2 | 0.3 | 0.2 | 0.3 | 0.2 | 0.4 | 0.3 |
| 25.46 | 0.0010 | 0.8 | 0.5 | 0.8 | 0.5 | 0.8 | 0.6 | 1.0 | 0.7 |
| 25.70 | 0.0001 | 0.1 | 0.1 | 0.1 | 0.1 | 0.1 | 0.1 | 0.1 | 0.1 |
| 28.74 | 0.0003 | 0.3 | 0.2 | 0.3 | 0.2 | 0.3 | 0.2 | 0.3 | 0.2 |
| 36.14 | 0.0003 | 0.3 | 0.2 | 0.3 | 0.2 | 0.3 | 0.2 | 0.3 | 0.2 |
| 39.05 | 0.0002 | 0.1 | 0.1 | 0.1 | 0.1 | 0.1 | 0.1 | 0.1 | 0.1 |
| 40.56 | 0.0008 | 0.7 | 0.5 | 0.7 | 0.5 | 0.7 | 0.5 | 0.7 | 0.6 |
| 46.26 | 0.0026 | 2.3 | 1.7 | 2.3 | 1.7 | 2.4 | 1.7 | 2.4 | 1.9 |
| 49.76 | 0.0002 | 0.2 | 0.2 | 0.2 | 0.2 | 0.2 | 0.2 | 0.2 | 0.2 |
| 51.52 | 0.0001 | 0.1 | 0.1 | 0.1 | 0.1 | 0.1 | 0.1 | 0.1 | 0.1 |
| 52.39 | 0.0005 | 0.5 | 0.3 | 0.5 | 0.3 | 0.5 | 0.3 | 0.5 | 0.4 |
| 52.89 | 0.0006 | 0.6 | 0.4 | 0.6 | 0.4 | 0.6 | 0.4 | 0.6 | 0.5 |
| 55.88 | 0.0002 | 0.2 | 0.1 | 0.2 | 0.1 | 0.2 | 0.1 | 0.2 | 0.1 |
| 56.88 | 0.0003 | 0.3 | 0.2 | 0.3 | 0.2 | 0.3 | 0.2 | 0.3 | 0.2 |
| 57.71 | 0.0004 | 0.4 | 0.3 | 0.4 | 0.3 | 0.4 | 0.3 | 0.4 | 0.3 |
| 58.81 | 0.0027 | 2.6 | 1.9 | 2.6 | 1.9 | 2.6 | 1.9 | 2.6 | 2.1 |
| 60.68 | 0.0002 | 0.2 | 0.2 | 0.2 | 0.2 | 0.2 | 0.2 | 0.2 | 0.2 |
| 61.21 | 0.0023 | 2.3 | 1.7 | 2.3 | 1.7 | 2.3 | 1.7 | 2.3 | 1.8 |
| 62.76 | 0.0003 | 0.3 | 0.2 | 0.3 | 0.2 | 0.3 | 0.2 | 0.3 | 0.2 |
| 63.59 | 0.0006 | 0.6 | 0.4 | 0.6 | 0.4 | 0.6 | 0.4 | 0.6 | 0.5 |
| 65.69 | 0.0006 | 0.5 | 0.4 | 0.5 | 0.4 | 0.5 | 0.4 | 0.5 | 0.4 |
| 66.51 | 0.0006 | 0.6 | 0.5 | 0.6 | 0.5 | 0.6 | 0.5 | 0.6 | 0.5 |
| 68.23 | 0.0002 | 0.2 | 0.1 | 0.2 | 0.1 | 0.2 | 0.1 | 0.2 | 0.1 |
| 70.28 | 0.0002 | 0.2 | 0.2 | 0.2 | 0.2 | 0.2 | 0.2 | 0.2 | 0.2 |
| 70.96 | 0.0003 | 0.3 | 0.2 | 0.3 | 0.2 | 0.3 | 0.2 | 0.3 | 0.2 |
| 71.86 | 0.0020 | 2.0 | 1.5 | 2.0 | 1.5 | 2.0 | 1.5 | 2.0 | 1.5 |
| 72.24 | 0.0005 | 0.5 | 0.4 | 0.5 | 0.4 | 0.5 | 0.4 | 0.5 | 0.4 |
| 73.13 | 0.0022 | 2.2 | 1.6 | 2.2 | 1.6 | 2.2 | 1.6 | 2.2 | 1.7 |
| 75.02 | 0.0034 | 3.5 | 2.6 | 3.5 | 2.6 | 3.5 | 2.6 | 3.5 | 2.7 |
| 76.33 | 0.0004 | 0.4 | 0.3 | 0.4 | 0.3 | 0.4 | 0.3 | 0.4 | 0.3 |
| 76.68 | 0.0019 | 2.0 | 1.5 | 2.0 | 1.5 | 2.0 | 1.5 | 1.9 | 1.5 |
| 78.16 | 0.0001 | 0.1 | 0.1 | 0.1 | 0.1 | 0.1 | 0.1 | 0.1 | 0.1 |
| 80.24 | 0.0072 | 7.4 | 5.6 | 7.4 | 5.6 | 7.4 | 5.6 | 7.4 | 5.7 |
| 85.47 | 0.0009 | 0.9 | 0.7 | 0.9 | 0.7 | 0.9 | 0.7 | 0.9 | 0.7 |
| 88.00 | 0.0032 | 3.4 | 2.6 | 3.4 | 2.6 | 3.4 | 2.6 | 3.4 | 2.6 |
| 89.28 | 0.0089 | 9.5 | 7.2 | 9.5 | 7.2 | 9.5 | 7.2 | 9.4 | 7.3 |
| 91.99 | 0.0003 | 0.4 | 0.3 | 0.4 | 0.3 | 0.4 | 0.3 | 0.4 | 0.3 |
| 92.54 | 0.0004 | 0.5 | 0.4 | 0.5 | 0.4 | 0.5 | 0.4 | 0.5 | 0.4 |
| 93.74 | 0.0001 | 0.1 | 0.1 | 0.1 | 0.1 | 0.1 | 0.1 | 0.1 | 0.1 |
| 94.37 | 0.0014 | 1.5 | 1.1 | 1.5 | 1.1 | 1.5 | 1.1 | 1.5 | 1.2 |
| 94.70 | 0.0020 | 2.1 | 1.6 | 2.1 | 1.6 | 2.1 | 1.6 | 2.1 | 1.7 |
| 95.78 | 0.0004 | 0.5 | 0.4 | 0.5 | 0.4 | 0.5 | 0.4 | 0.5 | 0.4 |
| 96.37 | 0.0019 | 2.0 | 1.5 | 2.0 | 1.5 | 2.0 | 1.5 | 2.0 | 1.5 |
| 97.89 | 0.0007 | 0.7 | 0.6 | 0.7 | 0.6 | 0.7 | 0.6 | 0.7 | 0.6 |
| 98.33 | 0.0001 | 0.1 | 0.1 | 0.1 | 0.1 | 0.1 | 0.1 | 0.1 | 0.1 |
| 98.51 | 0.0012 | 1.4 | 1.0 | 1.4 | 1.0 | 1.4 | 1.0 | 1.3 | 1.0 |
| 100.26 | 0.0011 | 1.2 | 1.0 | 1.2 | 1.0 | 1.2 | 1.0 | 1.2 | 1.0 |
| 102.22 | 0.0027 | 3.0 | 2.3 | 3.0 | 2.3 | 3.0 | 2.3 | 3.0 | 2.3 |
| 103.06 | 0.0001 | 0.1 | 0.1 | 0.1 | 0.1 | 0.1 | 0.1 | 0.1 | 0.1 |
| 104.92 | 0.0040 | 4.3 | 3.4 | 4.3 | 3.4 | 4.3 | 3.4 | 4.3 | 3.4 |
| 108.30 | 0.0046 | 5.1 | 4.0 | 5.1 | 4.0 | 5.1 | 4.0 | 5.1 | 4.0 |
| 109.34 | 0.0013 | 1.4 | 1.1 | 1.4 | 1.1 | 1.4 | 1.1 | 1.4 | 1.1 |
| 110.42 | 0.0041 | 4.6 | 3.5 | 4.6 | 3.5 | 4.6 | 3.5 | 4.5 | 3.6 |
| 113.56 | 0.0042 | 4.6 | 3.6 | 4.6 | 3.6 | 4.6 | 3.6 | 4.6 | 3.6 |
| 114.89 | 0.0056 | 6.2 | 4.8 | 6.2 | 4.8 | 6.2 | 4.8 | 6.2 | 4.9 |
| 117.88 | 0.0008 | 0.9 | 0.7 | 0.9 | 0.7 | 0.9 | 0.7 | 0.9 | 0.7 |
| 119.60 | 0.0095 | 10.6 | 8.3 | 10.6 | 8.3 | 10.6 | 8.3 | 10.6 | 8.3 |
| 121.45 | 0.0063 | 7.1 | 5.5 | 7.1 | 5.5 | 7.1 | 5.5 | 7.0 | 5.5 |
| 125.77 | 0.0017 | 1.9 | 1.5 | 1.9 | 1.5 | 1.9 | 1.5 | 1.9 | 1.5 |
| 128.74 | 0.0024 | 2.7 | 2.1 | 2.7 | 2.1 | 2.7 | 2.1 | 2.7 | 2.1 |
| 132.62 | 0.0003 | 0.3 | 0.2 | 0.3 | 0.2 | 0.3 | 0.2 | 0.3 | 0.2 |
| 138.87 | 0.0003 | 0.4 | 0.3 | 0.4 | 0.3 | 0.4 | 0.3 | 0.4 | 0.3 |
| 139.42 | 0.0022 | 2.6 | 2.0 | 2.6 | 2.0 | 2.6 | 2.0 | 2.6 | 2.0 |
| 147.52 | 0.0003 | 0.4 | 0.3 | 0.4 | 0.3 | 0.4 | 0.3 | 0.4 | 0.3 |
| 149.95 | 0.0015 | 1.7 | 1.4 | 1.7 | 1.4 | 1.7 | 1.4 | 1.7 | 1.4 |
| 155.37 | 0.0011 | 1.3 | 1.1 | 1.3 | 1.1 | 1.3 | 1.1 | 1.3 | 1.1 |
| 184.89 | 0.0007 | 0.9 | 0.7 | 0.9 | 0.7 | 0.9 | 0.7 | 0.9 | 0.7 |
| 186.17 | 0.0011 | 1.4 | 1.1 | 1.4 | 1.1 | 1.4 | 1.1 | 1.4 | 1.1 |
| 188.70 | 0.0005 | 0.6 | 0.5 | 0.6 | 0.5 | 0.6 | 0.5 | 0.6 | 0.5 |
| 192.32 | 0.0003 | 0.3 | 0.3 | 0.3 | 0.3 | 0.3 | 0.3 | 0.3 | 0.3 |
| 193.42 | 0.0010 | 1.2 | 1.0 | 1.2 | 1.0 | 1.2 | 1.0 | 1.2 | 1.0 |
| 196.30 | 0.0008 | 0.9 | 0.8 | 0.9 | 0.8 | 0.9 | 0.8 | 0.9 | 0.8 |
| 197.44 | 0.0020 | 2.5 | 2.0 | 2.5 | 2.0 | 2.5 | 2.0 | 2.5 | 2.0 |
| 200.98 | 0.0017 | 2.1 | 1.7 | 2.1 | 1.7 | 2.1 | 1.7 | 2.1 | 1.7 |
| Sum | 0.1709 | 153.9 | 114.8 | 163.1 | 121.3 | 178.7 | 132.9 | 211.2 | 158.5 |

Both edges move into the gap, so its shift is minus their sum. A band isn't parabolic over the whole sphere, so the sum is repeated with every mass halved and doubled, and the larger change is its error bar.

| T (K) | Shift of the gap (meV) | With the masses halved | Doubled | Error bar |
| --- | --- | --- | --- | --- |
| 0 | −268.6 | −219.0 | −318.2 | 49.7 |
| 75 | −284.4 | −231.4 | −336.7 | 53.0 |
| 150 | −311.6 | −253.3 | −367.5 | 58.3 |
| 300 | −369.7 | −301.6 | −430.9 | 68.1 |

Fröhlich's coupling constant, the sum of s e²k/2ħω averaged over directions, is 6.75 for holes and 3.91 for electrons with these masses. The carriers' calculation uses its own bands' thermally averaged masses and one effective phonon, so its constants differ.

### Thermal expansion

The gap's change with volume hasn't been calculated, so the shifts are at a fixed lattice.

### Error bars and the sum

The sampling error is the standard error over the patterns. The error from the choice of levels is the difference from the wide groups' mean shifts, of −126.8 meV at 0 K, −129.7 meV at 75 K and −139.3 meV at 150 K. The error from the size is the difference between the two supercells' wide groups at 150 K, |−139.3 − (−80.3)| = 59.0 meV, or that difference's standard error of 59.8 meV if it is more. It includes the smaller supercell's sampling noise and its coarser sum over the electrons' wave vectors, and tests no direction in which the two are equally long. At another temperature it is multiplied by the ratio of the wide groups' shifts, capped at 2. The error from the amplitudes is the shift times |1/√r − 1| at 0 K, and times |1/r − 1| above.

| T (K) | Sampling (meV) | Choice of levels (meV) | Supercell's size, by the wider groups (meV) | Amplitudes (meV) | In quadrature (meV) | DFT's restoring work over the harmonic one |
| --- | --- | --- | --- | --- | --- | --- |
| 0 | 20.2 | 0.0 | 54.4 | 7.3 | 58.5 | 1.13 |
| 75 | 25.0 | 0.0 | 55.7 | 16.7 | 63.3 | 1.15 |
| 150 | 33.3 | 0.0 | 59.8 | 21.6 | 71.8 | 1.18 |

The parts add up as follows, and their bars in quadrature.

| T (K) | In the supercell (meV) | By longer polar waves (meV) | In all (meV) |
| --- | --- | --- | --- |
| 0 | −127 ± 59 | −269 ± 50 | −396 ± 77 |
| 75 | −130 ± 63 | −284 ± 53 | −414 ± 83 |
| 150 | −139 ± 72 | −312 ± 58 | −451 ± 92 |
| 300, by classical dynamics | −123 ± 61 | −370 ± 68 | −493 ± 91 |

Between 75 and 150 K the slope is (−451 − (−414))/75 = −0.493 meV/K. The patterns' own slopes in the supercell are −0.007, −0.347 and −0.028 meV/K, with a standard error of 0.110. The errors from the levels, the size and the amplitudes change between those temperatures by 0.000, 0.055 and 0.067 meV/K, and all four in quadrature give ±0.140 meV/K.

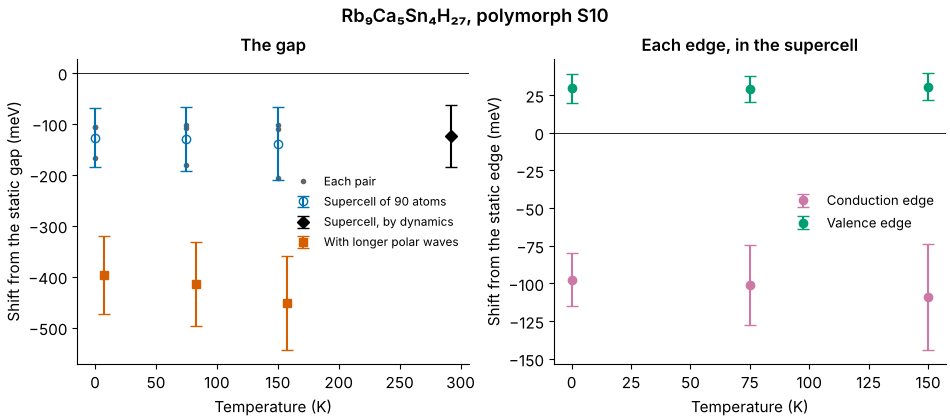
The gap's shift from its value with the atoms at rest, with its error bars (left), and each edge's shift in the main supercell, with its standard error (right). Points of one temperature are set a little apart. The diamond is measured from the potential's own structure at rest.

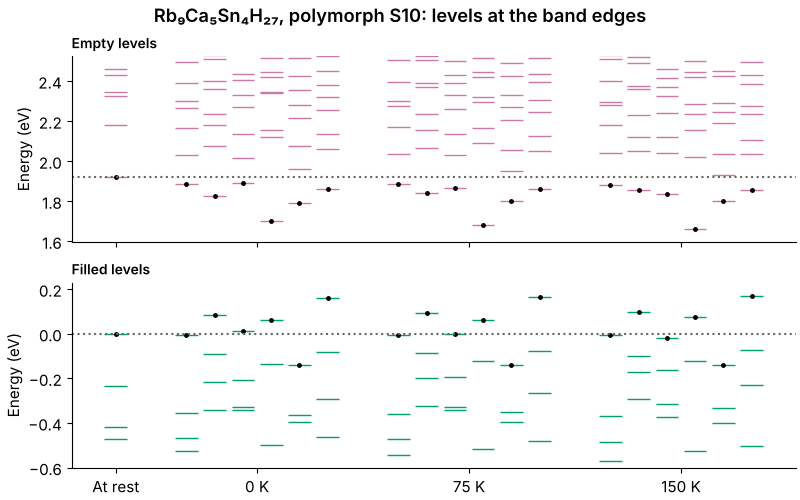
The levels at each band edge's wave vector in the main supercell, at rest and in each displaced arrangement that is used, measured from the highest filled level at rest. Black dots are the means that stand for the edges, and the dotted lines are those at rest.

### Limits

No bar covers the functional's error in the coupling. Self-trapping and spin–orbit coupling are left out. Each edge is followed at one wave vector, and another may pass it.

1 of the supercell's 267 modes are imaginary or under 0.25 THz in the potential. They are given no amplitude, so their part of the harmonic shift is missing and no bar covers it.

The phonons are those of the potential's own structure, whose atoms lie up to 0.21 Å from DFT's.

The row by dynamics has 8 snapshots of the potential's anharmonic motion, in which DFT's energy above rest is 0.98 times the potential's and atoms lie up to 2.61 Å from their sites. It is measured from the potential's own structure, whose gap is 1.899 eV and on which DFT's root mean square force is 0.06 eV/Å. Its bar covers that gap's difference from DFT's structure's, sampling and the choice of levels. It lacks the supercell's zero-point motion, so it can't be set against the row at 0 K.

Fröhlich's coupling constant is 6.7 for holes and 3.9 for electrons, from the masses at the very edges and summed over all polar phonons (thermally averaged masses and one effective phonon, as used for mobility, give other values). The longer polar waves are taken only to lowest order, which no bar covers.

The longer polar waves' part is for a free electron and a free hole, and would be smaller for a bound pair. Its bar is from halving and doubling the masses.

Thermal expansion is left out.

Harmonic motion would pass 25 pm at 300 K, so no harmonic displacements were made above 150 K.

### Wall time and hardware

Phonons by finite displacements in PET-MAD, supercells of 90 and 45 atoms: 151 s of wall time on 16 virtual x86-64 CPUs (Intel(R) Xeon(R) Processor @ 2.80GHz), loading included
VASP, r²SCAN+rVV10, self-consistent supercell of 90 atoms: a median of 14 min of wall time each (10 to 71 over 19 runs, to the nearest minute), on 60 virtual x86-64 CPUs of shared hosts
VASP, r²SCAN+rVV10, self-consistent supercell of 45 atoms: a median of 7 min of wall time each (2 to 19 over 5 runs, to the nearest minute), on 60 virtual x86-64 CPUs of shared hosts
VASP, r²SCAN+rVV10, snapshot of the dynamics in a supercell of 90 atoms: a median of 15 min of wall time each (9 to 21 over 9 runs, to the nearest minute), on 60 virtual x86-64 CPUs of shared hosts
Molecular dynamics in PET-MAD, 90 atoms, 3800 steps: 646 s of wall time on 16 virtual x86-64 CPUs (Intel(R) Xeon(R) Processor @ 2.80GHz), loading included

## Molecular dynamics of Rb9Ca5Sn4H27, polymorph S10

Classical molecular dynamics in a learned interatomic potential, by velocity Verlet with stochastic rescaling of the velocities and of the cell, which sample the constant-temperature, constant-pressure ensemble. It asks whether the structure survives heat, where it melts, and how its atoms move. The nuclei are classical, which overstates the heat capacity and the expansion of light or stiffly bound atoms near room temperature, and understates their motion. The potential has no explicit electrons. The runs last tens of picoseconds in small boxes, so surviving them shows that nothing happens quickly, and says nothing of slow decomposition.

### The box

Relaxed again in the learned potential, the cell has 45 atoms, with a = 5.939, b = 9.138 and c = 17.616 Å, α = 102.1°, β = 90.6° and γ = 107.8°. Its volume is 19.717 Å³ per atom, 0.7% less than in r²SCAN+rVV10. This is the smallest cell with its shortest edges, and all directions below refer to it.

| Atom | Element | x | y | z |
| --- | --- | --- | --- | --- |
| 1 | H | 0.8203 | 0.2181 | 0.3504 |
| 2 | H | 0.7637 | 0.3167 | 0.0723 |
| 3 | H | 0.3282 | 0.9936 | 0.4755 |
| 4 | H | 0.0627 | 0.9384 | 0.9574 |
| 5 | H | 0.5092 | 0.8476 | 0.3063 |
| 6 | H | 0.2500 | 0.0775 | 0.3364 |
| 7 | H | 0.8101 | 0.4311 | 0.2466 |
| 8 | H | 0.5161 | 0.3108 | 0.9511 |
| 9 | H | 0.1091 | 0.5680 | 0.9677 |
| 10 | H | 0.5259 | 0.1398 | 0.6642 |
| 11 | H | 0.7413 | 0.3321 | 0.7984 |
| 12 | H | 0.4812 | 0.9236 | 0.9473 |
| 13 | H | 0.1929 | 0.2907 | 0.6205 |
| 14 | H | 0.7237 | 0.1463 | 0.3291 |
| 15 | H | 0.8833 | 0.4375 | 0.6709 |
| 16 | H | 0.2272 | 0.3226 | 0.7883 |
| 17 | H | 0.6391 | 0.6539 | 0.7782 |
| 18 | H | 0.0438 | 0.3806 | 0.4743 |
| 19 | H | 0.2885 | 0.1537 | 0.3232 |
| 20 | H | 0.5107 | 0.5370 | 0.6254 |
| 21 | H | 0.1612 | 0.7880 | 0.6904 |
| 22 | H | 0.6235 | 0.5248 | 0.3702 |
| 23 | H | 0.8142 | 0.0021 | 0.7665 |
| 24 | H | 0.4550 | 0.7570 | 0.5705 |
| 25 | H | 0.9573 | 0.6948 | 0.5518 |
| 26 | H | 0.9303 | 0.9846 | 0.6182 |
| 27 | H | 0.9368 | 0.8448 | 0.3221 |
| 28 | Ca | 0.2642 | 0.9330 | 0.5904 |
| 29 | Ca | 0.9125 | 0.2029 | 0.7012 |
| 30 | Ca | 0.5194 | 0.3948 | 0.7115 |
| 31 | Ca | 0.7530 | 0.7734 | 0.6677 |
| 32 | Ca | 0.1516 | 0.5380 | 0.5939 |
| 33 | Rb | 0.5212 | 0.3402 | 0.4804 |
| 34 | Rb | 0.6435 | 0.6454 | 0.9549 |
| 35 | Rb | 0.9555 | 0.2465 | 0.9219 |
| 36 | Rb | 0.3677 | 0.0584 | 0.8174 |
| 37 | Rb | 0.1250 | 0.6308 | 0.8231 |
| 38 | Rb | 0.1382 | 0.6189 | 0.1289 |
| 39 | Rb | 0.9365 | 0.1549 | 0.1723 |
| 40 | Rb | 0.8332 | 0.0118 | 0.4628 |
| 41 | Rb | 0.1443 | 0.6449 | 0.3898 |
| 42 | Sn | 0.4629 | 0.3069 | 0.0516 |
| 43 | Sn | 0.3045 | 0.9630 | 0.0273 |
| 44 | Sn | 0.5309 | 0.4628 | 0.2667 |
| 45 | Sn | 0.7110 | 0.7815 | 0.2438 |

It was repeated 3×2×1 times, which gives 270 atoms and a box 16.9 Å wide at its narrowest. The time step was 0.8 fs, set by the lightest atom.

### Heating until it flows

Three independent runs began at 100 K and were heated at 20 K/ps at zero pressure, with the cell free to change size and shape. The first run's table has every element. Each row is a mean over 2 ps. An element's order is the projection of its 20 strongest Bragg amplitudes on those of the crystal at rest, Re Σ F(hkl) F₀(hkl)* / Σ |F₀(hkl)|². Vibration lowers it gently, and melting takes it to 0. Its move is the mean squared shift, in Å², of its atoms' mean positions since two rows before. The order counts as lost from where its mean over the atoms stays under 0.25, which sliding layers or turning groups can bring about too. The box flows from where every element's move stays over 1.5 Å².

| T (K) | Enthalpy (meV/atom) | V (Å³/atom) | H order | Ca order | Rb order | Sn order | Mean order | H move | Ca move | Rb move | Sn move |
| --- | --- | --- | --- | --- | --- | --- | --- | --- | --- | --- | --- |
| 120 | 0.0 | 20.047 | 0.73 | 0.96 | 0.91 | 0.94 | 0.81 | 0.00 | 0.00 | 0.00 | 0.00 |
| 159 | 11.2 | 20.281 | 0.71 | 0.95 | 0.91 | 0.95 | 0.80 | 0.08 | 0.00 | 0.01 | 0.01 |
| 199 | 19.4 | 20.461 | 0.63 | 0.96 | 0.87 | 0.90 | 0.74 | 0.50 | 0.01 | 0.04 | 0.03 |
| 239 | 29.4 | 20.316 | 0.62 | 0.95 | 0.85 | 0.89 | 0.73 | 0.34 | 0.02 | 0.04 | 0.04 |
| 278 | 43.5 | 20.705 | 0.62 | 0.95 | 0.86 | 0.90 | 0.73 | 0.35 | 0.00 | 0.03 | 0.04 |
| 318 | 51.2 | 20.792 | 0.58 | 0.94 | 0.86 | 0.88 | 0.70 | 0.71 | 0.01 | 0.05 | 0.11 |
| 358 | 63.0 | 20.784 | 0.55 | 0.94 | 0.85 | 0.86 | 0.68 | 1.20 | 0.01 | 0.05 | 0.07 |
| 397 | 75.1 | 21.095 | 0.48 | 0.92 | 0.83 | 0.87 | 0.63 | 1.80 | 0.05 | 0.06 | 0.07 |
| 437 | 82.8 | 21.050 | 0.49 | 0.91 | 0.79 | 0.82 | 0.63 | 2.94 | 0.02 | 0.05 | 0.06 |
| 477 | 100.9 | 21.364 | 0.47 | 0.94 | 0.79 | 0.80 | 0.61 | 2.85 | 0.07 | 0.08 | 0.14 |
| 516 | 105.6 | 21.514 | 0.42 | 0.92 | 0.76 | 0.79 | 0.58 | 2.62 | 0.14 | 0.24 | 0.23 |
| 556 | 116.6 | 21.548 | 0.42 | 0.91 | 0.74 | 0.75 | 0.57 | 1.53 | 0.07 | 0.12 | 0.17 |
| 596 | 127.2 | 21.916 | 0.41 | 0.93 | 0.69 | 0.70 | 0.55 | 6.16 | 0.07 | 0.23 | 0.22 |
| 636 | 134.2 | 21.969 | 0.35 | 0.91 | 0.64 | 0.64 | 0.50 | 12.17 | 0.06 | 0.37 | 0.33 |
| 675 | 151.2 | 21.883 | 0.32 | 0.91 | 0.59 | 0.59 | 0.46 | 6.49 | 0.10 | 0.42 | 0.67 |
| 715 | 167.6 | 22.422 | 0.32 | 0.91 | 0.52 | 0.56 | 0.45 | 7.56 | 0.12 | 0.50 | 0.44 |
| 755 | 173.6 | 22.605 | 0.29 | 0.87 | 0.45 | 0.51 | 0.40 | 8.29 | 0.15 | 1.26 | 1.22 |
| 794 | 193.2 | 22.704 | 0.26 | 0.86 | 0.43 | 0.41 | 0.37 | 9.84 | 0.17 | 2.01 | 2.17 |
| 834 | 207.3 | 22.976 | 0.22 | 0.85 | 0.34 | 0.33 | 0.33 | 11.84 | 0.25 | 3.41 | 1.86 |
| 874 | 221.9 | 23.380 | 0.20 | 0.85 | 0.26 | 0.31 | 0.29 | 12.28 | 0.12 | 3.90 | 2.09 |
| 913 | 244.6 | 23.945 | 0.19 | 0.78 | 0.20 | 0.24 | 0.26 | 11.83 | 0.30 | 3.21 | 3.02 |
| 953 | 255.1 | 24.322 | 0.09 | 0.68 | 0.15 | 0.16 | 0.17 | 13.65 | 0.64 | 4.55 | 2.33 |
| 993 | 277.9 | 24.299 | 0.07 | 0.57 | 0.13 | 0.05 | 0.14 | 17.92 | 1.40 | 6.17 | 6.26 |
| 1032 | 290.7 | 24.850 | 0.03 | 0.34 | 0.06 | 0.03 | 0.07 | 16.58 | 2.46 | 8.68 | 5.65 |
| 1072 | 294.8 | 24.335 | 0.03 | 0.33 | 0.04 | 0.11 | 0.07 | 17.70 | 1.74 | 8.07 | 7.41 |
| 1112 | 303.5 | 24.728 | 0.02 | 0.23 | 0.02 | 0.14 | 0.05 | 20.04 | 4.69 | 7.15 | 6.01 |
| 1151 | 315.1 | 25.465 | -0.01 | 0.13 | 0.05 | 0.05 | 0.02 | 19.06 | 4.05 | 11.42 | 5.48 |
| 1191 | 333.4 | 25.317 | 0.00 | 0.11 | 0.01 | 0.01 | 0.02 | 21.64 | 1.68 | 14.97 | 11.55 |
| 1231 | 354.6 | 26.329 | 0.04 | 0.08 | 0.01 | 0.00 | 0.03 | 38.70 | 6.60 | 13.83 | 15.74 |
| 1270 | 395.1 | 26.884 | 0.00 | 0.11 | 0.02 | -0.01 | 0.01 | 49.04 | 13.62 | 20.04 | 19.73 |

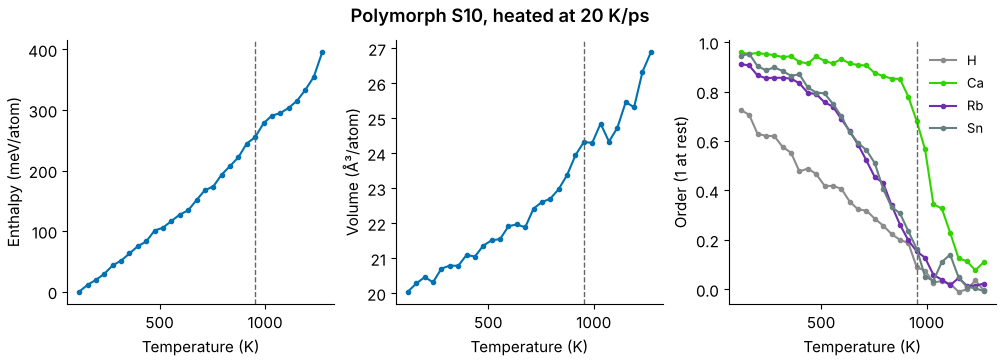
The enthalpy (from the first point), volume and each element's order as polymorph S10 is heated at 20 K/ps in the learned potential. The dashed line, at 953 K, is where the order's mean over the atoms falls under 0.25 for good.

Heated at 20 K/ps, the crystal lost its order at about 953 K, and all its atoms flowed from about 1032 K. A perfect crystal with no surface superheats at this rate, so it would melt below where it flowed.

Another run, with the order's mean over the atoms, and the least move among the elements:

| T (K) | Enthalpy (meV/atom) | V (Å³/atom) | Mean order | Move |
| --- | --- | --- | --- | --- |
| 120 | 0.0 | 20.087 | 0.82 | 0.00 |
| 159 | 9.0 | 20.190 | 0.75 | 0.01 |
| 199 | 20.6 | 20.334 | 0.73 | 0.02 |
| 239 | 29.4 | 20.495 | 0.72 | 0.02 |
| 278 | 39.6 | 20.705 | 0.69 | 0.03 |
| 318 | 53.8 | 20.889 | 0.70 | 0.05 |
| 358 | 62.6 | 20.701 | 0.68 | 0.07 |
| 397 | 73.5 | 20.994 | 0.64 | 0.10 |
| 437 | 86.9 | 21.356 | 0.58 | 0.13 |
| 477 | 96.0 | 21.393 | 0.58 | 0.10 |
| 516 | 107.0 | 21.700 | 0.58 | 0.13 |
| 556 | 118.2 | 21.352 | 0.59 | 0.03 |
| 596 | 131.0 | 21.895 | 0.53 | 0.06 |
| 636 | 149.8 | 22.407 | 0.48 | 0.06 |
| 675 | 163.6 | 22.359 | 0.48 | 0.10 |
| 715 | 170.3 | 22.554 | 0.42 | 0.16 |
| 755 | 176.6 | 22.459 | 0.46 | 0.11 |
| 794 | 193.2 | 23.229 | 0.42 | 0.12 |
| 834 | 214.3 | 23.875 | 0.34 | 0.23 |
| 874 | 224.1 | 23.886 | 0.25 | 0.50 |
| 913 | 232.6 | 23.913 | 0.14 | 1.17 |
| 953 | 255.2 | 24.149 | 0.10 | 1.24 |
| 993 | 262.8 | 24.476 | 0.08 | 0.96 |
| 1032 | 282.0 | 24.896 | 0.06 | 0.63 |
| 1072 | 290.1 | 25.344 | 0.03 | 0.99 |
| 1112 | 313.8 | 26.135 | 0.04 | 2.58 |
| 1151 | 334.4 | 25.726 | 0.01 | 3.93 |
| 1191 | 345.8 | 26.214 | 0.00 | 5.95 |
| 1231 | 358.7 | 28.122 | 0.01 | 7.15 |
| 1270 | 381.4 | 28.302 | 0.02 | 7.59 |

Another run, with the order's mean over the atoms, and the least move among the elements:

| T (K) | Enthalpy (meV/atom) | V (Å³/atom) | Mean order | Move |
| --- | --- | --- | --- | --- |
| 120 | 0.0 | 19.952 | 0.82 | 0.00 |
| 159 | 9.3 | 20.129 | 0.76 | 0.02 |
| 199 | 20.4 | 20.371 | 0.75 | 0.02 |
| 239 | 30.4 | 20.528 | 0.71 | 0.03 |
| 278 | 43.8 | 20.850 | 0.69 | 0.01 |
| 318 | 51.5 | 20.865 | 0.67 | 0.01 |
| 358 | 64.9 | 20.963 | 0.65 | 0.03 |
| 397 | 70.9 | 21.039 | 0.62 | 0.10 |
| 437 | 84.1 | 21.158 | 0.59 | 0.07 |
| 477 | 94.9 | 21.528 | 0.60 | 0.07 |
| 516 | 106.3 | 21.395 | 0.58 | 0.03 |
| 556 | 114.4 | 21.494 | 0.58 | 0.03 |
| 596 | 127.7 | 21.987 | 0.53 | 0.09 |
| 636 | 136.3 | 21.679 | 0.54 | 0.14 |
| 675 | 146.5 | 21.845 | 0.52 | 0.12 |
| 715 | 165.3 | 22.552 | 0.48 | 0.08 |
| 755 | 183.1 | 23.063 | 0.40 | 0.13 |
| 794 | 199.9 | 23.477 | 0.33 | 0.17 |
| 834 | 220.8 | 23.764 | 0.28 | 0.30 |
| 874 | 231.1 | 24.342 | 0.25 | 0.33 |
| 913 | 242.0 | 24.653 | 0.24 | 0.34 |
| 953 | 256.1 | 24.790 | 0.15 | 0.73 |
| 993 | 276.5 | 25.105 | 0.12 | 0.79 |
| 1032 | 293.0 | 24.646 | 0.08 | 1.64 |
| 1072 | 307.1 | 24.992 | 0.04 | 2.95 |
| 1112 | 321.9 | 25.920 | 0.05 | 5.04 |
| 1151 | 331.9 | 26.425 | 0.04 | 4.20 |
| 1191 | 348.9 | 26.652 | 0.02 | 7.48 |
| 1231 | 354.0 | 27.735 | 0.01 | 8.07 |
| 1270 | 382.0 | 28.126 | 0.01 | 8.26 |
| 1310 | 396.4 | 28.778 | -0.01 | 6.44 |
| 1350 | 399.8 | 28.462 | 0.03 | 6.73 |

Read in the same way, the runs give:

| Run | Order lost (K) | Flows (K) |
| --- | --- | --- |
| 1 | 953 | 1032 |
| 2 | 913 | 1112 |
| 3 | 874 | 1032 |

Over 3 independent heating runs the order was lost at 913 ± 23 K. That error is the runs' scatter, and leaves out the potential's own. It is the standard error of the mean, or half the step between rows if that is larger.

The crystal was to be compared with its melt at 790 K, but by itself it had lost most of its order at 725 K, so those runs are set aside. So there is no melting point, and the heating gives only an upper bound on where this structure survives.

### Runs at fixed temperatures

Independent runs began from the crystal at rest. Each settled for 5 ps and was measured for 10 ps at zero pressure, and then ran for 10 ps in its mean cell with a weak thermostat, so that the vibrations are undisturbed. The temperatures were chosen from the runs above. The enthalpy is measured from the crystal at rest, and errors are from five blocks, taken 1.5 times since blocks so short are correlated.

| T set (K) | T found (K) | Enthalpy (meV/atom) | V (Å³/atom) | a (Å) | b (Å) | c (Å) | α (°) | β (°) | γ (°) |
| --- | --- | --- | --- | --- | --- | --- | --- | --- | --- |
| 300 | 302 | 78.9 ± 0.9 | 20.854 ± 0.089 | 5.967 ± 0.022 | 9.293 ± 0.043 | 18.097 ± 0.044 | 99.18 ± 0.27 | 91.12 ± 0.41 | 108.17 ± 0.43 |
| 400 | 396 | 104.4 ± 2.4 | 21.365 ± 0.044 | 6.045 ± 0.021 | 9.384 ± 0.022 | 18.271 ± 0.058 | 101.34 ± 0.29 | 88.42 ± 0.33 | 108.75 ± 0.30 |
| 500 | 499 | 134.5 ± 2.1 | 21.585 ± 0.097 | 6.082 ± 0.021 | 9.426 ± 0.038 | 18.380 ± 0.044 | 101.53 ± 0.14 | 90.82 ± 0.31 | 109.19 ± 0.31 |
| 625 | 620 | 173.9 ± 2.2 | 22.570 ± 0.136 | 6.224 ± 0.010 | 9.435 ± 0.047 | 18.647 ± 0.132 | 99.43 ± 0.50 | 91.85 ± 0.26 | 109.19 ± 0.27 |
| 725 | 715 | 208.0 ± 2.2 | 23.279 ± 0.184 | 6.307 ± 0.021 | 9.583 ± 0.033 | 18.476 ± 0.126 | 99.52 ± 0.69 | 90.05 ± 0.37 | 107.64 ± 0.29 |

A run that is still changing shows a drift. These are successive tenths of each measured stretch, as the enthalpy in meV per atom and V in Å³ per atom.

| Tenth | 300 K | 400 K | 500 K | 625 K | 725 K |
| --- | --- | --- | --- | --- | --- |
| 1 | 78.8, 20.835 | 103.4, 21.229 | 139.2, 21.472 | 182.4, 22.258 | 199.9, 22.916 |
| 2 | 77.1, 20.879 | 105.0, 21.365 | 138.5, 21.576 | 174.9, 22.418 | 207.8, 23.193 |
| 3 | 77.4, 20.989 | 103.0, 21.509 | 135.3, 21.499 | 174.8, 22.714 | 206.5, 23.018 |
| 4 | 81.1, 20.868 | 106.9, 21.417 | 136.4, 21.476 | 176.7, 22.723 | 205.7, 23.047 |
| 5 | 77.9, 20.643 | 103.4, 21.449 | 130.9, 21.506 | 175.3, 22.808 | 206.8, 23.175 |
| 6 | 79.8, 20.644 | 97.6, 21.336 | 129.4, 21.472 | 170.3, 22.757 | 210.3, 23.377 |
| 7 | 80.5, 20.802 | 99.5, 21.356 | 133.7, 21.433 | 170.6, 22.861 | 210.8, 23.306 |
| 8 | 81.0, 20.882 | 105.4, 21.285 | 135.0, 21.750 | 170.9, 22.416 | 214.5, 23.336 |
| 9 | 78.0, 21.031 | 109.5, 21.284 | 131.3, 21.805 | 171.9, 22.514 | 210.3, 23.998 |
| 10 | 77.0, 20.964 | 110.6, 21.419 | 135.3, 21.856 | 171.0, 22.232 | 207.2, 23.427 |

Straight lines were put through the runs at 300 and 400 K. They take the two coldest runs, and further ones for as long as the framework stands, no element diffuses and the relaxed frame stays within 3 meV per atom of the coldest's (below). A line's slope is Σ (T − T̄) y / Σ (T − T̄)², where T is the temperature found and Σ (T − T̄)² = 4418 K². With y = ln V, the volume's expansion is 1.138/4418 = 258 ± 50 × 10⁻⁶/K. The same for a, b and c gives 138 ± 54, 104 ± 55 and 102 ± 42 × 10⁻⁶/K. With y the enthalpy in meV, the heat capacity is 1203/4418 = 0.2722 meV/K per atom, or 3.16 ± 0.31 k. The errors are from the blocks' errors, or from the points' scatter about the line where that is larger. These are means over that range with classical nuclei, and a classical harmonic crystal has exactly 3 k.

### Whether it survives

The last frame of each run was relaxed at 0 K, cell and all. A crystal that only vibrated returns to its starting energy, one that gathered defects ends above it, and an end below it is a lower structure or distortion that this box can hold. The framework counts as standing if the order's mean over the atoms is over 0.2 and some element's is over 0.3.

| T (K) | H order | Ca order | Rb order | Sn order | Mean order | Relaxed energy (meV/atom) | Relaxed V (Å³/atom) | Atoms off their sites |
| --- | --- | --- | --- | --- | --- | --- | --- | --- |
| 300 | 0.49 | 0.93 | 0.84 | 0.86 | 0.64 | -3.2 | 19.719 | 62 H, 2 Rb |
| 400 | 0.46 | 0.92 | 0.76 | 0.80 | 0.60 | -2.9 | 19.781 | 54 H, 1 Ca, 3 Rb |
| 500 | 0.39 | 0.92 | 0.71 | 0.74 | 0.55 | -3.1 | 19.935 | 66 H, 2 Ca, 5 Rb, 5 Sn |
| 625 | 0.29 | 0.91 | 0.44 | 0.42 | 0.40 | 2.8 | 20.303 | 86 H, 2 Ca, 19 Rb, 16 Sn |
| 725 | 0.10 | 0.81 | 0.13 | 0.15 | 0.19 | 12.1 | 20.674 | 135 H, 16 Ca, 45 Rb, 23 Sn |

The framework stood for 25 ps at 300, 400, 500 and 625 K. It lost most or all of its order at 725 K, whether by melting, by groups that turn or slide, or by a change of structure. That from 300 K ended 3.2 meV per atom below the starting structure, with 64 atoms more than 0.7 Å from any starting site of their element, and 400 and 500 K gave a lower state too. That from 725 K ended 12.1 meV per atom above the starting structure, with 219 atoms more than 0.7 Å from any starting site of their element, and 625 K gave a higher state too. H diffused through the standing framework at 300, 400, 500 and 625 K, with D = 2.1 × 10⁻⁵ cm²/s at 625 K. Rb changed place at 625 K without travelling far, whether by hops, by groups that turn or by a part that slid. Most Sn atoms were at some time over 1 Å from their first site at 625 K, though no D was resolved. Wide swings, groups that turn or tilt, and a few hops can each do that.

Lost order needn't be melting: an element whose atoms stay, or that keeps a reflection well above chance (2/√atoms), is still ordered, as when groups turn or layers or chains slide. Its size is the Bragg amplitude per atom, at most 1, over three frames from the last fifth of the run, and only reflections over chance or 0.5 at rest are searched.

| T (K) | element | atoms | beyond 2 Å | beyond 6 Å | its strongest reflection | at rest | at the end | chance can give |
| --- | --- | --- | --- | --- | --- | --- | --- | --- |
| 725 | H | 162 | 127 | 22 | 3 -4 1 | 0.17 | 0.17 | 0.16 |
| 725 | Ca | 30 | 2 | 0 | 0 0 1 | 0.95 | 0.95 | 0.37 |
| 725 | Rb | 54 | 28 | 0 | 0 0 3 | 0.48 | 0.46 | 0.27 |
| 725 | Sn | 24 | 15 | 0 | 0 0 3 | 0.44 | 0.65 | 0.41 |

### Thermal motion

The atoms' paths were followed over the last 20 ps of each run.

The mean squared displacement of H, in Å²:

| Time (ps) | 300 K | 400 K | 500 K | 625 K | 725 K |
| --- | --- | --- | --- | --- | --- |
| 0.05 | 0.291 | 0.376 | 0.466 | 0.610 | 0.755 |
| 0.10 | 0.427 | 0.566 | 0.709 | 0.990 | 1.262 |
| 0.15 | 0.513 | 0.688 | 0.880 | 1.270 | 1.634 |
| 0.20 | 0.595 | 0.802 | 1.026 | 1.485 | 1.929 |
| 0.30 | 0.700 | 0.980 | 1.292 | 1.860 | 2.450 |
| 0.50 | 0.864 | 1.273 | 1.718 | 2.490 | 3.326 |
| 0.79 | 1.011 | 1.559 | 2.149 | 3.214 | 4.374 |
| 1.24 | 1.175 | 1.906 | 2.675 | 4.106 | 5.743 |
| 1.98 | 1.425 | 2.528 | 3.390 | 5.362 | 7.882 |
| 3.03 | 1.676 | 3.361 | 4.419 | 6.995 | 10.766 |
| 4.02 | 1.935 | 4.055 | 5.188 | 8.296 | 13.287 |
| 5.01 | 2.161 | 4.682 | 6.044 | 9.633 | 16.029 |
| 6.00 | 2.363 | 5.365 | 7.334 | 10.865 | 18.538 |
| 6.99 | 2.719 | 5.929 | 7.825 | 11.780 | 21.339 |
| 8.04 | 2.828 | 6.397 | 8.706 | 13.202 | 23.922 |

The mean squared displacement of Ca, in Å²:

| Time (ps) | 300 K | 400 K | 500 K | 625 K | 725 K |
| --- | --- | --- | --- | --- | --- |
| 0.05 | 0.038 | 0.050 | 0.062 | 0.078 | 0.093 |
| 0.10 | 0.089 | 0.119 | 0.148 | 0.190 | 0.233 |
| 0.15 | 0.101 | 0.138 | 0.175 | 0.231 | 0.298 |
| 0.20 | 0.098 | 0.135 | 0.175 | 0.231 | 0.313 |
| 0.30 | 0.105 | 0.141 | 0.187 | 0.244 | 0.344 |
| 0.50 | 0.126 | 0.158 | 0.215 | 0.283 | 0.431 |
| 0.79 | 0.121 | 0.156 | 0.221 | 0.299 | 0.489 |
| 1.24 | 0.123 | 0.156 | 0.220 | 0.319 | 0.564 |
| 1.98 | 0.130 | 0.162 | 0.226 | 0.341 | 0.654 |
| 3.03 | 0.147 | 0.167 | 0.250 | 0.367 | 0.729 |
| 4.02 | 0.137 | 0.166 | 0.239 | 0.396 | 0.785 |
| 5.01 | 0.148 | 0.172 | 0.239 | 0.424 | 0.851 |
| 6.00 | 0.142 | 0.171 | 0.251 | 0.429 | 0.914 |
| 6.99 | 0.162 | 0.178 | 0.281 | 0.448 | 0.875 |
| 8.04 | 0.156 | 0.203 | 0.252 | 0.436 | 0.948 |

The mean squared displacement of Rb, in Å²:

| Time (ps) | 300 K | 400 K | 500 K | 625 K | 725 K |
| --- | --- | --- | --- | --- | --- |
| 0.05 | 0.022 | 0.031 | 0.036 | 0.045 | 0.056 |
| 0.10 | 0.077 | 0.109 | 0.128 | 0.156 | 0.193 |
| 0.15 | 0.149 | 0.212 | 0.251 | 0.307 | 0.379 |
| 0.20 | 0.221 | 0.316 | 0.374 | 0.463 | 0.578 |
| 0.30 | 0.311 | 0.453 | 0.550 | 0.703 | 0.911 |
| 0.50 | 0.316 | 0.472 | 0.608 | 0.856 | 1.239 |
| 0.79 | 0.307 | 0.457 | 0.618 | 0.949 | 1.520 |
| 1.24 | 0.296 | 0.440 | 0.601 | 1.024 | 1.812 |
| 1.98 | 0.281 | 0.458 | 0.606 | 1.149 | 2.291 |
| 3.03 | 0.328 | 0.470 | 0.621 | 1.308 | 2.912 |
| 4.02 | 0.319 | 0.491 | 0.647 | 1.473 | 3.331 |
| 5.01 | 0.324 | 0.498 | 0.687 | 1.590 | 3.760 |
| 6.00 | 0.333 | 0.497 | 0.663 | 1.633 | 4.204 |
| 6.99 | 0.333 | 0.492 | 0.660 | 1.717 | 4.720 |
| 8.04 | 0.343 | 0.532 | 0.688 | 1.862 | 5.225 |

The mean squared displacement of Sn, in Å²:

| Time (ps) | 300 K | 400 K | 500 K | 625 K | 725 K |
| --- | --- | --- | --- | --- | --- |
| 0.05 | 0.016 | 0.022 | 0.027 | 0.032 | 0.041 |
| 0.10 | 0.054 | 0.074 | 0.092 | 0.107 | 0.137 |
| 0.15 | 0.104 | 0.142 | 0.175 | 0.204 | 0.262 |
| 0.20 | 0.156 | 0.216 | 0.264 | 0.311 | 0.401 |
| 0.30 | 0.257 | 0.362 | 0.443 | 0.533 | 0.705 |
| 0.50 | 0.345 | 0.517 | 0.645 | 0.842 | 1.213 |
| 0.79 | 0.314 | 0.506 | 0.696 | 1.027 | 1.696 |
| 1.24 | 0.278 | 0.440 | 0.645 | 1.137 | 2.179 |
| 1.98 | 0.292 | 0.474 | 0.657 | 1.377 | 2.815 |
| 3.03 | 0.333 | 0.503 | 0.703 | 1.648 | 3.578 |
| 4.02 | 0.336 | 0.535 | 0.754 | 1.876 | 4.067 |
| 5.01 | 0.340 | 0.542 | 0.800 | 1.966 | 4.541 |
| 6.00 | 0.337 | 0.570 | 0.797 | 2.082 | 5.102 |
| 6.99 | 0.340 | 0.525 | 0.854 | 2.169 | 5.668 |
| 8.04 | 0.371 | 0.579 | 0.855 | 2.145 | 6.076 |

U is the variance of an atom's position along one direction, for the atoms that kept to one site, with their mean position over each picosecond within 1 Å of it, and B = 8π²U is the thermal factor that diffraction would measure. Their errors are from the scatter among copies of one site, and from how far the run was off its temperature, and are doubled, since the copies don't move independently. The counts and the furthest move compare an atom's mean position in the last picosecond with that in the first, so they leave out vibration and fast turning. D is a sixth of the slope of the mean squared displacement, between a tenth and four tenths of the run. It is resolved if it's over three times its error, from resampling the atoms, and ten atoms went beyond 2 Å, or if it's over twice its error and five went beyond 6 Å. The element then diffuses if two went beyond 6 Å, and otherwise D is an upper limit. Short of that, it changes place if any atom went beyond 2 Å, and strays if over a quarter of its atoms didn't keep to one site. Otherwise it vibrates, off its site if half its atoms ended over 0.5 Å from any. The box counts as shifted if a fifth of every element went beyond 2 Å, or lay off its sites once relaxed (half, if that changed the energy by over 1.5 meV per atom). U and B are then upper limits, and only an element that went half as far again as any other gets a D. A run that lost its order gets no D, which would not be this crystal's.

| T (K) | Element | Atoms | Kept one site | Median from a site (Å) | U (Å²) | B (Å²) | Over 2 Å | Over 6 Å | Furthest (Å) | D (cm²/s) | Verdict |
| --- | --- | --- | --- | --- | --- | --- | --- | --- | --- | --- | --- |
| 300 | H | 162 | 74 | 0.50 | 0.0548 ± 0.0031 | 4.32 ± 0.25 | 34 | 4 | 9.6 | 3.99e-6 ± 1.07e-6 | diffuses |
| 300 | Ca | 30 | 30 | 0.32 | 0.0248 ± 0.0017 | 1.95 ± 0.13 | 0 | 0 | 0.5 | not resolved | vibrates |
| 300 | Rb | 54 | 50 | 0.25 | 0.0500 ± 0.0031 | 3.95 ± 0.24 | 0 | 0 | 0.8 | not resolved | vibrates |
| 300 | Sn | 24 | 24 | 0.31 | 0.0540 ± 0.0065 | 4.27 ± 0.51 | 0 | 0 | 0.9 | not resolved | vibrates |
| 400 | H | 162 | 72 | 0.55 | 0.0708 ± 0.0042 | 5.59 ± 0.33 | 43 | 14 | 15.0 | 1.07e-5 ± 2.38e-6 | diffuses |
| 400 | Ca | 30 | 30 | 0.29 | 0.0286 ± 0.0024 | 2.25 ± 0.19 | 0 | 0 | 0.5 | not resolved | vibrates |
| 400 | Rb | 54 | 49 | 0.32 | 0.0744 ± 0.0037 | 5.88 ± 0.29 | 0 | 0 | 1.2 | not resolved | vibrates |
| 400 | Sn | 24 | 20 | 0.39 | 0.0793 ± 0.0065 | 6.26 ± 0.51 | 0 | 0 | 1.1 | not resolved | vibrates |
| 500 | H | 162 | 47 | 0.58 | 0.0861 ± 0.0043 | 6.80 ± 0.34 | 61 | 14 | 20.1 | 1.48e-5 ± 2.95e-6 | diffuses |
| 500 | Ca | 30 | 30 | 0.34 | 0.0411 ± 0.0028 | 3.24 ± 0.22 | 0 | 0 | 0.8 | not resolved | vibrates |
| 500 | Rb | 54 | 48 | 0.37 | 0.1000 ± 0.0040 | 7.89 ± 0.32 | 0 | 0 | 1.3 | not resolved | vibrates |
| 500 | Sn | 24 | 16 | 0.39 | 0.1044 ± 0.0059 | 8.24 ± 0.47 | 0 | 0 | 1.3 | not resolved | strays |
| 625 | H | 162 | 29 | 0.84 | 0.1224 ± 0.0069 | 9.67 ± 0.55 | 90 | 14 | 24.4 | 2.12e-5 ± 4.96e-6 | diffuses |
| 625 | Ca | 30 | 27 | 0.30 | 0.0620 ± 0.0067 | 4.90 ± 0.53 | 0 | 0 | 0.8 | not resolved | vibrates |
| 625 | Rb | 54 | 17 | 0.78 | 0.1262 ± 0.0114 | 9.96 ± 0.90 | 12 | 0 | 3.8 | at most 1.85e-6 ± 3.90e-7 | changes place |
| 625 | Sn | 24 | 0 | 1.14 | none | none | 5 | 0 | 2.9 | not resolved | changes place |
| 725 | H | 162 | 4 | 1.25 | at most 0.1669 | at most 13.18 | 127 | 22 | 24.8 | not given | order lost |
| 725 | Ca | 30 | 17 | 0.58 | at most 0.1096 | at most 8.65 | 2 | 0 | 2.2 | not given | order lost |
| 725 | Rb | 54 | 0 | 1.66 | none | none | 28 | 0 | 5.0 | not given | order lost |
| 725 | Sn | 24 | 0 | 1.70 | none | none | 15 | 0 | 4.6 | not given | order lost |

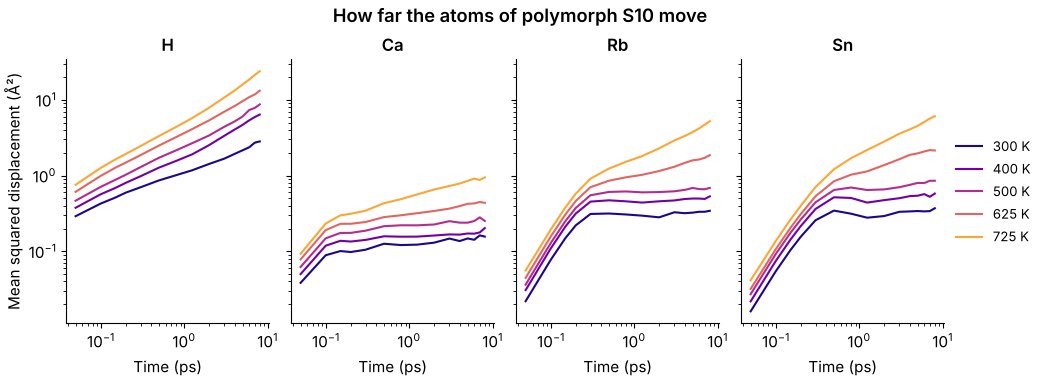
Each element's mean squared displacement against time in polymorph S10, with no defects put in. A level line is bounded motion, such as vibration or a group's turning, and one that keeps rising is hopping, diffusion or the sliding of layers or chains, or, in a run that lost its order, flow.

### Radial distributions

g(r) is the density of one element's atoms at a distance r from another's, over their mean density. It was gathered in the mean cell in steps of 0.05 Å, and is printed in steps of 0.1 Å from the first that isn't empty.

At 300 K:

| r (Å) | H–H | H–Ca | H–Rb | H–Sn | Ca–Ca | Ca–Rb | Ca–Sn | Rb–Rb | Rb–Sn | Sn–Sn |
| --- | --- | --- | --- | --- | --- | --- | --- | --- | --- | --- |
| 0.65 | 0.43 | 0 | 0 | 0 | 0 | 0 | 0 | 0 | 0 | 0 |
| 0.75 | 6.54 | 0 | 0 | 0 | 0 | 0 | 0 | 0 | 0 | 0 |
| 0.85 | 0.35 | 0 | 0 | 0 | 0 | 0 | 0 | 0 | 0 | 0 |
| 0.95 | 0 | 0 | 0 | 0 | 0 | 0 | 0 | 0 | 0 | 0 |
| 1.05 | 0 | 0 | 0 | 0 | 0 | 0 | 0 | 0 | 0 | 0 |
| 1.15 | 0 | 0 | 0 | 0 | 0 | 0 | 0 | 0 | 0 | 0 |
| 1.25 | 0 | 0 | 0 | 0 | 0 | 0 | 0 | 0 | 0 | 0 |
| 1.35 | 0 | 0 | 0 | 0 | 0 | 0 | 0 | 0 | 0 | 0 |
| 1.45 | 0 | 0 | 0 | 0 | 0 | 0 | 0 | 0 | 0 | 0 |
| 1.55 | 0 | 0 | 0 | 0 | 0 | 0 | 0 | 0 | 0 | 0 |
| 1.65 | 0 | 0 | 0 | 0.76 | 0 | 0 | 0 | 0 | 0 | 0 |
| 1.75 | 0 | 0 | 0 | 7.61 | 0 | 0 | 0 | 0 | 0 | 0 |
| 1.85 | 0 | 0 | 0 | 7.76 | 0 | 0 | 0 | 0 | 0 | 0 |
| 1.95 | 0.04 | 0.03 | 0 | 0.84 | 0 | 0 | 0 | 0 | 0 | 0 |
| 2.05 | 0.05 | 1.17 | 0 | 0.04 | 0 | 0 | 0 | 0 | 0 | 0 |
| 2.15 | 0.09 | 6.04 | 0 | 0 | 0 | 0 | 0 | 0 | 0 | 0 |
| 2.25 | 0.19 | 10.29 | 0 | 0 | 0 | 0 | 0 | 0 | 0 | 0 |
| 2.35 | 0.39 | 8.54 | 0.01 | 0 | 0 | 0 | 0 | 0 | 0 | 0 |
| 2.45 | 0.74 | 4.98 | 0.14 | 0 | 0 | 0 | 0 | 0 | 0 | 0 |
| 2.55 | 1.25 | 2.16 | 0.55 | 0.01 | 0 | 0 | 0 | 0 | 0 | 0 |
| 2.65 | 1.50 | 1.01 | 1.38 | 0.03 | 0 | 0 | 0 | 0 | 0 | 0 |
| 2.75 | 1.49 | 0.54 | 2.43 | 0.01 | 0 | 0 | 0 | 0 | 0 | 0.62 |
| 2.85 | 1.46 | 0.22 | 3.02 | 0.04 | 0 | 0 | 0 | 0 | 0 | 7.21 |
| 2.95 | 1.53 | 0.18 | 3.18 | 0.09 | 0 | 0 | 0 | 0 | 0 | 9.65 |
| 3.05 | 1.56 | 0.17 | 2.71 | 0.25 | 0 | 0 | 0 | 0 | 0 | 3.96 |
| 3.15 | 1.57 | 0.16 | 2.34 | 0.40 | 0.27 | 0 | 0 | 0 | 0 | 0.24 |
| 3.25 | 1.53 | 0.19 | 1.91 | 0.71 | 1.62 | 0.01 | 0 | 0.01 | 0.05 | 0.06 |
| 3.35 | 1.44 | 0.15 | 1.43 | 0.95 | 5.13 | 0.03 | 0 | 0.06 | 0.32 | 0 |
| 3.45 | 1.37 | 0.23 | 1.20 | 1.30 | 8.94 | 0.20 | 0 | 0.32 | 0.70 | 0.10 |
| 3.55 | 1.25 | 0.24 | 0.95 | 1.31 | 10.51 | 0.55 | 0 | 0.53 | 1.82 | 0.24 |
| 3.65 | 1.04 | 0.24 | 0.82 | 1.42 | 8.60 | 1.59 | 0 | 0.89 | 2.59 | 0.40 |
| 3.75 | 0.97 | 0.33 | 0.70 | 1.07 | 7.32 | 2.50 | 0 | 1.19 | 4.11 | 0.72 |
| 3.85 | 0.83 | 0.32 | 0.61 | 0.93 | 5.06 | 3.20 | 0 | 1.62 | 4.43 | 1.09 |
| 3.95 | 0.81 | 0.44 | 0.57 | 0.83 | 3.85 | 3.56 | 0 | 1.76 | 4.61 | 1.23 |
| 4.05 | 0.79 | 0.46 | 0.59 | 0.81 | 3.08 | 2.98 | 0 | 1.69 | 3.87 | 1.02 |
| 4.15 | 0.86 | 0.68 | 0.57 | 0.75 | 2.43 | 2.49 | 0 | 1.83 | 3.40 | 0.45 |
| 4.25 | 0.96 | 0.78 | 0.56 | 0.74 | 2.42 | 2.08 | 0 | 1.78 | 3.17 | 0.43 |
| 4.35 | 1.07 | 0.91 | 0.55 | 0.65 | 2.43 | 1.47 | 0 | 1.65 | 2.50 | 0.25 |
| 4.45 | 1.03 | 1.10 | 0.63 | 0.74 | 1.16 | 1.27 | 0 | 1.53 | 1.86 | 0.54 |
| 4.55 | 0.97 | 1.37 | 0.65 | 0.54 | 0.57 | 0.79 | 0 | 1.51 | 1.47 | 0.32 |
| 4.65 | 0.92 | 1.61 | 0.70 | 0.53 | 0.28 | 0.77 | 0 | 1.16 | 0.92 | 0.64 |
| 4.75 | 0.81 | 1.94 | 0.75 | 0.56 | 0.12 | 0.60 | 0 | 1.11 | 0.85 | 0.29 |
| 4.85 | 0.75 | 1.90 | 0.90 | 0.54 | 0.03 | 0.68 | 0 | 0.84 | 0.58 | 0.38 |
| 4.95 | 0.73 | 1.98 | 1.01 | 0.55 | 0.05 | 0.72 | 0 | 0.77 | 0.39 | 0.71 |
| 5.05 | 0.80 | 1.89 | 1.09 | 0.69 | 0.10 | 0.76 | 0 | 0.78 | 0.31 | 0.56 |
| 5.15 | 0.87 | 1.90 | 1.20 | 0.67 | 0.06 | 0.87 | 0 | 0.70 | 0.31 | 0.86 |
| 5.25 | 0.88 | 1.60 | 1.18 | 0.71 | 0.15 | 0.88 | 0 | 0.75 | 0.16 | 0.87 |
| 5.35 | 0.96 | 1.63 | 1.12 | 0.81 | 0.23 | 0.74 | 0 | 0.87 | 0.15 | 1.17 |
| 5.45 | 1.06 | 1.33 | 1.18 | 0.85 | 0.40 | 0.82 | 0 | 1.00 | 0.17 | 1.47 |
| 5.55 | 1.13 | 1.20 | 1.14 | 0.93 | 0.72 | 0.62 | 0 | 1.12 | 0.11 | 1.42 |
| 5.65 | 1.17 | 1.11 | 1.08 | 1.02 | 0.92 | 0.65 | 0.01 | 1.26 | 0.20 | 2.01 |
| 5.75 | 1.18 | 0.97 | 1.13 | 1.14 | 1.17 | 0.62 | 0.03 | 1.25 | 0.28 | 1.86 |
| 5.85 | 1.22 | 0.96 | 1.12 | 1.11 | 1.86 | 0.51 | 0.04 | 1.25 | 0.38 | 2.44 |
| 5.95 | 1.22 | 0.88 | 1.08 | 1.12 | 1.88 | 0.45 | 0.09 | 1.28 | 0.49 | 2.53 |

At 400 K:

| r (Å) | H–H | H–Ca | H–Rb | H–Sn | Ca–Ca | Ca–Rb | Ca–Sn | Rb–Rb | Rb–Sn | Sn–Sn |
| --- | --- | --- | --- | --- | --- | --- | --- | --- | --- | --- |
| 0.65 | 0.12 | 0 | 0 | 0 | 0 | 0 | 0 | 0 | 0 | 0 |
| 0.75 | 7.19 | 0 | 0 | 0 | 0 | 0 | 0 | 0 | 0 | 0 |
| 0.85 | 0.20 | 0 | 0 | 0 | 0 | 0 | 0 | 0 | 0 | 0 |
| 0.95 | 0 | 0 | 0 | 0 | 0 | 0 | 0 | 0 | 0 | 0 |
| 1.05 | 0 | 0 | 0 | 0 | 0 | 0 | 0 | 0 | 0 | 0 |
| 1.15 | 0 | 0 | 0 | 0 | 0 | 0 | 0 | 0 | 0 | 0 |
| 1.25 | 0 | 0 | 0 | 0 | 0 | 0 | 0 | 0 | 0 | 0 |
| 1.35 | 0 | 0 | 0 | 0 | 0 | 0 | 0 | 0 | 0 | 0 |
| 1.45 | 0 | 0 | 0 | 0 | 0 | 0 | 0 | 0 | 0 | 0 |
| 1.55 | 0 | 0 | 0 | 0 | 0 | 0 | 0 | 0 | 0 | 0 |
| 1.65 | 0 | 0 | 0 | 0.62 | 0 | 0 | 0 | 0 | 0 | 0 |
| 1.75 | 0 | 0 | 0 | 7.89 | 0 | 0 | 0 | 0 | 0 | 0 |
| 1.85 | 0.01 | 0 | 0 | 7.66 | 0 | 0 | 0 | 0 | 0 | 0 |
| 1.95 | 0.02 | 0.11 | 0 | 1.16 | 0 | 0 | 0 | 0 | 0 | 0 |
| 2.05 | 0.06 | 1.49 | 0 | 0.05 | 0 | 0 | 0 | 0 | 0 | 0 |
| 2.15 | 0.15 | 5.95 | 0 | 0 | 0 | 0 | 0 | 0 | 0 | 0 |
| 2.25 | 0.17 | 9.48 | 0.01 | 0 | 0 | 0 | 0 | 0 | 0 | 0 |
| 2.35 | 0.45 | 8.41 | 0.03 | 0 | 0 | 0 | 0 | 0 | 0 | 0 |
| 2.45 | 0.82 | 5.11 | 0.22 | 0 | 0 | 0 | 0 | 0 | 0 | 0 |
| 2.55 | 1.17 | 2.63 | 0.80 | 0.01 | 0 | 0 | 0 | 0 | 0 | 0 |
| 2.65 | 1.43 | 1.22 | 1.58 | 0.04 | 0 | 0 | 0 | 0 | 0 | 0.09 |
| 2.75 | 1.49 | 0.70 | 2.39 | 0.02 | 0 | 0 | 0 | 0 | 0 | 1.92 |
| 2.85 | 1.44 | 0.39 | 2.85 | 0.07 | 0 | 0 | 0 | 0 | 0 | 6.53 |
| 2.95 | 1.56 | 0.29 | 2.81 | 0.12 | 0 | 0 | 0 | 0 | 0 | 8.67 |
| 3.05 | 1.53 | 0.17 | 2.53 | 0.29 | 0.04 | 0 | 0 | 0.01 | 0.01 | 3.91 |
| 3.15 | 1.48 | 0.21 | 2.16 | 0.55 | 0.19 | 0 | 0 | 0.01 | 0.01 | 0.93 |
| 3.25 | 1.52 | 0.13 | 1.88 | 0.80 | 2.03 | 0 | 0 | 0.02 | 0.08 | 0.12 |
| 3.35 | 1.40 | 0.18 | 1.49 | 0.87 | 4.43 | 0.08 | 0 | 0.19 | 0.40 | 0.06 |
| 3.45 | 1.21 | 0.23 | 1.20 | 1.22 | 8.53 | 0.25 | 0 | 0.24 | 1.02 | 0 |
| 3.55 | 1.09 | 0.19 | 1.01 | 1.34 | 9.30 | 0.67 | 0 | 0.50 | 1.64 | 0.10 |
| 3.65 | 1.07 | 0.30 | 0.89 | 1.21 | 9.02 | 1.29 | 0 | 0.80 | 2.98 | 0.37 |
| 3.75 | 0.94 | 0.34 | 0.77 | 1.07 | 7.66 | 2.44 | 0 | 1.29 | 3.59 | 0.96 |
| 3.85 | 0.88 | 0.37 | 0.74 | 0.94 | 5.55 | 2.93 | 0 | 1.40 | 3.90 | 0.95 |
| 3.95 | 0.84 | 0.45 | 0.60 | 0.84 | 4.00 | 3.20 | 0 | 1.59 | 3.99 | 0.75 |
| 4.05 | 0.83 | 0.57 | 0.63 | 0.84 | 3.12 | 3.23 | 0 | 1.89 | 3.70 | 0.82 |
| 4.15 | 0.90 | 0.71 | 0.59 | 0.69 | 2.87 | 2.44 | 0 | 1.60 | 3.48 | 0.89 |
| 4.25 | 0.94 | 0.81 | 0.57 | 0.73 | 2.32 | 2.20 | 0 | 1.57 | 2.85 | 0.41 |
| 4.35 | 1.01 | 0.94 | 0.60 | 0.60 | 2.24 | 1.56 | 0 | 1.68 | 2.42 | 0.52 |
| 4.45 | 1.11 | 1.11 | 0.62 | 0.65 | 1.39 | 1.20 | 0 | 1.61 | 2.07 | 0.40 |
| 4.55 | 1.01 | 1.27 | 0.61 | 0.64 | 1.10 | 0.95 | 0 | 1.47 | 1.53 | 0.33 |
| 4.65 | 1.01 | 1.55 | 0.69 | 0.66 | 0.55 | 0.80 | 0 | 1.29 | 1.12 | 0.34 |
| 4.75 | 0.85 | 1.65 | 0.80 | 0.63 | 0.21 | 0.74 | 0 | 1.16 | 0.98 | 0.65 |
| 4.85 | 0.86 | 1.90 | 0.93 | 0.61 | 0.07 | 0.64 | 0 | 1.05 | 0.81 | 0.65 |
| 4.95 | 0.83 | 1.94 | 0.96 | 0.70 | 0.06 | 0.67 | 0 | 0.87 | 0.48 | 0.40 |
| 5.05 | 0.81 | 1.99 | 1.11 | 0.63 | 0.17 | 0.73 | 0 | 0.87 | 0.47 | 0.53 |
| 5.15 | 0.83 | 1.90 | 1.10 | 0.73 | 0.21 | 0.81 | 0 | 0.76 | 0.35 | 0.92 |
| 5.25 | 0.89 | 1.67 | 1.13 | 0.77 | 0.14 | 0.77 | 0 | 0.78 | 0.21 | 0.71 |
| 5.35 | 0.96 | 1.53 | 1.12 | 0.82 | 0.37 | 0.80 | 0.01 | 0.86 | 0.28 | 0.88 |
| 5.45 | 0.99 | 1.39 | 1.17 | 0.83 | 0.33 | 0.88 | 0 | 0.93 | 0.21 | 0.99 |
| 5.55 | 1.05 | 1.22 | 1.08 | 0.91 | 0.43 | 0.77 | 0.01 | 1.08 | 0.24 | 1.41 |
| 5.65 | 1.09 | 1.12 | 1.11 | 0.96 | 0.72 | 0.68 | 0.02 | 1.09 | 0.29 | 1.69 |
| 5.75 | 1.22 | 0.97 | 1.11 | 1.01 | 1.03 | 0.64 | 0.03 | 1.19 | 0.37 | 2.02 |
| 5.85 | 1.17 | 1.01 | 1.09 | 1.07 | 1.42 | 0.71 | 0.09 | 1.16 | 0.39 | 1.97 |
| 5.95 | 1.16 | 0.95 | 1.10 | 1.08 | 1.91 | 0.63 | 0.10 | 1.15 | 0.58 | 2.37 |

At 500 K:

| r (Å) | H–H | H–Ca | H–Rb | H–Sn | Ca–Ca | Ca–Rb | Ca–Sn | Rb–Rb | Rb–Sn | Sn–Sn |
| --- | --- | --- | --- | --- | --- | --- | --- | --- | --- | --- |
| 0.65 | 0.68 | 0 | 0 | 0 | 0 | 0 | 0 | 0 | 0 | 0 |
| 0.75 | 5.91 | 0 | 0 | 0 | 0 | 0 | 0 | 0 | 0 | 0 |
| 0.85 | 0.91 | 0 | 0 | 0 | 0 | 0 | 0 | 0 | 0 | 0 |
| 0.95 | 0 | 0 | 0 | 0 | 0 | 0 | 0 | 0 | 0 | 0 |
| 1.05 | 0 | 0 | 0 | 0 | 0 | 0 | 0 | 0 | 0 | 0 |
| 1.15 | 0 | 0 | 0 | 0 | 0 | 0 | 0 | 0 | 0 | 0 |
| 1.25 | 0 | 0 | 0 | 0 | 0 | 0 | 0 | 0 | 0 | 0 |
| 1.35 | 0 | 0 | 0 | 0 | 0 | 0 | 0 | 0 | 0 | 0 |
| 1.45 | 0 | 0 | 0 | 0 | 0 | 0 | 0 | 0 | 0 | 0 |
| 1.55 | 0.01 | 0 | 0 | 0 | 0 | 0 | 0 | 0 | 0 | 0 |
| 1.65 | 0.01 | 0 | 0 | 1.08 | 0 | 0 | 0 | 0 | 0 | 0 |
| 1.75 | 0.01 | 0 | 0 | 7.74 | 0 | 0 | 0 | 0 | 0 | 0 |
| 1.85 | 0.02 | 0.01 | 0 | 6.91 | 0 | 0 | 0 | 0 | 0 | 0 |
| 1.95 | 0.05 | 0.14 | 0 | 1.70 | 0 | 0 | 0 | 0 | 0 | 0 |
| 2.05 | 0.11 | 2.12 | 0 | 0.10 | 0 | 0 | 0 | 0 | 0 | 0 |
| 2.15 | 0.12 | 5.39 | 0 | 0.02 | 0 | 0 | 0 | 0 | 0 | 0 |
| 2.25 | 0.24 | 9.22 | 0 | 0 | 0 | 0 | 0 | 0 | 0 | 0 |
| 2.35 | 0.46 | 7.80 | 0.08 | 0 | 0 | 0 | 0 | 0 | 0 | 0 |
| 2.45 | 0.82 | 5.40 | 0.41 | 0.01 | 0 | 0 | 0 | 0 | 0 | 0 |
| 2.55 | 1.22 | 2.95 | 0.94 | 0.01 | 0 | 0 | 0 | 0 | 0 | 0 |
| 2.65 | 1.52 | 1.56 | 1.80 | 0.02 | 0 | 0 | 0 | 0 | 0 | 0.44 |
| 2.75 | 1.50 | 0.79 | 2.33 | 0.05 | 0 | 0 | 0 | 0 | 0 | 1.71 |
| 2.85 | 1.63 | 0.46 | 2.73 | 0.05 | 0 | 0 | 0 | 0 | 0 | 6.30 |
| 2.95 | 1.40 | 0.26 | 2.67 | 0.21 | 0 | 0 | 0 | 0 | 0 | 7.35 |
| 3.05 | 1.58 | 0.26 | 2.43 | 0.27 | 0 | 0 | 0 | 0 | 0 | 4.55 |
| 3.15 | 1.51 | 0.21 | 2.00 | 0.52 | 0.44 | 0 | 0 | 0 | 0 | 1.13 |
| 3.25 | 1.35 | 0.24 | 1.69 | 0.66 | 1.68 | 0.01 | 0 | 0.05 | 0.22 | 0.54 |
| 3.35 | 1.38 | 0.17 | 1.49 | 0.89 | 3.84 | 0.06 | 0 | 0.20 | 0.38 | 0.11 |
| 3.45 | 1.25 | 0.21 | 1.31 | 1.15 | 7.78 | 0.33 | 0 | 0.46 | 1.22 | 0.26 |
| 3.55 | 1.06 | 0.31 | 1.04 | 1.29 | 9.31 | 0.87 | 0 | 0.51 | 1.95 | 0.29 |
| 3.65 | 1.05 | 0.30 | 0.91 | 1.29 | 9.54 | 1.27 | 0 | 0.87 | 2.85 | 0.32 |
| 3.75 | 0.94 | 0.30 | 0.78 | 1.08 | 8.09 | 2.37 | 0 | 1.28 | 3.14 | 0.31 |
| 3.85 | 0.86 | 0.38 | 0.69 | 0.91 | 6.48 | 2.88 | 0 | 1.34 | 3.74 | 0.79 |
| 3.95 | 0.86 | 0.48 | 0.63 | 0.81 | 4.02 | 2.89 | 0 | 1.67 | 4.10 | 0.56 |
| 4.05 | 0.91 | 0.57 | 0.58 | 0.71 | 3.63 | 3.03 | 0 | 1.59 | 3.68 | 0.53 |
| 4.15 | 0.90 | 0.71 | 0.59 | 0.67 | 2.78 | 2.69 | 0 | 1.70 | 3.08 | 0.58 |
| 4.25 | 1.00 | 0.77 | 0.59 | 0.71 | 2.13 | 2.10 | 0 | 1.65 | 2.59 | 0.82 |
| 4.35 | 1.08 | 0.97 | 0.60 | 0.65 | 1.87 | 1.81 | 0 | 1.69 | 2.44 | 0.88 |
| 4.45 | 1.06 | 1.08 | 0.63 | 0.66 | 1.42 | 1.24 | 0 | 1.35 | 1.84 | 0.50 |
| 4.55 | 1.04 | 1.20 | 0.65 | 0.61 | 0.84 | 0.99 | 0 | 1.30 | 1.48 | 0.62 |
| 4.65 | 0.97 | 1.56 | 0.74 | 0.65 | 0.59 | 0.85 | 0 | 1.09 | 1.40 | 0.29 |
| 4.75 | 0.93 | 1.65 | 0.80 | 0.57 | 0.26 | 0.73 | 0 | 1.12 | 1.04 | 0.44 |
| 4.85 | 0.90 | 1.84 | 0.92 | 0.60 | 0.17 | 0.73 | 0 | 1.05 | 0.67 | 0.37 |
| 4.95 | 0.84 | 2.04 | 0.96 | 0.70 | 0.15 | 0.69 | 0 | 1.08 | 0.71 | 0.53 |
| 5.05 | 0.85 | 1.90 | 1.08 | 0.65 | 0.08 | 0.85 | 0 | 0.84 | 0.49 | 0.68 |
| 5.15 | 0.85 | 1.79 | 1.15 | 0.72 | 0.13 | 0.85 | 0 | 0.77 | 0.45 | 0.68 |
| 5.25 | 0.90 | 1.69 | 1.15 | 0.74 | 0.06 | 0.83 | 0 | 0.96 | 0.37 | 1.06 |
| 5.35 | 0.93 | 1.56 | 1.22 | 0.85 | 0.21 | 0.81 | 0.01 | 0.91 | 0.35 | 1.04 |
| 5.45 | 1.03 | 1.42 | 1.14 | 0.87 | 0.36 | 0.83 | 0 | 0.93 | 0.38 | 1.61 |
| 5.55 | 1.05 | 1.36 | 1.17 | 0.93 | 0.48 | 0.75 | 0 | 1.10 | 0.38 | 1.29 |
| 5.65 | 1.10 | 1.12 | 1.10 | 0.94 | 0.71 | 0.72 | 0.05 | 1.23 | 0.36 | 1.59 |
| 5.75 | 1.09 | 1.13 | 1.11 | 1.04 | 0.91 | 0.65 | 0.05 | 1.09 | 0.40 | 1.80 |
| 5.85 | 1.16 | 1.04 | 1.11 | 1.03 | 1.43 | 0.59 | 0.06 | 1.09 | 0.51 | 1.79 |
| 5.95 | 1.13 | 1.02 | 1.08 | 1.05 | 1.94 | 0.62 | 0.11 | 1.04 | 0.62 | 2.28 |

At 625 K:

| r (Å) | H–H | H–Ca | H–Rb | H–Sn | Ca–Ca | Ca–Rb | Ca–Sn | Rb–Rb | Rb–Sn | Sn–Sn |
| --- | --- | --- | --- | --- | --- | --- | --- | --- | --- | --- |
| 0.65 | 0.64 | 0 | 0 | 0 | 0 | 0 | 0 | 0 | 0 | 0 |
| 0.75 | 6.32 | 0 | 0 | 0 | 0 | 0 | 0 | 0 | 0 | 0 |
| 0.85 | 0.73 | 0 | 0 | 0 | 0 | 0 | 0 | 0 | 0 | 0 |
| 0.95 | 0.13 | 0 | 0 | 0 | 0 | 0 | 0 | 0 | 0 | 0 |
| 1.05 | 0 | 0 | 0 | 0 | 0 | 0 | 0 | 0 | 0 | 0 |
| 1.15 | 0 | 0 | 0 | 0 | 0 | 0 | 0 | 0 | 0 | 0 |
| 1.25 | 0 | 0 | 0 | 0 | 0 | 0 | 0 | 0 | 0 | 0 |
| 1.35 | 0 | 0 | 0 | 0 | 0 | 0 | 0 | 0 | 0 | 0 |
| 1.45 | 0 | 0 | 0 | 0 | 0 | 0 | 0 | 0 | 0 | 0 |
| 1.55 | 0 | 0 | 0 | 0.04 | 0 | 0 | 0 | 0 | 0 | 0 |
| 1.65 | 0.01 | 0 | 0 | 1.68 | 0 | 0 | 0 | 0 | 0 | 0 |
| 1.75 | 0 | 0 | 0 | 7.59 | 0 | 0 | 0 | 0 | 0 | 0 |
| 1.85 | 0.05 | 0.02 | 0 | 6.82 | 0 | 0 | 0 | 0 | 0 | 0 |
| 1.95 | 0.05 | 0.48 | 0 | 1.96 | 0 | 0 | 0 | 0 | 0 | 0 |
| 2.05 | 0.07 | 2.23 | 0 | 0.23 | 0 | 0 | 0 | 0 | 0 | 0 |
| 2.15 | 0.16 | 6.05 | 0 | 0.03 | 0 | 0 | 0 | 0 | 0 | 0 |
| 2.25 | 0.34 | 8.20 | 0.03 | 0 | 0 | 0 | 0 | 0 | 0 | 0 |
| 2.35 | 0.51 | 7.40 | 0.20 | 0 | 0 | 0 | 0 | 0 | 0 | 0 |
| 2.45 | 0.80 | 5.39 | 0.55 | 0.01 | 0 | 0 | 0 | 0 | 0 | 0 |
| 2.55 | 1.17 | 3.48 | 1.11 | 0.02 | 0 | 0 | 0 | 0 | 0 | 0 |
| 2.65 | 1.31 | 1.89 | 1.70 | 0.02 | 0 | 0 | 0 | 0 | 0 | 0.18 |
| 2.75 | 1.46 | 1.01 | 2.28 | 0.04 | 0 | 0 | 0 | 0 | 0 | 2.81 |
| 2.85 | 1.58 | 0.60 | 2.58 | 0.09 | 0 | 0 | 0 | 0 | 0 | 5.43 |
| 2.95 | 1.48 | 0.41 | 2.42 | 0.17 | 0 | 0 | 0 | 0 | 0 | 7.60 |
| 3.05 | 1.45 | 0.26 | 2.14 | 0.27 | 0.09 | 0 | 0 | 0 | 0 | 4.69 |
| 3.15 | 1.44 | 0.22 | 1.84 | 0.52 | 0.29 | 0.02 | 0 | 0.04 | 0.10 | 1.96 |
| 3.25 | 1.33 | 0.22 | 1.59 | 0.83 | 1.72 | 0.09 | 0 | 0.02 | 0.18 | 0.62 |
| 3.35 | 1.32 | 0.22 | 1.41 | 0.79 | 3.91 | 0.15 | 0 | 0.17 | 0.78 | 0.06 |
| 3.45 | 1.16 | 0.16 | 1.24 | 0.99 | 7.55 | 0.43 | 0 | 0.26 | 1.33 | 0 |
| 3.55 | 1.12 | 0.25 | 1.05 | 1.06 | 8.44 | 0.95 | 0 | 0.45 | 2.42 | 0 |
| 3.65 | 1.05 | 0.30 | 1.00 | 1.06 | 9.25 | 1.60 | 0 | 0.73 | 3.04 | 0.24 |
| 3.75 | 0.98 | 0.32 | 0.75 | 1.15 | 8.58 | 2.16 | 0 | 1.05 | 3.43 | 0 |
| 3.85 | 0.89 | 0.52 | 0.73 | 0.97 | 6.30 | 2.80 | 0 | 1.11 | 3.46 | 0.22 |
| 3.95 | 0.85 | 0.53 | 0.70 | 0.81 | 5.53 | 2.69 | 0 | 1.28 | 3.54 | 0.25 |
| 4.05 | 0.91 | 0.57 | 0.70 | 0.76 | 3.92 | 2.67 | 0 | 1.50 | 3.21 | 0.31 |
| 4.15 | 0.96 | 0.71 | 0.66 | 0.75 | 2.75 | 2.37 | 0 | 1.42 | 2.74 | 0.38 |
| 4.25 | 1.04 | 0.84 | 0.61 | 0.74 | 2.46 | 2.16 | 0 | 1.58 | 2.56 | 0.50 |
| 4.35 | 1.10 | 0.98 | 0.62 | 0.73 | 2.22 | 1.77 | 0 | 1.61 | 1.92 | 0.58 |
| 4.45 | 1.08 | 1.08 | 0.65 | 0.64 | 1.55 | 1.44 | 0 | 1.67 | 1.70 | 0.56 |
| 4.55 | 1.05 | 1.27 | 0.73 | 0.75 | 1.04 | 1.25 | 0 | 1.54 | 1.24 | 0.84 |
| 4.65 | 0.99 | 1.40 | 0.78 | 0.70 | 0.71 | 1.03 | 0 | 1.39 | 1.01 | 0.51 |
| 4.75 | 1.00 | 1.61 | 0.85 | 0.72 | 0.53 | 0.80 | 0 | 1.40 | 1.00 | 0.80 |
| 4.85 | 0.91 | 1.67 | 0.92 | 0.87 | 0.19 | 0.79 | 0 | 1.33 | 0.87 | 0.71 |
| 4.95 | 0.89 | 1.72 | 0.98 | 0.83 | 0.15 | 0.80 | 0.01 | 1.14 | 0.65 | 0.71 |
| 5.05 | 0.87 | 1.82 | 1.06 | 0.83 | 0.15 | 0.90 | 0.01 | 1.13 | 0.52 | 1.04 |
| 5.15 | 0.88 | 1.80 | 1.13 | 0.85 | 0.16 | 0.75 | 0.02 | 1.02 | 0.64 | 1.05 |
| 5.25 | 0.89 | 1.59 | 1.09 | 0.85 | 0.19 | 0.77 | 0.01 | 0.98 | 0.60 | 1.63 |
| 5.35 | 0.95 | 1.51 | 1.12 | 0.83 | 0.22 | 0.81 | 0.03 | 0.93 | 0.54 | 1.26 |
| 5.45 | 0.98 | 1.44 | 1.18 | 0.90 | 0.15 | 0.94 | 0.05 | 0.96 | 0.51 | 1.29 |
| 5.55 | 1.03 | 1.31 | 1.12 | 0.93 | 0.34 | 0.72 | 0.05 | 1.01 | 0.57 | 1.53 |
| 5.65 | 1.05 | 1.25 | 1.16 | 0.94 | 0.51 | 0.71 | 0.07 | 0.98 | 0.67 | 1.42 |
| 5.75 | 1.07 | 1.11 | 1.13 | 0.92 | 0.69 | 0.74 | 0.10 | 0.90 | 0.70 | 1.61 |
| 5.85 | 1.08 | 1.04 | 1.08 | 0.91 | 1.16 | 0.63 | 0.13 | 0.91 | 0.70 | 2.10 |
| 5.95 | 1.08 | 0.94 | 1.12 | 1.02 | 1.38 | 0.68 | 0.28 | 0.79 | 0.85 | 1.48 |

At 725 K:

| r (Å) | H–H | H–Ca | H–Rb | H–Sn | Ca–Ca | Ca–Rb | Ca–Sn | Rb–Rb | Rb–Sn | Sn–Sn |
| --- | --- | --- | --- | --- | --- | --- | --- | --- | --- | --- |
| 0.65 | 1.86 | 0 | 0 | 0 | 0 | 0 | 0 | 0 | 0 | 0 |
| 0.75 | 5.12 | 0 | 0 | 0 | 0 | 0 | 0 | 0 | 0 | 0 |
| 0.85 | 1.18 | 0 | 0 | 0 | 0 | 0 | 0 | 0 | 0 | 0 |
| 0.95 | 0.07 | 0 | 0 | 0 | 0 | 0 | 0 | 0 | 0 | 0 |
| 1.05 | 0 | 0 | 0 | 0 | 0 | 0 | 0 | 0 | 0 | 0 |
| 1.15 | 0 | 0 | 0 | 0 | 0 | 0 | 0 | 0 | 0 | 0 |
| 1.25 | 0 | 0 | 0 | 0 | 0 | 0 | 0 | 0 | 0 | 0 |
| 1.35 | 0 | 0 | 0 | 0 | 0 | 0 | 0 | 0 | 0 | 0 |
| 1.45 | 0 | 0 | 0 | 0 | 0 | 0 | 0 | 0 | 0 | 0 |
| 1.55 | 0.01 | 0 | 0 | 0.08 | 0 | 0 | 0 | 0 | 0 | 0 |
| 1.65 | 0.01 | 0 | 0 | 2.04 | 0 | 0 | 0 | 0 | 0 | 0 |
| 1.75 | 0 | 0 | 0 | 6.92 | 0 | 0 | 0 | 0 | 0 | 0 |
| 1.85 | 0.05 | 0.02 | 0 | 6.68 | 0 | 0 | 0 | 0 | 0 | 0 |
| 1.95 | 0.04 | 0.63 | 0 | 2.47 | 0 | 0 | 0 | 0 | 0 | 0 |
| 2.05 | 0.09 | 2.69 | 0 | 0.49 | 0 | 0 | 0 | 0 | 0 | 0 |
| 2.15 | 0.16 | 6.03 | 0 | 0.11 | 0 | 0 | 0 | 0 | 0 | 0 |
| 2.25 | 0.32 | 7.80 | 0.07 | 0 | 0 | 0 | 0 | 0 | 0 | 0 |
| 2.35 | 0.54 | 7.01 | 0.28 | 0 | 0 | 0 | 0 | 0 | 0 | 0 |
| 2.45 | 0.81 | 5.18 | 0.76 | 0.02 | 0 | 0 | 0 | 0 | 0 | 0 |
| 2.55 | 1.11 | 3.19 | 1.48 | 0.02 | 0 | 0 | 0 | 0 | 0 | 0 |
| 2.65 | 1.34 | 2.09 | 1.98 | 0.05 | 0 | 0 | 0 | 0 | 0 | 0.37 |
| 2.75 | 1.41 | 1.21 | 2.39 | 0.08 | 0 | 0 | 0 | 0 | 0 | 2.55 |
| 2.85 | 1.61 | 0.75 | 2.26 | 0.10 | 0 | 0 | 0 | 0 | 0 | 5.83 |
| 2.95 | 1.38 | 0.52 | 2.10 | 0.24 | 0 | 0 | 0 | 0 | 0 | 6.68 |
| 3.05 | 1.50 | 0.44 | 2.11 | 0.38 | 0.09 | 0.03 | 0 | 0.01 | 0.03 | 4.68 |
| 3.15 | 1.40 | 0.30 | 1.64 | 0.47 | 0.47 | 0.07 | 0 | 0.07 | 0.13 | 2.57 |
| 3.25 | 1.31 | 0.33 | 1.42 | 0.63 | 1.38 | 0.12 | 0 | 0.10 | 0.46 | 0.83 |
| 3.35 | 1.26 | 0.28 | 1.28 | 0.75 | 3.91 | 0.20 | 0 | 0.21 | 0.87 | 0.24 |
| 3.45 | 1.14 | 0.29 | 1.10 | 1.08 | 5.78 | 0.58 | 0 | 0.32 | 1.90 | 0.11 |
| 3.55 | 1.11 | 0.31 | 0.97 | 1.09 | 8.10 | 1.07 | 0 | 0.42 | 2.21 | 0 |
| 3.65 | 1.10 | 0.34 | 0.91 | 1.13 | 9.35 | 1.56 | 0 | 0.56 | 3.14 | 0 |
| 3.75 | 0.95 | 0.35 | 0.88 | 1.01 | 8.46 | 1.88 | 0 | 0.81 | 3.11 | 0.14 |
| 3.85 | 0.94 | 0.46 | 0.75 | 0.96 | 7.34 | 2.17 | 0 | 0.94 | 3.27 | 0.09 |
| 3.95 | 0.93 | 0.53 | 0.72 | 0.85 | 5.32 | 2.32 | 0 | 1.15 | 3.62 | 0.13 |
| 4.05 | 0.95 | 0.66 | 0.72 | 0.78 | 3.60 | 2.54 | 0 | 1.26 | 2.89 | 0.16 |
| 4.15 | 1.01 | 0.75 | 0.73 | 0.71 | 3.57 | 2.22 | 0.02 | 1.56 | 2.72 | 0.35 |
| 4.25 | 1.02 | 0.88 | 0.75 | 0.74 | 2.60 | 2.18 | 0 | 1.62 | 2.37 | 0.22 |
| 4.35 | 1.06 | 1.06 | 0.70 | 0.68 | 2.24 | 1.69 | 0 | 1.80 | 1.92 | 0.39 |
| 4.45 | 1.13 | 1.21 | 0.71 | 0.77 | 1.80 | 1.70 | 0 | 1.52 | 1.51 | 0.57 |
| 4.55 | 1.02 | 1.27 | 0.76 | 0.78 | 1.34 | 1.51 | 0 | 1.68 | 1.31 | 0.58 |
| 4.65 | 1.07 | 1.44 | 0.81 | 0.73 | 0.83 | 1.15 | 0.01 | 1.55 | 1.00 | 0.62 |
| 4.75 | 0.94 | 1.51 | 0.93 | 0.81 | 0.53 | 1.11 | 0.02 | 1.31 | 0.90 | 0.56 |
| 4.85 | 0.91 | 1.59 | 0.90 | 0.77 | 0.45 | 1.05 | 0.02 | 1.44 | 0.78 | 0.54 |
| 4.95 | 0.94 | 1.52 | 0.98 | 0.86 | 0.24 | 0.92 | 0 | 1.27 | 0.81 | 1.36 |
| 5.05 | 0.90 | 1.62 | 1.05 | 0.79 | 0.18 | 0.83 | 0.04 | 1.28 | 0.72 | 1.02 |
| 5.15 | 0.90 | 1.59 | 1.09 | 0.89 | 0.18 | 0.76 | 0.06 | 1.19 | 0.63 | 0.98 |
| 5.25 | 0.97 | 1.40 | 1.08 | 0.87 | 0.19 | 0.69 | 0.06 | 0.97 | 0.60 | 1.19 |
| 5.35 | 0.95 | 1.44 | 1.14 | 0.95 | 0.10 | 0.64 | 0.09 | 0.89 | 0.60 | 1.28 |
| 5.45 | 0.96 | 1.44 | 1.09 | 0.95 | 0.19 | 0.64 | 0.15 | 0.98 | 0.57 | 1.84 |
| 5.55 | 1.00 | 1.30 | 1.10 | 0.89 | 0.36 | 0.67 | 0.21 | 0.89 | 0.60 | 1.45 |
| 5.65 | 1.00 | 1.27 | 1.07 | 0.94 | 0.46 | 0.70 | 0.16 | 0.90 | 0.59 | 1.36 |
| 5.75 | 1.02 | 1.26 | 1.09 | 0.98 | 0.59 | 0.61 | 0.19 | 0.76 | 0.67 | 1.31 |
| 5.85 | 1.01 | 1.15 | 1.09 | 0.94 | 0.76 | 0.63 | 0.27 | 0.89 | 0.69 | 1.52 |
| 5.95 | 1.05 | 1.13 | 1.03 | 0.95 | 1.00 | 0.61 | 0.32 | 0.76 | 0.72 | 1.32 |

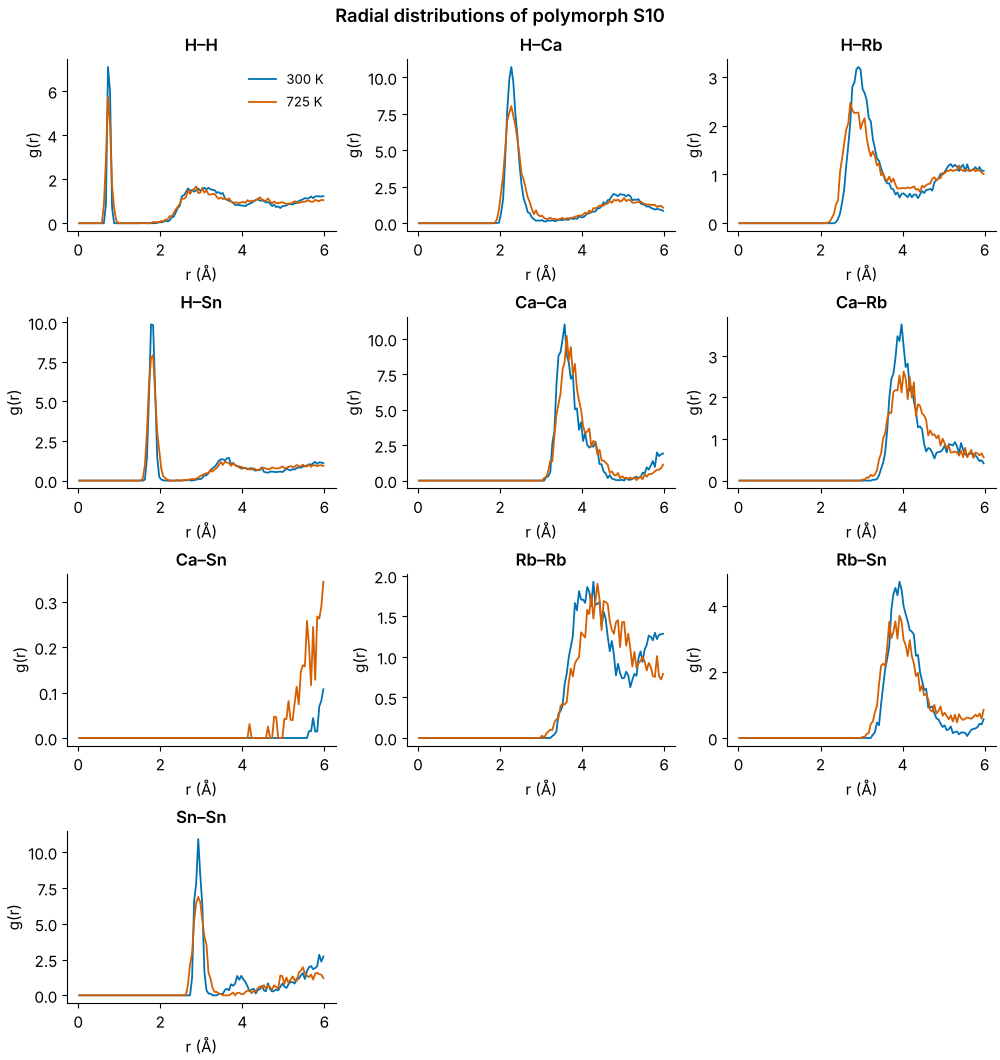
The radial distribution of each pair of elements in polymorph S10, at 300 and 725 K.

The number of neighbours is the integral of 4πr²ρ g(r) out to the minimum after the first peak, on the finer steps. A peak under 0.8 doesn't count, and a pair is left out unless g(r), smoothed, then falls to under 1 and under 0.6 of the peak within the range gathered.

| T (K) | Pair | Peak (Å) | Height | Minimum (Å) | Of the second round the first | Of the first round the second |
| --- | --- | --- | --- | --- | --- | --- |
| 300 | H–H | 0.73 | 7.1 | 1.00 | 0.15 | 0.15 |
| 400 | H–H | 0.73 | 8.3 | 1.00 | 0.15 | 0.15 |
| 500 | H–H | 0.73 | 6.6 | 1.05 | 0.15 | 0.15 |
| 625 | H–H | 0.73 | 6.9 | 1.15 | 0.15 | 0.15 |
| 725 | H–H | 0.73 | 5.7 | 1.10 | 0.15 | 0.15 |
| 300 | H–Ca | 2.27 | 10.7 | 3.15 | 1.29 | 6.97 |
| 400 | H–Ca | 2.33 | 9.8 | 3.30 | 1.31 | 7.09 |
| 500 | H–Ca | 2.23 | 9.5 | 3.40 | 1.34 | 7.24 |
| 625 | H–Ca | 2.27 | 8.7 | 3.45 | 1.34 | 7.22 |
| 725 | H–Ca | 2.27 | 8.0 | 3.40 | 1.32 | 7.12 |
| 300 | H–Rb | 2.93 | 3.2 | 4.35 | 3.25 | 9.74 |
| 400 | H–Rb | 2.88 | 3.0 | 4.25 | 3.07 | 9.20 |
| 500 | H–Rb | 2.83 | 2.7 | 4.25 | 3.01 | 9.03 |
| 625 | H–Rb | 2.88 | 2.7 | 4.35 | 2.97 | 8.92 |
| 725 | H–Rb | 2.73 | 2.5 | 4.40 | 2.95 | 8.85 |
| 300 | H–Sn | 1.78 | 9.9 | 2.25 | 0.30 | 2.00 |
| 400 | H–Sn | 1.78 | 10.3 | 2.25 | 0.30 | 2.00 |
| 500 | H–Sn | 1.78 | 9.0 | 2.35 | 0.30 | 2.00 |
| 625 | H–Sn | 1.78 | 8.8 | 2.35 | 0.30 | 2.00 |
| 725 | H–Sn | 1.83 | 7.9 | 2.35 | 0.30 | 2.00 |
| 300 | Ca–Ca | 3.58 | 11.0 | 4.95 | 6.00 | 6.00 |
| 400 | Ca–Ca | 3.58 | 9.9 | 4.95 | 6.00 | 6.00 |
| 500 | Ca–Ca | 3.68 | 10.4 | 5.25 | 6.04 | 6.04 |
| 625 | Ca–Ca | 3.62 | 9.7 | 5.05 | 6.02 | 6.02 |
| 725 | Ca–Ca | 3.62 | 10.2 | 5.35 | 6.03 | 6.03 |
| 400 | Ca–Rb | 4.03 | 3.4 | 5.80 | 7.14 | 3.97 |
| 300 | Rb–Rb | 4.28 | 1.9 | 5.20 | 4.85 | 4.85 |
| 400 | Rb–Rb | 4.08 | 2.1 | 5.25 | 4.94 | 4.94 |
| 500 | Rb–Rb | 4.23 | 1.8 | 5.15 | 4.57 | 4.57 |
| 300 | Rb–Sn | 3.93 | 4.7 | 5.60 | 3.51 | 7.89 |
| 400 | Rb–Sn | 3.93 | 4.3 | 5.55 | 3.46 | 7.78 |
| 500 | Rb–Sn | 3.93 | 4.2 | 5.45 | 3.40 | 7.65 |
| 625 | Rb–Sn | 3.83 | 3.6 | 5.45 | 3.19 | 7.18 |
| 725 | Rb–Sn | 3.93 | 3.7 | 5.55 | 3.18 | 7.15 |
| 300 | Sn–Sn | 2.93 | 10.9 | 3.35 | 1.00 | 1.00 |
| 400 | Sn–Sn | 2.93 | 9.0 | 3.45 | 1.00 | 1.00 |
| 500 | Sn–Sn | 2.93 | 8.4 | 3.40 | 0.99 | 0.99 |
| 625 | Sn–Sn | 2.93 | 8.0 | 3.55 | 1.00 | 1.00 |
| 725 | Sn–Sn | 2.93 | 6.9 | 3.65 | 1.00 | 1.00 |

### Vibrational spectra

Each element's spectrum is the power of the Fourier transform of its velocities, in overlapping windows of 4 ps, with the frequencies corrected for the time step. For comparison the 810 harmonic modes of the same box were found at 0 K by finite displacements, up to 128.0 THz, and none is imaginary beyond 0.3i THz. The difference between the two is from expansion and anharmonic motion.

The spectrum of H in 1/THz, smoothed by a Gaussian of σ = 1.50 THz, up to 146.2 THz and without the empty rows:

| THz | Harmonic | 300 K | 400 K | 500 K | 625 K | 725 K |
| --- | --- | --- | --- | --- | --- | --- |
| 1.25 | 0.004 | 0.006 | 0.007 | 0.007 | 0.008 | 0.009 |
| 3.75 | 0.009 | 0.013 | 0.013 | 0.014 | 0.014 | 0.016 |
| 6.25 | 0.018 | 0.018 | 0.017 | 0.017 | 0.016 | 0.018 |
| 8.75 | 0.018 | 0.021 | 0.020 | 0.020 | 0.019 | 0.021 |
| 11.25 | 0.024 | 0.028 | 0.029 | 0.028 | 0.026 | 0.028 |
| 13.75 | 0.038 | 0.033 | 0.036 | 0.034 | 0.034 | 0.034 |
| 16.25 | 0.039 | 0.035 | 0.038 | 0.037 | 0.037 | 0.034 |
| 18.75 | 0.034 | 0.031 | 0.035 | 0.034 | 0.034 | 0.031 |
| 21.25 | 0.028 | 0.032 | 0.034 | 0.034 | 0.036 | 0.033 |
| 23.75 | 0.039 | 0.036 | 0.036 | 0.036 | 0.036 | 0.033 |
| 26.25 | 0.030 | 0.029 | 0.030 | 0.030 | 0.028 | 0.026 |
| 28.75 | 0.024 | 0.024 | 0.023 | 0.022 | 0.021 | 0.020 |
| 31.25 | 0.015 | 0.017 | 0.016 | 0.015 | 0.015 | 0.015 |
| 33.75 | 0.010 | 0.011 | 0.010 | 0.010 | 0.010 | 0.010 |
| 36.25 | 0.011 | 0.007 | 0.007 | 0.006 | 0.007 | 0.006 |
| 38.75 | 0.007 | 0.004 | 0.004 | 0.004 | 0.004 | 0.004 |
| 41.25 | 0.001 | 0.003 | 0.003 | 0.003 | 0.004 | 0.005 |
| 43.75 | 0.005 | 0.008 | 0.008 | 0.007 | 0.009 | 0.009 |
| 46.25 | 0.018 | 0.016 | 0.013 | 0.013 | 0.013 | 0.013 |
| 48.75 | 0.014 | 0.011 | 0.009 | 0.009 | 0.009 | 0.009 |
| 51.25 | 0.002 | 0.003 | 0.003 | 0.003 | 0.003 | 0.003 |
| 53.75 | 0.000 | 0.001 | 0.001 | 0.001 | 0.001 | 0.001 |
| 56.25 | 0.000 | 0.000 | 0.000 | 0.000 | 0.000 | 0.001 |
| 111.25 | 0.000 | 0.000 | 0.000 | 0.000 | 0.001 | 0.001 |
| 113.75 | 0.000 | 0.000 | 0.000 | 0.000 | 0.001 | 0.001 |
| 116.25 | 0.000 | 0.000 | 0.000 | 0.001 | 0.001 | 0.001 |
| 118.75 | 0.000 | 0.001 | 0.000 | 0.001 | 0.001 | 0.001 |
| 121.25 | 0.000 | 0.001 | 0.000 | 0.001 | 0.001 | 0.001 |
| 123.75 | 0.000 | 0.001 | 0.000 | 0.002 | 0.001 | 0.002 |
| 126.25 | 0.004 | 0.002 | 0.001 | 0.002 | 0.001 | 0.002 |
| 128.75 | 0.005 | 0.002 | 0.001 | 0.002 | 0.001 | 0.001 |
| 131.25 | 0.000 | 0.001 | 0.001 | 0.001 | 0.001 | 0.001 |
| 133.75 | 0.000 | 0.001 | 0.000 | 0.001 | 0.001 | 0.001 |
| 136.25 | 0.000 | 0.001 | 0.000 | 0.001 | 0.001 | 0.001 |
| 138.75 | 0.000 | 0.000 | 0.000 | 0.001 | 0.000 | 0.001 |
| 141.25 | 0.000 | 0.000 | 0.000 | 0.000 | 0.000 | 0.001 |

The spectrum of Ca in 1/THz, smoothed by a Gaussian of σ = 1.50 THz, up to 146.2 THz and without the empty rows:

| THz | Harmonic | 300 K | 400 K | 500 K | 625 K | 725 K |
| --- | --- | --- | --- | --- | --- | --- |
| 1.25 | 0.051 | 0.059 | 0.066 | 0.062 | 0.068 | 0.080 |
| 3.75 | 0.151 | 0.158 | 0.161 | 0.158 | 0.165 | 0.161 |
| 6.25 | 0.134 | 0.124 | 0.117 | 0.123 | 0.115 | 0.103 |
| 8.75 | 0.040 | 0.034 | 0.029 | 0.031 | 0.027 | 0.026 |
| 11.25 | 0.005 | 0.005 | 0.005 | 0.005 | 0.005 | 0.006 |
| 13.75 | 0.003 | 0.003 | 0.003 | 0.003 | 0.003 | 0.003 |
| 16.25 | 0.002 | 0.002 | 0.002 | 0.002 | 0.002 | 0.002 |
| 18.75 | 0.002 | 0.002 | 0.002 | 0.002 | 0.002 | 0.002 |
| 21.25 | 0.001 | 0.002 | 0.002 | 0.002 | 0.001 | 0.001 |
| 23.75 | 0.002 | 0.001 | 0.001 | 0.001 | 0.001 | 0.001 |
| 26.25 | 0.001 | 0.001 | 0.001 | 0.001 | 0.001 | 0.001 |
| 28.75 | 0.001 | 0.001 | 0.001 | 0.001 | 0.001 | 0.001 |
| 31.25 | 0.001 | 0.001 | 0.001 | 0.001 | 0.001 | 0.001 |

The spectrum of Rb in 1/THz, smoothed by a Gaussian of σ = 1.50 THz, up to 146.2 THz and without the empty rows:

| THz | Harmonic | 300 K | 400 K | 500 K | 625 K | 725 K |
| --- | --- | --- | --- | --- | --- | --- |
| 1.25 | 0.227 | 0.230 | 0.231 | 0.229 | 0.230 | 0.228 |
| 3.75 | 0.121 | 0.113 | 0.109 | 0.111 | 0.104 | 0.100 |
| 6.25 | 0.008 | 0.008 | 0.008 | 0.009 | 0.009 | 0.009 |
| 8.75 | 0.001 | 0.001 | 0.001 | 0.001 | 0.001 | 0.001 |

The spectrum of Sn in 1/THz, smoothed by a Gaussian of σ = 1.50 THz, up to 146.2 THz and without the empty rows:

| THz | Harmonic | 300 K | 400 K | 500 K | 625 K | 725 K |
| --- | --- | --- | --- | --- | --- | --- |
| 1.25 | 0.203 | 0.205 | 0.203 | 0.198 | 0.196 | 0.199 |
| 3.75 | 0.119 | 0.111 | 0.110 | 0.114 | 0.110 | 0.105 |
| 6.25 | 0.025 | 0.023 | 0.023 | 0.024 | 0.025 | 0.022 |
| 8.75 | 0.001 | 0.002 | 0.002 | 0.002 | 0.002 | 0.002 |
| 11.25 | 0.000 | 0.001 | 0.001 | 0.001 | 0.001 | 0.001 |
| 13.75 | 0.000 | 0.001 | 0.001 | 0.001 | 0.001 | 0.001 |
| 16.25 | 0.001 | 0.001 | 0.001 | 0.001 | 0.001 | 0.001 |
| 18.75 | 0.001 | 0.001 | 0.000 | 0.000 | 0.000 | 0.000 |
| 23.75 | 0.001 | 0.000 | 0.000 | 0.000 | 0.000 | 0.000 |
| 46.25 | 0.001 | 0.001 | 0.001 | 0.001 | 0.001 | 0.001 |
| 48.75 | 0.001 | 0.001 | 0.000 | 0.000 | 0.000 | 0.000 |

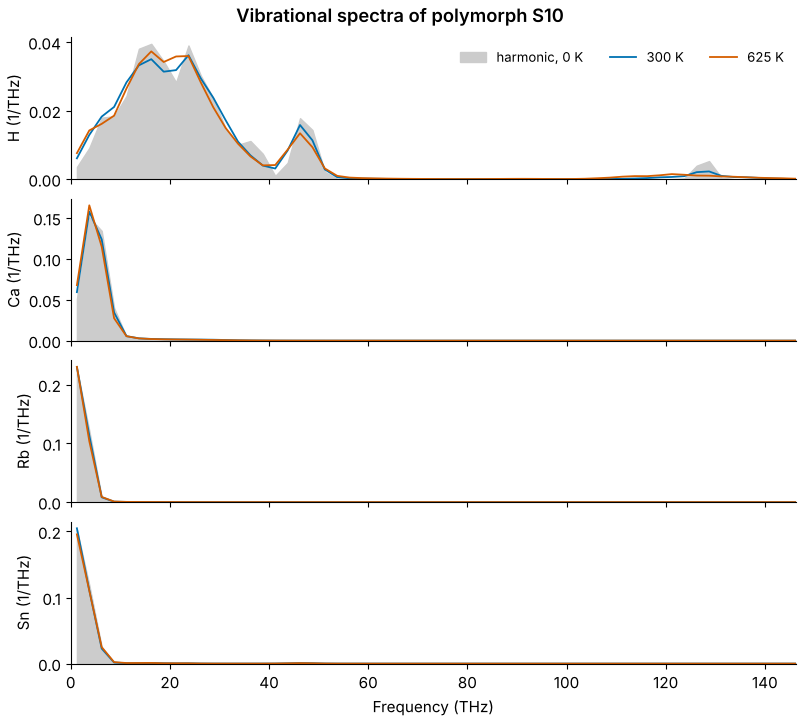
Each element's vibrational spectrum in polymorph S10, from its velocities at 300 and 625 K, over the harmonic spectrum of the same box at 0 K (grey). Each curve has an area of 1.

Each element's mean frequency is the first moment of its spectrum before smoothing, from 0.2 THz to a quarter above the highest harmonic mode. Broad tails count in it, so it can rise while the peaks fall. The table has it in THz, with the error from the scatter between parts of the run, as a root mean square over the temperatures, and its change from the harmonic one.

| Element | Harmonic | 300 K | 400 K | 500 K | 625 K | 725 K |
| --- | --- | --- | --- | --- | --- | --- |
| H | 25.07 | 24.63 ± 0.17 (−1.7%) | 23.03 ± 0.17 (−8.1%) | 24.98 ± 0.17 (−0.4%) | 25.02 ± 0.17 (−0.2%) | 25.91 ± 0.17 (+3.4%) |
| Ca | 5.42 | 5.23 ± 0.04 (−3.6%) | 5.07 ± 0.04 (−6.5%) | 5.11 ± 0.04 (−5.8%) | 4.95 ± 0.04 (−8.7%) | 4.78 ± 0.04 (−11.8%) |
| Rb | 1.88 | 1.82 ± 0.03 (−3.3%) | 1.78 ± 0.03 (−5.7%) | 1.80 ± 0.03 (−4.5%) | 1.74 ± 0.03 (−7.8%) | 1.70 ± 0.03 (−9.9%) |
| Sn | 2.39 | 2.31 ± 0.05 (−3.7%) | 2.23 ± 0.05 (−6.8%) | 2.28 ± 0.05 (−4.9%) | 2.34 ± 0.05 (−2.2%) | 2.24 ± 0.05 (−6.3%) |

## NMR shieldings of Rb9Ca5Sn4H27, polymorph S10

A magnetic field drives currents in the electrons, whose own field at a nucleus is −σB. The shielding tensor σ has principal values σ₁₁ ≤ σ₂₂ ≤ σ₃₃. Their mean is the isotropic shielding, which places a line under fast spinning. The span σ₃₃ − σ₁₁ and the skew, 3(mean − σ₂₂)/span, give the shape of a powder's line at rest. A spectrum shows shifts and not shieldings, δ = σ(reference) − σ, so each reference here is calculated too.

VASP finds the currents by linear response with gauge-including projectors (GIPAW), at a cutoff of 600 eV and with scalar relativity. It has that response neither for hybrids nor with the kinetic-energy density, so the functional is r²SCAN-L, the form of r²SCAN that takes the density's Laplacian in its place, on the structures as r²SCAN+rVV10 relaxed them. Its gaps are too narrow, which tends to stretch the differences between sites. The k-meshes are moved off Γ, which makes them converge faster, and each crystal is run on two. Their difference is the error bar, which leaves out the functional's error, vibrations and spin–orbit coupling. That last omission matters at and beside Sn.

VASP lists each atom's tensor without and with the field of the sample's own magnetisation. The first is used here, and that field is added for a sphere from the valence electrons' susceptibility, since spherical cores add nothing to another nucleus's isotropic shielding. VASP has two approximations to that susceptibility, and this is the one called vGv, whereas its own second column takes pGv. The tensors are then averaged over the crystal's symmetry, of which VASP may use only a part.

Polymorph S10 has the space group P1 and 45 atoms in its cell. Rb has a softer PAW file than is usual for shieldings, and ± leaves out any error from that.

For reference, Rb2CaH4, RbSnH, H2 and CaH2 are relaxed in the same way and put through the same calculation. They made up the lowest mixture of competing phases at 0 K in the learned potential of the structure search. DFT may favour another mixture, so a sample that split could hold other phases, with other spectra.

### Rb9Ca5Sn4H27, polymorph S10

Within 0.02 Å its space group is P1, and its cell of 45 atoms has these vectors in Å, which fix x, y and z: a₁ = (5.9485, 0.0000, 0.0000); a₂ = (-2.7698, 8.7281, 0.0000); a₃ = (-0.1924, -4.0262, 17.2160). Each atom's number in VASP's tables for this cell (a supercell has its own), its site and its fractional coordinates are:

```
  1 H1    0.82301 0.21956 0.35351
  2 H2    0.76350 0.31783 0.07235
  3 H3    0.32722 0.99267 0.47591
  4 H4    0.06472 0.93624 0.95728
  5 H5    0.50773 0.84907 0.30680
  6 H6    0.24324 0.07937 0.33617
  7 H7    0.81589 0.43361 0.24754
  8 H8    0.51330 0.31071 0.95151
  9 H9    0.10962 0.56819 0.96822
 10 H10   0.52615 0.13974 0.66488
 11 H11   0.74159 0.33330 0.79779
 12 H12   0.48569 0.92481 0.94723
 13 H13   0.19313 0.28912 0.61975
 14 H14   0.72922 0.14780 0.33044
 15 H15   0.88316 0.43743 0.67060
 16 H16   0.22777 0.32436 0.78823
 17 H17   0.63821 0.65530 0.77689
 18 H18   0.04142 0.37883 0.47436
 19 H19   0.28494 0.15510 0.32268
 20 H20   0.50917 0.53648 0.62530
 21 H21   0.16300 0.78613 0.68860
 22 H22   0.62316 0.52533 0.37034
 23 H23   0.81919 0.00228 0.76570
 24 H24   0.45317 0.75437 0.56885
 25 H25   0.95733 0.69552 0.55224
 26 H26   0.92901 0.98354 0.61843
 27 H27   0.93655 0.84515 0.32183
 28 Ca1   0.26392 0.93340 0.59052
 29 Ca2   0.91337 0.20307 0.70102
 30 Ca3   0.51896 0.39529 0.71125
 31 Ca4   0.75271 0.77245 0.66682
 32 Ca5   0.15133 0.53763 0.59363
 33 Rb1   0.52082 0.33884 0.48021
 34 Rb2   0.64347 0.64398 0.95433
 35 Rb3   0.95374 0.24411 0.92171
 36 Rb4   0.36754 0.05833 0.81682
 37 Rb5   0.12601 0.63255 0.82329
 38 Rb6   0.13664 0.61856 0.13034
 39 Rb7   0.93093 0.15356 0.17158
 40 Rb8   0.83348 0.01227 0.46358
 41 Rb9   0.14740 0.64537 0.39061
 42 Sn1   0.46147 0.30794 0.05252
 43 Sn2   0.30698 0.96139 0.02750
 44 Sn3   0.53229 0.46107 0.26619
 45 Sn4   0.70930 0.78234 0.24364
```

| Site | Atoms in the cell | Neighbours (within 1.2 times either atom's nearest, as they are or scaled by covalent radii, with no atom but hydrogen between; a cation among anions lists only those) |
| --- | --- | --- |
| H1 | 1 | 1 H at 0.75 Å; 1 H at 2.42 Å; 3 Rb at 3.01–3.25 Å |
| H2 | 1 | 1 Sn at 1.80 Å; 3 Rb at 2.89–2.93 Å |
| H3 | 1 | 1 Ca at 2.21 Å; 4 Rb at 2.98–3.06 Å |
| H4 | 1 | 1 Sn at 1.82 Å; 3 Rb at 3.05–3.28 Å |
| H5 | 1 | 1 Sn at 1.80 Å; 2 Rb at 3.02–3.17 Å |
| H6 | 1 | 1 H at 0.75 Å; 2 Rb at 3.13–3.35 Å |
| H7 | 1 | 1 Sn at 1.80 Å; 3 Rb at 2.91–3.23 Å |
| H8 | 1 | 1 Sn at 1.82 Å; 4 Rb at 2.86–3.21 Å |
| H9 | 1 | 5 Rb at 2.75–3.07 Å |
| H10 | 1 | 3 Ca at 2.20–2.32 Å; 1 H at 2.66 Å; 1 Rb at 3.02 Å |
| H11 | 1 | 2 Ca at 2.28–2.30 Å; 2 H at 2.66–2.67 Å; 3 Rb at 2.90–2.93 Å |
| H12 | 1 | 1 Sn at 1.82 Å; 3 Rb at 3.00–3.24 Å |
| H13 | 1 | 3 Ca at 2.28–2.50 Å; 2 H at 2.45–2.66 Å; 1 Rb at 3.18 Å |
| H14 | 1 | 1 H at 0.75 Å; 3 Rb at 3.02–3.32 Å |
| H15 | 1 | 3 Ca at 2.22–2.38 Å; 2 H at 2.66–2.67 Å; 1 Rb at 2.98 Å |
| H16 | 1 | 2 Ca at 2.24–2.25 Å; 3 Rb at 2.94–3.00 Å |
| H17 | 1 | 2 Ca at 2.30–2.43 Å; 1 H at 2.68 Å; 3 Rb at 3.09–3.16 Å |
| H18 | 1 | 1 Ca at 2.25 Å; 1 H at 2.42 Å; 4 Rb at 2.99–3.17 Å |
| H19 | 1 | 1 H at 0.75 Å; 1 Rb at 3.01 Å; 1 Rb at 3.38 Å |
| H20 | 1 | 3 Ca at 2.17–2.21 Å; 3 H at 2.45–2.68 Å; 1 Rb at 2.82 Å |
| H21 | 1 | 3 Ca at 2.39–2.50 Å; 2 H at 2.54–2.77 Å; 2 Rb at 2.92–2.99 Å |
| H22 | 1 | 1 Sn at 1.83 Å; 2 Rb at 2.81–2.97 Å; 1 Rb at 3.33 Å |
| H23 | 1 | 2 Ca at 2.30–2.36 Å; 1 H at 2.67 Å; 3 Rb at 3.00–3.23 Å |
| H24 | 1 | 3 Ca at 2.23–2.42 Å; 2 H at 2.52–2.77 Å; 1 Rb at 3.42 Å |
| H25 | 1 | 3 Ca at 2.32–2.46 Å; 2 H at 2.54–2.70 Å; 1 Rb at 3.08 Å |
| H26 | 1 | 3 Ca at 2.21–2.25 Å; 2 H at 2.67–2.70 Å; 1 Rb at 2.87 Å |
| H27 | 1 | 1 Sn at 1.79 Å; 2 Rb at 2.82–2.95 Å |
| Ca1 | 1 | 6 H at 2.20–2.39 Å |
| Ca2 | 1 | 7 H at 2.25–2.38 Å |
| Ca3 | 1 | 7 H at 2.21–2.33 Å |
| Ca4 | 1 | 7 H at 2.17–2.46 Å |
| Ca5 | 1 | 7 H at 2.20–2.50 Å |
| Rb1 | 1 | 10 H at 2.81–3.32 Å |
| Rb2 | 1 | 6 H at 2.90–3.16 Å |
| Rb3 | 1 | 8 H at 2.76–3.26 Å |
| Rb4 | 1 | 9 H at 2.86–3.28 Å |
| Rb5 | 1 | 8 H at 2.75–3.24 Å |
| Rb6 | 1 | 3 H at 2.80–3.23 Å |
| Rb7 | 1 | 5 H at 2.89–3.38 Å |
| Rb8 | 1 | 9 H at 2.82–3.35 Å |
| Rb9 | 1 | 9 H at 2.95–3.42 Å |
| Sn1 | 1 | 2 H at 1.80–1.82 Å |
| Sn2 | 1 | 2 H at 1.82 Å |
| Sn3 | 1 | 2 H at 1.80–1.83 Å |
| Sn4 | 1 | 2 H at 1.79–1.80 Å |

The main mesh makes the crystal repeat after at least 17.7 Å, with 6 k-points. On it r²SCAN-L's least direct gap is 2.20 eV. VASP's susceptibility, in 10⁻⁶ cm³ per mole of cells, and its tensors, in ppm, are:

```
Approximate magnetic susceptibility, vGv (10^-6 cm^3/mole)
     1       -352.796872         -0.869522         -1.601612
     2         -0.665225       -331.842889         -0.052561
     3         -1.662917          0.135721       -338.045140

CSA tensor (J. Mason, Solid State Nucl. Magn. Reson. 2, 285 (1993))
  for chemical shielding  (including the isotropic core contribution)
  BDIR labels direction of applied magnetic field (i.e. B0)
  For BDIR==1, B0 along x-axis, etc.
  Induced field listed along cartesian directions for each BDIR
 ------------------------------------------------------------------------------------------
                 EXCLUDING G=0 CONTRIBUTION              INCLUDING G=0 CONTRIBUTION
 ------------------------------------------------------------------------------------------
  ion  BDIR            X           Y           Z                X           Y           Z
          (   iso_shield        span        skew ) (   iso_shield        span        skew )
 ------------------------------------------------------------------------------------------
    1     1      16.5872     -0.3113      0.7858          23.5504     -0.3049      0.8086
          2      -0.2096     20.6365      0.8433          -0.1902     27.2418      0.8346
          3       0.8200      0.8281     18.9858           0.8480      0.8107     25.6797
          (      18.7365      4.7016     -0.1282 ) (      25.4906      4.3966     -0.1244 )
    2     1      26.8585      0.8415      0.8174          33.8217      0.8478      0.8402
          2       0.4623     20.4447     -0.7176           0.4817     27.0499     -0.7264
          3       1.0101     -0.4396     23.0951           1.0381     -0.4570     29.7889
          (      23.4661      6.8894      0.1715 ) (      30.2202      7.2455      0.1872 )
    3     1      20.4011      0.2297     -0.1606          27.3642      0.2360     -0.1378
          2       0.3720     20.2549     -0.3099           0.3914     26.8602     -0.3187
          3      -0.3603      0.1079     19.4632          -0.3323      0.0905     26.1570
          (      20.0397      1.3009      0.0266 ) (      26.7938      1.4547      0.1732 )
    4     1      24.6144      0.6559      1.6360          31.5776      0.6622      1.6588
          2       0.0199     22.0724      0.5527           0.0393     28.6776      0.5439
          3       0.1771      1.0534     21.1932           0.2051      1.0360     27.8871
          (      22.6266      4.3213      0.2105 ) (      29.3808      4.5832      0.2826 )
    5     1      24.8834     -0.3906     -2.4235          31.8465     -0.3842     -2.4007
          2       0.1681     20.8914      1.5614           0.1875     27.4967      1.5526
          3      -1.9347      2.1743     22.3068          -1.9067      2.1569     29.0007
          (      22.6939      7.0113      0.1171 ) (      29.4480      7.1853      0.1193 )
    6     1      16.8829      1.9112      1.0165          23.8461      1.9176      1.0393
          2       2.0164     22.1093     -0.5640           2.0358     28.7146     -0.5727
          3       0.9701     -1.0970     16.5485           0.9981     -1.1144     23.2424
          (      18.5136      7.6429      0.3666 ) (      25.2677      7.5137      0.3403 )
    7     1      26.7159     -2.0891     -0.1846          33.6791     -2.0828     -0.1618
          2      -1.7910     20.2855      0.8143          -1.7715     26.8908      0.8055
          3      -1.1737      1.4445     22.8075          -1.1457      1.4271     29.5014
          (      23.2697      7.9684      0.1533 ) (      30.0238      8.2375      0.1619 )
    8     1      22.5273      0.6445     -0.5686          29.4905      0.6508     -0.5458
          2       0.4508     20.9633     -0.9497           0.4703     27.5686     -0.9585
          3      -0.5605     -1.3721     24.3283          -0.5325     -1.3895     31.0221
          (      22.6063      4.3657      0.1525 ) (      29.3604      4.4618      0.0192 )
    9     1      18.0106     -0.1192      0.0760          24.9738     -0.1129      0.0988
          2       0.0985     21.5812     -0.3270           0.1180     28.1865     -0.3357
          3       0.0500     -0.4690     18.8101           0.0780     -0.4864     25.5040
          (      19.4673      3.6317      0.5851 ) (      26.2214      3.2902      0.6958 )
   10     1      19.1456      0.9970      0.5934          26.1087      1.0033      0.6162
          2       1.1472     19.8977      0.3471           1.1667     26.5030      0.3383
          3       0.8386      0.0862     22.4784           0.8666      0.0688     29.1723
          (      20.5072      4.3655      0.0114 ) (      27.2614      4.2635      0.0329 )
   11     1      19.0866      0.6518      0.5573          26.0498      0.6582      0.5801
          2       0.6365     20.8281     -0.8408           0.6560     27.4334     -0.8495
          3       0.5938     -0.9143     20.7829           0.6218     -0.9317     27.4768
          (      20.2325      3.1376     -0.2225 ) (      26.9867      2.9661     -0.2493 )
   12     1      23.5192     -1.1705     -2.0177          30.4824     -1.1642     -1.9949
          2      -0.7447     21.8558      0.7006          -0.7253     28.4611      0.6919
          3      -0.4854      1.0914     21.5443          -0.4574      1.0740     28.2382
          (      22.3065      3.9723      0.5971 ) (      29.0606      4.1059      0.5903 )
   13     1      17.9460      0.9321     -0.6227          24.9091      0.9384     -0.5999
          2       1.1027     17.3894      0.0206           1.1221     23.9947      0.0119
          3      -0.5979      0.2539     21.8478          -0.5699      0.2365     28.5417
          (      19.0611      5.3724      0.2165 ) (      25.8152      5.3437      0.1649 )
   14     1      16.8208     -0.7886     -0.0746          23.7839     -0.7822     -0.0518
          2      -0.9850     22.3404      0.8975          -0.9656     28.9457      0.8887
          3      -0.1441      1.4322     18.5745          -0.1161      1.4148     25.2684
          (      19.2452      6.1233      0.4851 ) (      25.9993      5.7770      0.5415 )
   15     1      19.2908      0.8788      0.1437          26.2540      0.8852      0.1665
          2       1.3523     18.6840      0.1243           1.3717     25.2893      0.1155
          3      -0.4498      0.4937     22.8514          -0.4218      0.4763     29.5453
          (      20.2754      5.0670      0.0790 ) (      27.0295      5.0421      0.0190 )
   16     1      19.6533     -0.4217     -0.3371          26.6165     -0.4153     -0.3143
          2      -0.3808     20.3906     -0.7339          -0.3614     26.9958     -0.7426
          3      -0.5454     -0.8432     20.2322          -0.5174     -0.8606     26.9261
          (      20.0920      2.1180     -0.1335 ) (      26.8461      1.9892     -0.2332 )
   17     1      20.4571     -0.1114     -0.6053          27.4203     -0.1050     -0.5825
          2      -0.1079     18.6692     -0.1603          -0.0884     25.2745     -0.1691
          3      -0.1818     -0.3456     20.6464          -0.1538     -0.3630     27.3403
          (      19.9242      2.3410     -0.3345 ) (      26.6783      2.5240     -0.4399 )
   18     1      20.4752      0.2871      0.3140          27.4384      0.2934      0.3368
          2       0.3262     19.8837      0.3476           0.3457     26.4890      0.3388
          3       0.4568     -0.1791     19.7760           0.4848     -0.1965     26.4699
          (      20.0450      1.1653      0.6774 ) (      26.7991      1.3764      0.8305 )
   19     1      15.3287      1.7254      0.8104          22.2918      1.7318      0.8332
          2       1.8881     22.7929     -2.1911           1.9075     29.3982     -2.1998
          3       0.5308     -2.5462     16.8374           0.5588     -2.5636     23.5313
          (      18.3197      9.6431      0.4619 ) (      25.0738      9.4514      0.4556 )
   20     1      18.3542     -0.1442     -0.4750          25.3174     -0.1379     -0.4522
          2      -0.2177     18.5554      1.6476          -0.1983     25.1607      1.6389
          3      -0.9673      1.4598     22.3534          -0.9393      1.4424     29.0473
          (      19.7544      5.0442      0.8907 ) (      26.5085      5.0838      0.7664 )
   21     1      18.2207      0.7601      0.7427          25.1839      0.7664      0.7655
          2       0.4417     19.7063      0.0760           0.4612     26.3116      0.0673
          3       0.6606      0.2286     23.7313           0.6886      0.2112     30.4252
          (      20.5528      5.8889      0.3409 ) (      27.3069      5.6894      0.4052 )
   22     1      20.5093     -0.1111      1.1312          27.4725     -0.1047      1.1540
          2      -0.0275     19.3381     -1.8092          -0.0081     25.9434     -1.8179
          3       0.9193     -1.9906     26.0060           0.9473     -2.0080     32.6999
          (      21.9512      7.8642      0.6037 ) (      28.7053      7.9680      0.5229 )
   23     1      20.3693     -0.1967      0.0744          27.3324     -0.1904      0.0972
          2      -0.3334     18.4456      1.0980          -0.3140     25.0509      1.0892
          3       0.0850      1.1881     20.9033           0.1130      1.1707     27.5971
          (      19.9060      3.3887     -0.4376 ) (      26.6602      3.4318     -0.6114 )
   24     1      19.2487     -0.8795     -0.2469          26.2118     -0.8731     -0.2241
          2      -0.9652     19.1780      0.1516          -0.9458     25.7832      0.1429
          3      -0.0213     -0.0431     21.8887           0.0067     -0.0605     28.5825
          (      20.1051      3.6102     -0.0175 ) (      26.8592      3.5275     -0.0555 )
   25     1      18.7754      0.1257     -0.0322          25.7386      0.1320     -0.0094
          2      -0.3558     19.4045     -0.1805          -0.3363     26.0098     -0.1893
          3      -0.2400     -0.0975     22.6057          -0.2120     -0.1149     29.2995
          (      20.2619      3.8677      0.6523 ) (      27.0160      3.6119      0.8103 )
   26     1      18.9551     -0.5239      0.1530          25.9183     -0.5176      0.1758
          2      -0.5214     18.3084     -0.8528          -0.5020     24.9137     -0.8615
          3       0.5820     -0.6172     22.5314           0.6100     -0.6346     29.2253
          (      19.9317      4.7440      0.5141 ) (      26.6858      4.7828      0.4249 )
   27     1      23.4273      0.0204      2.7044          30.3905      0.0267      2.7272
          2      -0.2111     20.8111      2.0429          -0.1916     27.4163      2.0341
          3       2.3339      2.6357     22.9946           2.3619      2.6183     29.6885
          (      22.4110      7.4214      0.0739 ) (      29.1651      7.5591      0.0720 )
   28     1     972.8790      8.5512    -12.6656         979.8421      8.5575    -12.6428
          2       4.0044    971.8910     -6.7664           4.0238    978.4963     -6.7751
          3     -13.3505      1.0403    973.9487         -13.3225      1.0229    980.6425
          (     972.9062     29.1044      0.2942 ) (     979.6603     29.0398      0.3098 )
   29     1    1006.8846    -10.7186      2.3903        1013.8478    -10.7123      2.4131
          2       9.1895    980.5439      3.0845           9.2089    987.1492      3.0757
          3      -0.5235     -0.9079    976.1212          -0.4955     -0.9253    982.8151
          (     987.8499     31.1031      0.6813 ) (     994.6040     31.3727      0.6897 )
   30     1    1002.3786    -10.6009    -11.7958        1009.3418    -10.5946    -11.7730
          2       6.2862   1009.5233     -2.6845           6.3056   1016.1286     -2.6932
          3      -1.1740     -8.4596    966.5100          -1.1460     -8.4770    973.2039
          (     992.8040     45.8709     -0.6881 ) (     999.5581     45.7817     -0.7015 )
   31     1    1049.5407     24.6582    -11.4242        1056.5038     24.6646    -11.4014
          2       7.2441   1057.0269      6.7087           7.2635   1063.6322      6.6999
          3       2.8621     13.6024    999.5021           2.8901     13.5850   1006.1960
          (    1035.3566     73.2940     -0.1572 ) (    1042.1107     73.3366     -0.1593 )
   32     1    1002.0981     31.7558      3.3917        1009.0612     31.7622      3.4145
          2      21.1624    961.4065     -2.2861          21.1818    968.0117     -2.2948
          3      -4.7815     -5.0388   1020.1503          -4.7535     -5.0562   1026.8442
          (     994.5516     72.8606     -0.8128 ) (    1001.3057     72.9050     -0.8180 )
   33     1    3173.5686     -2.6963     -1.3063        3180.5317     -2.6899     -1.2835
          2      -2.6223   3200.3125    -34.5815          -2.6028   3206.9178    -34.5902
          3       2.5664    -38.6815   3149.1632           2.5944    -38.6989   3155.8571
          (    3174.3481     89.5145      0.0309 ) (    3181.1022     89.4855      0.0240 )
   34     1    3115.7690     -0.2650      1.4665        3122.7321     -0.2586      1.4893
          2      -3.4967   3198.1381    -22.8414          -3.4773   3204.7434    -22.8502
          3       1.2632    -51.8501   3170.1901           1.2912    -51.8675   3176.8840
          (    3161.3657    108.3694      0.4727 ) (    3168.1198    108.0533      0.4769 )
   35     1    3129.2929    -28.6016      3.6292        3136.2561    -28.5953      3.6520
          2     -15.2974   3113.0286      2.1637         -15.2780   3119.6339      2.1549
          3      -3.9880     14.0519   3181.8466          -3.9600     14.0345   3188.5405
          (    3141.3894     85.7028     -0.0907 ) (    3148.1435     85.6594     -0.0939 )
   36     1    3103.8434      7.5181    -17.7870        3110.8066      7.5244    -17.7642
          2       3.5479   3053.9339    -47.8418           3.5673   3060.5392    -47.8505
          3      -0.4880    -19.9151   3118.2140          -0.4600    -19.9325   3124.9078
          (    3091.9971     96.8894     -0.2608 ) (    3098.7512     96.9859     -0.2665 )
   37     1    3078.1381     -8.0065     15.0545        3085.1012     -8.0002     15.0773
          2      -1.2176   3026.1930     -0.1856          -1.1981   3032.7983     -0.1943
          3       8.7561    -30.5926   3128.8360           8.7841    -30.6100   3135.5298
          (    3077.7224    110.0940      0.0604 ) (    3084.4765    110.2063      0.0553 )
   38     1    3187.0372      3.0341     -2.5171        3194.0003      3.0404     -2.4943
          2       8.4999   3133.1030      3.5090           8.5193   3139.7083      3.5002
          3      -0.5795     12.1345   3130.9820          -0.5515     12.1171   3137.6759
          (    3150.3740     63.9000      0.5007 ) (    3157.1282     64.1909      0.5042 )
   39     1    3122.6916     11.6900      0.8934        3129.6547     11.6964      0.9162
          2      -5.0593   3234.6869    -19.8728          -5.0398   3241.2922    -19.8815
          3      14.9543    -19.1202   3071.3551          14.9823    -19.1376   3078.0490
          (    3142.9112    169.2142      0.3373 ) (    3149.6653    169.1365      0.3337 )
   40     1    3209.7583      0.8706     -7.9972        3216.7214      0.8769     -7.9744
          2     -16.2028   3105.2056     32.2938         -16.1833   3111.8109     32.2851
          3     -17.4837     25.8774   3186.4031         -17.4557     25.8600   3193.0970
          (    3167.1223    123.1423     -0.4771 ) (    3173.8764    123.3780     -0.4769 )
   41     1    3171.7174     22.1247    -11.2835        3178.6806     22.1311    -11.2607
          2      16.9657   3119.5625      5.1665          16.9852   3126.1678      5.1577
          3       4.8733     10.2687   3203.9906           4.9013     10.2513   3210.6844
          (    3165.0902     92.4685     -0.4258 ) (    3171.8443     92.5203     -0.4315 )
   42     1    3196.2857   -146.2873    210.7334        3203.2489   -146.2809    210.7562
          2    -101.8977   3183.2604    -13.3585        -101.8783   3189.8657    -13.3672
          3     210.9422    -11.9325   3413.9235         210.9702    -11.9499   3420.6174
          (    3264.4899    550.4913      0.2031 ) (    3271.2440    550.4560      0.2037 )
   43     1    3471.1074    -14.0332   -124.3668        3478.0706    -14.0268   -124.3440
          2     -40.9602   3434.4485    -90.7004         -40.9408   3441.0538    -90.7092
          3     -76.1956   -126.3627   2912.4248         -76.1676   -126.3801   2919.1187
          (    3272.6603    617.8267     -0.8835 ) (    3279.4144    618.0511     -0.8826 )
   44     1    3287.7886     88.5332   -210.6994        3294.7517     88.5396   -210.6766
          2      33.9526   3312.0049     21.6531          33.9720   3318.6102     21.6444
          3    -205.8620     65.3082   3399.8447        -205.8340     65.2908   3406.5386
          (    3333.2127    458.1520     -0.0361 ) (    3339.9668    458.0669     -0.0353 )
   45     1    3596.2172     43.9110     78.6441        3603.1804     43.9173     78.6669
          2      33.1719   3261.4660    -33.9316          33.1913   3268.0713    -33.9404
          3      43.5517    -47.5632   3140.4651          43.5797    -47.5806   3147.1590
          (    3332.7161    489.6110      0.3665 ) (    3339.4702    489.8995      0.3671 )
```

The susceptibility's mean is -340.9. For a cell of 893.8 Å³ that is -0.633×10⁻⁶ by volume, so the sample's own field adds −(8π/3) × (-0.633) = 5.31 ppm. Atom 1's tensor without that term has the diagonal 16.59, 20.64, 18.99, whose mean is 18.74. With the term, and averaged over like atoms, H1 has 24.04 ppm. Like atoms differ by at most 0.00 ppm before they are averaged.

| Site | σ₁₁ | σ₂₂ | σ₃₃ | Isotropic |
| --- | --- | --- | --- | --- |
| H1 | 21.7 | 24.2 | 26.2 | 24.0 |
| H2 | 25.4 | 28.3 | 32.6 | 28.8 |
| H3 | 24.7 | 25.3 | 26.1 | 25.3 |
| H4 | 25.9 | 27.5 | 30.4 | 27.9 |
| H5 | 24.5 | 27.7 | 31.7 | 28.0 |
| H6 | 20.5 | 23.0 | 28.0 | 23.8 |
| H7 | 24.7 | 28.1 | 32.9 | 28.6 |
| H8 | 25.7 | 27.9 | 30.2 | 27.9 |
| H9 | 23.5 | 24.0 | 26.8 | 24.8 |
| H10 | 23.7 | 25.8 | 28.0 | 25.8 |
| H11 | 23.9 | 25.8 | 26.9 | 25.5 |
| H12 | 26.0 | 26.8 | 30.1 | 27.6 |
| H13 | 21.8 | 24.1 | 27.2 | 24.4 |
| H14 | 22.2 | 23.5 | 28.0 | 24.6 |
| H15 | 23.1 | 25.5 | 28.1 | 25.6 |
| H16 | 24.3 | 25.5 | 26.3 | 25.4 |
| H17 | 23.8 | 25.6 | 26.3 | 25.2 |
| H18 | 24.9 | 25.0 | 26.2 | 25.4 |
| H19 | 19.6 | 22.2 | 29.1 | 23.6 |
| H20 | 23.2 | 23.7 | 28.3 | 25.1 |
| H21 | 23.4 | 25.1 | 29.1 | 25.9 |
| H22 | 24.0 | 25.8 | 31.9 | 27.3 |
| H23 | 23.1 | 25.9 | 26.6 | 25.2 |
| H24 | 23.6 | 25.5 | 27.2 | 25.4 |
| H25 | 24.2 | 24.6 | 27.9 | 25.6 |
| H26 | 23.2 | 24.5 | 28.0 | 25.2 |
| H27 | 24.0 | 27.5 | 31.6 | 27.7 |
| Ca1 | 965.2 | 975.2 | 994.2 | 978.2 |
| Ca2 | 981.1 | 986.0 | 1012.4 | 993.2 |
| Ca3 | 969.9 | 1008.8 | 1015.7 | 998.1 |
| Ca4 | 1002.1 | 1044.5 | 1075.4 | 1040.7 |
| Ca5 | 953.5 | 1019.7 | 1026.4 | 999.9 |
| Rb1 | 3135.3 | 3178.9 | 3224.8 | 3179.7 |
| Rb2 | 3121.2 | 3149.5 | 3229.3 | 3166.7 |
| Rb3 | 3102.5 | 3149.4 | 3188.2 | 3146.7 |
| Rb4 | 3044.5 | 3105.9 | 3141.5 | 3097.3 |
| Rb5 | 3029.0 | 3081.0 | 3139.2 | 3083.0 |
| Rb6 | 3129.0 | 3144.9 | 3193.1 | 3155.7 |
| Rb7 | 3073.1 | 3129.4 | 3242.2 | 3148.2 |
| Rb8 | 3100.9 | 3192.1 | 3224.3 | 3172.4 |
| Rb9 | 3117.5 | 3183.7 | 3210.0 | 3170.4 |
| Sn1 | 3013.2 | 3232.4 | 3563.7 | 3269.8 |
| Sn2 | 2878.0 | 3459.8 | 3496.1 | 3278.0 |
| Sn3 | 3106.8 | 3343.9 | 3564.9 | 3338.5 |
| Sn4 | 3123.1 | 3278.1 | 3612.9 | 3338.0 |

| Site | Atoms | Isotropic shielding (ppm) | Span (ppm) | Skew |
| --- | --- | --- | --- | --- |
| H1 | 1 | 24.0 | 4.4 | -0.12 |
| H2 | 1 | 28.8 | 7.2 | +0.18 |
| H3 | 1 | 25.3 | 1.4 | +0.17 |
| H4 | 1 | 27.9 | 4.6 | +0.27 |
| H5 | 1 | 28.0 | 7.2 | +0.11 |
| H6 | 1 | 23.8 | 7.5 | +0.34 |
| H7 | 1 | 28.6 | 8.2 | +0.16 |
| H8 | 1 | 27.9 | 4.5 | +0.03 |
| H9 | 1 | 24.8 | 3.3 | +0.67 |
| H10 | 1 | 25.8 | 4.3 | +0.04 |
| H11 | 1 | 25.5 | 3.0 | -0.26 |
| H12 | 1 | 27.6 | 4.1 | +0.59 |
| H13 | 1 | 24.4 | 5.4 | +0.17 |
| H14 | 1 | 24.6 | 5.8 | +0.53 |
| H15 | 1 | 25.6 | 5.1 | +0.03 |
| H16 | 1 | 25.4 | 2.0 | -0.22 |
| H17 | 1 | 25.2 | 2.5 | -0.44 |
| H18 | 1 | 25.4 | 1.3 | +0.85 |
| H19 | 1 | 23.6 | 9.5 | +0.45 |
| H20 | 1 | 25.1 | 5.1 | +0.78 |
| H21 | 1 | 25.9 | 5.7 | +0.40 |
| H22 | 1 | 27.3 | 8.0 | +0.53 |
| H23 | 1 | 25.2 | 3.5 | -0.59 |
| H24 | 1 | 25.4 | 3.5 | -0.05 |
| H25 | 1 | 25.6 | 3.6 | +0.80 |
| H26 | 1 | 25.2 | 4.8 | +0.44 |
| H27 | 1 | 27.7 | 7.6 | +0.07 |
| Ca1 | 1 | 978.2 | 29.0 | +0.31 |
| Ca2 | 1 | 993.2 | 31.3 | +0.69 |
| Ca3 | 1 | 998.1 | 45.8 | -0.70 |
| Ca4 | 1 | 1040.7 | 73.3 | -0.16 |
| Ca5 | 1 | 999.9 | 72.9 | -0.82 |
| Rb1 | 1 | 3179.7 | 89.5 | +0.02 |
| Rb2 | 1 | 3166.7 | 108.1 | +0.48 |
| Rb3 | 1 | 3146.7 | 85.7 | -0.09 |
| Rb4 | 1 | 3097.3 | 97.0 | -0.27 |
| Rb5 | 1 | 3083.0 | 110.2 | +0.06 |
| Rb6 | 1 | 3155.7 | 64.2 | +0.50 |
| Rb7 | 1 | 3148.2 | 169.1 | +0.33 |
| Rb8 | 1 | 3172.4 | 123.4 | -0.48 |
| Rb9 | 1 | 3170.4 | 92.5 | -0.43 |
| Sn1 | 1 | 3269.8 | 550.5 | +0.20 |
| Sn2 | 1 | 3278.0 | 618.0 | -0.88 |
| Sn3 | 1 | 3338.5 | 458.1 | -0.04 |
| Sn4 | 1 | 3338.0 | 489.9 | +0.37 |

### Rb2CaH4, a competing phase

Within 0.02 Å its space group is I4/mmm, and its cell of 7 atoms has these vectors in Å, which fix x, y and z: a₁ = (0.0000, -4.4539, 0.0000); a₂ = (-4.4539, 0.0000, 0.0000); a₃ = (2.2270, -2.2270, -7.3411). Each atom's number in VASP's tables for this cell (a supercell has its own), its site and its fractional coordinates are:

```
  1 H1    0.00000 0.50000 0.00000
  2 H1    0.50000 0.00000 0.00000
  3 H2    0.84359 0.15641 0.31283
  4 H2    0.15641 0.84359 0.68717
  5 Ca1   0.00000 0.00000 0.00000
  6 Rb1   0.64780 0.35220 0.70440
  7 Rb1   0.35220 0.64780 0.29560
```

| Site | Atoms in the cell | Neighbours (within 1.2 times either atom's nearest, as they are or scaled by covalent radii, with no atom but hydrogen between; a cation among anions lists only those) |
| --- | --- | --- |
| H1 | 2 | 2 Ca at 2.23 Å; 4 Rb at 3.11 Å |
| H2 | 2 | 1 Ca at 2.30 Å; 5 Rb at 2.87–3.15 Å |
| Ca1 | 1 | 6 H at 2.23–2.30 Å |
| Rb1 | 2 | 9 H at 2.87–3.15 Å |

The main mesh makes the crystal repeat after at least 29.4 Å, with 196 k-points. On it r²SCAN-L's least direct gap is 3.75 eV. VASP's susceptibility, in 10⁻⁶ cm³ per mole of cells, and its tensors, in ppm, are:

```
Approximate magnetic susceptibility, vGv (10^-6 cm^3/mole)
     1        -51.966191          0.000000          0.000000
     2          0.000000        -51.966191          0.000000
     3          0.000000          0.000000        -53.208265

CSA tensor (J. Mason, Solid State Nucl. Magn. Reson. 2, 285 (1993))
  for chemical shielding  (including the isotropic core contribution)
  BDIR labels direction of applied magnetic field (i.e. B0)
  For BDIR==1, B0 along x-axis, etc.
  Induced field listed along cartesian directions for each BDIR
 ------------------------------------------------------------------------------------------
                 EXCLUDING G=0 CONTRIBUTION              INCLUDING G=0 CONTRIBUTION
 ------------------------------------------------------------------------------------------
  ion  BDIR            X           Y           Z                X           Y           Z
          (   iso_shield        span        skew ) (   iso_shield        span        skew )
 ------------------------------------------------------------------------------------------
    1     1      21.3736      0.0000      0.0000          27.9239      0.0000      0.0000
          2      -0.0000     21.0709      0.0000          -0.0000     27.6212      0.0000
          3      -0.0000     -0.0000     21.1005          -0.0000     -0.0000     27.7678
          (      21.1817      0.3027      0.8047 ) (      27.7710      0.3027      0.0314 )
    2     1      21.0709     -0.0000      0.0000          27.6212     -0.0000      0.0000
          2       0.0000     21.3736      0.0000           0.0000     27.9239      0.0000
          3       0.0000      0.0000     21.1005          -0.0000      0.0000     27.7678
          (      21.1817      0.3027      0.8047 ) (      27.7710      0.3027      0.0314 )
    3     1      20.6847      0.0000     -0.0000          27.2350      0.0000      0.0000
          2       0.0000     20.6847     -0.0000           0.0000     27.2350     -0.0000
          3       0.0000      0.0000     21.6415          -0.0000      0.0000     28.3089
          (      21.0036      0.9568      1.0000 ) (      27.5929      1.0739      1.0000 )
    4     1      20.6847      0.0000     -0.0000          27.2350      0.0000      0.0000
          2       0.0000     20.6847     -0.0000           0.0000     27.2350     -0.0000
          3       0.0000      0.0000     21.6415          -0.0000      0.0000     28.3089
          (      21.0036      0.9568      1.0000 ) (      27.5929      1.0739      1.0000 )
    5     1     992.3545      0.0000      0.0000         998.9048      0.0000      0.0000
          2       0.0000    992.3545      0.0000           0.0000    998.9048      0.0000
          3      -0.0000      0.0000    986.1712          -0.0000      0.0000    992.8385
          (     990.2934      6.1833     -1.0000 ) (     996.8827      6.0663     -1.0000 )
    6     1    3112.8742     -0.0000      0.0000        3119.4245     -0.0000      0.0000
          2      -0.0000   3112.8742      0.0000          -0.0000   3119.4245      0.0000
          3       0.0000     -0.0000   3148.0017           0.0000     -0.0000   3154.6690
          (    3124.5834     35.1275      1.0000 ) (    3131.1727     35.2445      1.0000 )
    7     1    3112.8742     -0.0000      0.0000        3119.4245     -0.0000      0.0000
          2      -0.0000   3112.8742      0.0000          -0.0000   3119.4245      0.0000
          3       0.0000     -0.0000   3148.0017           0.0000     -0.0000   3154.6690
          (    3124.5834     35.1275      1.0000 ) (    3131.1727     35.2445      1.0000 )
```

The susceptibility's mean is -52.4. For a cell of 145.6 Å³ that is -0.597×10⁻⁶ by volume, so the sample's own field adds −(8π/3) × (-0.597) = 5.00 ppm. Atom 1's tensor without that term has the diagonal 21.37, 21.07, 21.10, whose mean is 21.18. With the term, and averaged over like atoms, H1 has 26.19 ppm. Like atoms differ by at most 0.00 ppm before they are averaged.

| Site | σ₁₁ | σ₂₂ | σ₃₃ | Isotropic |
| --- | --- | --- | --- | --- |
| H1 | 26.0 | 26.2 | 26.3 | 26.2 |
| H2 | 25.6 | 25.6 | 26.7 | 26.0 |
| Ca1 | 991.3 | 997.3 | 997.3 | 995.3 |
| Rb1 | 3117.8 | 3117.8 | 3153.1 | 3129.6 |

The coarser mesh makes the crystal repeat after at least 22.3 Å, with 100 k-points. On it r²SCAN-L's least direct gap is 3.81 eV. VASP's susceptibility, in 10⁻⁶ cm³ per mole of cells, and its tensors, in ppm, are:

```
Approximate magnetic susceptibility, vGv (10^-6 cm^3/mole)
     1        -52.118030          0.000000          0.000000
     2          0.000000        -52.118030          0.000000
     3          0.000000          0.000000        -53.046409

CSA tensor (J. Mason, Solid State Nucl. Magn. Reson. 2, 285 (1993))
  for chemical shielding  (including the isotropic core contribution)
  BDIR labels direction of applied magnetic field (i.e. B0)
  For BDIR==1, B0 along x-axis, etc.
  Induced field listed along cartesian directions for each BDIR
 ------------------------------------------------------------------------------------------
                 EXCLUDING G=0 CONTRIBUTION              INCLUDING G=0 CONTRIBUTION
 ------------------------------------------------------------------------------------------
  ion  BDIR            X           Y           Z                X           Y           Z
          (   iso_shield        span        skew ) (   iso_shield        span        skew )
 ------------------------------------------------------------------------------------------
    1     1      21.3771      0.0000      0.0000          27.9389      0.0000      0.0000
          2      -0.0000     21.0735      0.0000          -0.0000     27.6353      0.0000
          3      -0.0000      0.0000     21.1014           0.0000      0.0000     27.7283
          (      21.1840      0.3036      0.8163 ) (      27.7675      0.3036      0.3873 )
    2     1      21.0735     -0.0000      0.0000          27.6353     -0.0000      0.0000
          2       0.0000     21.3771     -0.0000           0.0000     27.9389     -0.0000
          3       0.0000      0.0000     21.1014           0.0000      0.0000     27.7283
          (      21.1840      0.3036      0.8163 ) (      27.7675      0.3036      0.3873 )
    3     1      20.6834      0.0000     -0.0000          27.2452      0.0000      0.0000
          2       0.0000     20.6834      0.0000           0.0000     27.2452      0.0000
          3       0.0000      0.0000     21.6422           0.0000      0.0000     28.2691
          (      21.0030      0.9588      1.0000 ) (      27.5865      1.0239      1.0000 )
    4     1      20.6834      0.0000     -0.0000          27.2452      0.0000      0.0000
          2       0.0000     20.6834      0.0000           0.0000     27.2452      0.0000
          3       0.0000      0.0000     21.6422           0.0000      0.0000     28.2691
          (      21.0030      0.9588      1.0000 ) (      27.5865      1.0239      1.0000 )
    5     1     992.4994      0.0000     -0.0000         999.0611      0.0000     -0.0000
          2       0.0000    992.4994      0.0000           0.0000    999.0611      0.0000
          3       0.0000      0.0000    985.9652           0.0000      0.0000    992.5921
          (     990.3213      6.5341     -1.0000 ) (     996.9048      6.4690     -1.0000 )
    6     1    3112.8681      0.0000     -0.0000        3119.4299      0.0000     -0.0000
          2       0.0000   3112.8681     -0.0000           0.0000   3119.4299     -0.0000
          3       0.0000      0.0000   3147.6252           0.0000      0.0000   3154.2521
          (    3124.4538     34.7571      1.0000 ) (    3131.0373     34.8222      1.0000 )
    7     1    3112.8681      0.0000     -0.0000        3119.4299      0.0000     -0.0000
          2       0.0000   3112.8681     -0.0000           0.0000   3119.4299     -0.0000
          3       0.0000      0.0000   3147.6252           0.0000      0.0000   3154.2521
          (    3124.4538     34.7571      1.0000 ) (    3131.0373     34.8222      1.0000 )
```

The susceptibility's mean is -52.4. For a cell of 145.6 Å³ that is -0.598×10⁻⁶ by volume, so the sample's own field adds −(8π/3) × (-0.598) = 5.01 ppm. Atom 1's tensor without that term has the diagonal 21.38, 21.07, 21.10, whose mean is 21.18. With the term, and averaged over like atoms, H1 has 26.19 ppm. Like atoms differ by at most 0.00 ppm before they are averaged.

| Site | σ₁₁ | σ₂₂ | σ₃₃ | Isotropic |
| --- | --- | --- | --- | --- |
| H1 | 26.1 | 26.2 | 26.4 | 26.2 |
| H2 | 25.7 | 25.7 | 26.7 | 26.0 |
| Ca1 | 991.0 | 997.5 | 997.5 | 995.3 |
| Rb1 | 3117.8 | 3117.8 | 3152.7 | 3129.5 |

| Site | Atoms | Isotropic shielding (ppm) | Span (ppm) | Skew |
| --- | --- | --- | --- | --- |
| H1 | 2 | 26.2 ± <0.1 | 0.3 ± <0.1 | none |
| H2 | 2 | 26.0 ± <0.1 | 1.1 ± <0.1 | +1.00 |
| Ca1 | 1 | 995.3 ± <0.1 | 6.1 ± 0.4 | -1.00 |
| Rb1 | 2 | 3129.6 ± 0.1 | 35.2 ± 0.4 | +1.00 |

### RbSnH, a competing phase

It has no shieldings, since its least direct gap is under 1 eV, where the response converges too slowly with the k-mesh to be trusted.

### H2, a competing phase

It has no shieldings, since the electrons didn't settle.

### CaH2, a competing phase

Within 0.02 Å its space group is Pnma, and its cell of 12 atoms has these vectors in Å, which fix x, y and z: a₁ = (0.0000, -3.5418, 0.0000); a₂ = (-5.8616, 0.0000, 0.0000); a₃ = (0.0000, 0.0000, -6.7381). Each atom's number in VASP's tables for this cell (a supercell has its own), its site and its fractional coordinates are:

```
  1 H1    0.25000 0.52645 0.32285
  2 H1    0.75000 0.47355 0.67715
  3 H1    0.25000 0.02645 0.17715
  4 H1    0.75000 0.97355 0.82285
  5 H2    0.75000 0.35525 0.07198
  6 H2    0.25000 0.64475 0.92802
  7 H2    0.75000 0.85525 0.42802
  8 H2    0.25000 0.14475 0.57198
  9 Ca1   0.25000 0.26074 0.88858
 10 Ca1   0.75000 0.73926 0.11142
 11 Ca1   0.25000 0.76074 0.61142
 12 Ca1   0.75000 0.23926 0.38858
```

| Site | Atoms in the cell | Neighbours (within 1.2 times either atom's nearest, as they are or scaled by covalent radii, with no atom but hydrogen between; a cation among anions lists only those) |
| --- | --- | --- |
| H1 | 4 | 5 Ca at 2.38–2.59 Å; 6 H at 2.65–2.80 Å |
| H2 | 4 | 4 Ca at 2.23–2.27 Å; 8 H at 2.64–2.80 Å |
| Ca1 | 4 | 9 H at 2.23–2.59 Å |

The main mesh makes the crystal repeat after at least 29.3 Å, with 225 k-points. On it r²SCAN-L's least direct gap is 4.11 eV. VASP's susceptibility, in 10⁻⁶ cm³ per mole of cells, and its tensors, in ppm, are:

```
Approximate magnetic susceptibility, vGv (10^-6 cm^3/mole)
     1        -38.278896          0.000000          0.000000
     2          0.000000        -41.333120          0.000000
     3          0.000000          0.000000        -34.674419

CSA tensor (J. Mason, Solid State Nucl. Magn. Reson. 2, 285 (1993))
  for chemical shielding  (including the isotropic core contribution)
  BDIR labels direction of applied magnetic field (i.e. B0)
  For BDIR==1, B0 along x-axis, etc.
  Induced field listed along cartesian directions for each BDIR
 ------------------------------------------------------------------------------------------
                 EXCLUDING G=0 CONTRIBUTION              INCLUDING G=0 CONTRIBUTION
 ------------------------------------------------------------------------------------------
  ion  BDIR            X           Y           Z                X           Y           Z
          (   iso_shield        span        skew ) (   iso_shield        span        skew )
 ------------------------------------------------------------------------------------------
    1     1      22.1904      0.0000      0.2113          26.4689      0.0000      0.2113
          2      -0.0000     21.9528      0.0000          -0.0000     26.5364      0.0000
          3       0.1995     -0.0000     21.7484           0.1995     -0.0000     25.6606
          (      21.9639      0.6034      0.0550 ) (      26.2220      0.9250     -0.9605 )
    2     1      22.1904      0.0000      0.2113          26.4689      0.0000      0.2113
          2       0.0000     21.9528     -0.0000           0.0000     26.5364     -0.0000
          3       0.1995     -0.0000     21.7484           0.1995     -0.0000     25.6606
          (      21.9639      0.6034      0.0550 ) (      26.2220      0.9250     -0.9605 )
    3     1      22.1904      0.0000     -0.2113          26.4689      0.0000     -0.2113
          2       0.0000     21.9528     -0.0000           0.0000     26.5364     -0.0000
          3      -0.1995      0.0000     21.7484          -0.1995      0.0000     25.6606
          (      21.9639      0.6034      0.0550 ) (      26.2220      0.9250     -0.9605 )
    4     1      22.1904      0.0000     -0.2113          26.4689      0.0000     -0.2113
          2      -0.0000     21.9528      0.0000          -0.0000     26.5364      0.0000
          3      -0.1995      0.0000     21.7484          -0.1995      0.0000     25.6606
          (      21.9639      0.6034      0.0550 ) (      26.2220      0.9250     -0.9605 )
    5     1      21.6585      0.0000      0.0223          25.9371      0.0000      0.0223
          2       0.0000     22.0780      0.0000           0.0000     26.6615      0.0000
          3       0.0746      0.0000     22.1124           0.0746      0.0000     26.0246
          (      21.9496      0.4641     -0.8295 ) (      26.2077      0.7460      0.6500 )
    6     1      21.6585      0.0000      0.0223          25.9371      0.0000      0.0223
          2       0.0000     22.0780      0.0000           0.0000     26.6615      0.0000
          3       0.0746      0.0000     22.1124           0.0746      0.0000     26.0246
          (      21.9496      0.4641     -0.8295 ) (      26.2077      0.7460      0.6500 )
    7     1      21.6585      0.0000     -0.0223          25.9371      0.0000     -0.0223
          2      -0.0000     22.0780     -0.0000          -0.0000     26.6615     -0.0000
          3      -0.0746     -0.0000     22.1124          -0.0746     -0.0000     26.0246
          (      21.9496      0.4641     -0.8295 ) (      26.2077      0.7460      0.6500 )
    8     1      21.6585      0.0000     -0.0223          25.9371      0.0000     -0.0223
          2       0.0000     22.0780     -0.0000           0.0000     26.6615     -0.0000
          3      -0.0746     -0.0000     22.1124          -0.0746     -0.0000     26.0246
          (      21.9496      0.4641     -0.8295 ) (      26.2077      0.7460      0.6500 )
    9     1    1022.1586      0.0000     10.9559        1026.4372      0.0000     10.9559
          2      -0.0000   1019.1166      0.0000          -0.0000   1023.7002      0.0000
          3      24.2402      0.0000   1028.4094          24.2402      0.0000   1032.3215
          (    1023.2282     35.7469      0.3451 ) (    1027.4863     35.6846      0.3183 )
   10     1    1022.1586      0.0000     10.9559        1026.4372      0.0000     10.9559
          2      -0.0000   1019.1166      0.0000          -0.0000   1023.7002      0.0000
          3      24.2402      0.0000   1028.4094          24.2402      0.0000   1032.3215
          (    1023.2282     35.7469      0.3451 ) (    1027.4863     35.6846      0.3183 )
   11     1    1022.1586      0.0000    -10.9559        1026.4372      0.0000    -10.9559
          2      -0.0000   1019.1166      0.0000          -0.0000   1023.7002      0.0000
          3     -24.2402      0.0000   1028.4094         -24.2402      0.0000   1032.3215
          (    1023.2282     35.7469      0.3451 ) (    1027.4863     35.6846      0.3183 )
   12     1    1022.1586      0.0000    -10.9559        1026.4372      0.0000    -10.9559
          2      -0.0000   1019.1166      0.0000          -0.0000   1023.7002      0.0000
          3     -24.2402      0.0000   1028.4094         -24.2402      0.0000   1032.3215
          (    1023.2282     35.7469      0.3451 ) (    1027.4863     35.6846      0.3183 )
```

The susceptibility's mean is -38.1. For a cell of 139.9 Å³ that is -0.452×10⁻⁶ by volume, so the sample's own field adds −(8π/3) × (-0.452) = 3.79 ppm. Atom 1's tensor without that term has the diagonal 22.19, 21.95, 21.75, whose mean is 21.96. With the term, and averaged over like atoms, H1 has 25.75 ppm. Like atoms differ by at most 0.00 ppm before they are averaged.

| Site | σ₁₁ | σ₂₂ | σ₃₃ | Isotropic |
| --- | --- | --- | --- | --- |
| H1 | 25.1 | 26.0 | 26.1 | 25.8 |
| H2 | 25.4 | 25.6 | 26.2 | 25.7 |
| Ca1 | 1011.1 | 1023.2 | 1046.8 | 1027.0 |

The coarser mesh makes the crystal repeat after at least 20.2 Å, with 72 k-points. On it r²SCAN-L's least direct gap is 4.29 eV. VASP's susceptibility, in 10⁻⁶ cm³ per mole of cells, and its tensors, in ppm, are:

```
Approximate magnetic susceptibility, vGv (10^-6 cm^3/mole)
     1        -38.162989          0.000000          0.000000
     2          0.000000        -41.238624          0.000000
     3          0.000000          0.000000        -34.551841

CSA tensor (J. Mason, Solid State Nucl. Magn. Reson. 2, 285 (1993))
  for chemical shielding  (including the isotropic core contribution)
  BDIR labels direction of applied magnetic field (i.e. B0)
  For BDIR==1, B0 along x-axis, etc.
  Induced field listed along cartesian directions for each BDIR
 ------------------------------------------------------------------------------------------
                 EXCLUDING G=0 CONTRIBUTION              INCLUDING G=0 CONTRIBUTION
 ------------------------------------------------------------------------------------------
  ion  BDIR            X           Y           Z                X           Y           Z
          (   iso_shield        span        skew ) (   iso_shield        span        skew )
 ------------------------------------------------------------------------------------------
    1     1      22.1869     -0.0000      0.2107          26.4559     -0.0000      0.2107
          2      -0.0000     21.9479      0.0000          -0.0000     26.5223      0.0000
          3       0.2002      0.0000     21.7484           0.2002      0.0000     25.6495
          (      21.9611      0.6009      0.0660 ) (      26.2092      0.9222     -0.9628 )
    2     1      22.1869     -0.0000      0.2107          26.4559     -0.0000      0.2107
          2      -0.0000     21.9479      0.0000          -0.0000     26.5223      0.0000
          3       0.2002      0.0000     21.7484           0.2002      0.0000     25.6495
          (      21.9611      0.6009      0.0660 ) (      26.2092      0.9222     -0.9628 )
    3     1      22.1869     -0.0000     -0.2107          26.4559     -0.0000     -0.2107
          2      -0.0000     21.9479     -0.0000          -0.0000     26.5223     -0.0000
          3      -0.2002      0.0000     21.7484          -0.2002      0.0000     25.6495
          (      21.9611      0.6009      0.0660 ) (      26.2092      0.9222     -0.9628 )
    4     1      22.1869     -0.0000     -0.2107          26.4559     -0.0000     -0.2107
          2       0.0000     21.9479     -0.0000           0.0000     26.5223     -0.0000
          3      -0.2002      0.0000     21.7484          -0.2002      0.0000     25.6495
          (      21.9611      0.6009      0.0660 ) (      26.2092      0.9222     -0.9628 )
    5     1      21.6556      0.0000      0.0221          25.9246     -0.0000      0.0221
          2      -0.0000     22.0748     -0.0000          -0.0000     26.6493     -0.0000
          3       0.0734     -0.0000     22.1124           0.0734     -0.0000     26.0135
          (      21.9476      0.4666     -0.8178 ) (      26.1958      0.7455      0.6500 )
    6     1      21.6556      0.0000      0.0221          25.9246     -0.0000      0.0221
          2      -0.0000     22.0748     -0.0000          -0.0000     26.6493     -0.0000
          3       0.0734     -0.0000     22.1124           0.0734     -0.0000     26.0135
          (      21.9476      0.4666     -0.8178 ) (      26.1958      0.7455      0.6500 )
    7     1      21.6556      0.0000     -0.0221          25.9246      0.0000     -0.0221
          2      -0.0000     22.0748      0.0000          -0.0000     26.6493      0.0000
          3      -0.0734      0.0000     22.1124          -0.0734      0.0000     26.0135
          (      21.9476      0.4666     -0.8178 ) (      26.1958      0.7455      0.6500 )
    8     1      21.6556      0.0000     -0.0221          25.9246      0.0000     -0.0221
          2       0.0000     22.0748      0.0000           0.0000     26.6493      0.0000
          3      -0.0734      0.0000     22.1124          -0.0734      0.0000     26.0135
          (      21.9476      0.4666     -0.8178 ) (      26.1958      0.7455      0.6500 )
    9     1    1022.3479      0.0000     10.8734        1026.6168      0.0000     10.8734
          2      -0.0000   1019.2480     -0.0000          -0.0000   1023.8225     -0.0000
          3      24.2522      0.0000   1028.5001          24.2522      0.0000   1032.4011
          (    1023.3653     35.6603      0.3464 ) (    1027.6135     35.5987      0.3195 )
   10     1    1022.3479      0.0000     10.8734        1026.6168      0.0000     10.8734
          2       0.0000   1019.2480     -0.0000           0.0000   1023.8225     -0.0000
          3      24.2522      0.0000   1028.5001          24.2522      0.0000   1032.4011
          (    1023.3653     35.6603      0.3464 ) (    1027.6135     35.5987      0.3195 )
   11     1    1022.3479     -0.0000    -10.8734        1026.6168     -0.0000    -10.8734
          2      -0.0000   1019.2480      0.0000          -0.0000   1023.8225      0.0000
          3     -24.2522      0.0000   1028.5001         -24.2522      0.0000   1032.4011
          (    1023.3653     35.6603      0.3464 ) (    1027.6135     35.5987      0.3195 )
   12     1    1022.3479     -0.0000    -10.8734        1026.6168     -0.0000    -10.8734
          2      -0.0000   1019.2480      0.0000          -0.0000   1023.8225      0.0000
          3     -24.2522      0.0000   1028.5001         -24.2522      0.0000   1032.4011
          (    1023.3653     35.6603      0.3464 ) (    1027.6135     35.5987      0.3195 )
```

The susceptibility's mean is -38.0. For a cell of 139.9 Å³ that is -0.451×10⁻⁶ by volume, so the sample's own field adds −(8π/3) × (-0.451) = 3.78 ppm. Atom 1's tensor without that term has the diagonal 22.19, 21.95, 21.75, whose mean is 21.96. With the term, and averaged over like atoms, H1 has 25.74 ppm. Like atoms differ by at most 0.00 ppm before they are averaged.

| Site | σ₁₁ | σ₂₂ | σ₃₃ | Isotropic |
| --- | --- | --- | --- | --- |
| H1 | 25.1 | 26.0 | 26.0 | 25.7 |
| H2 | 25.4 | 25.6 | 26.2 | 25.7 |
| Ca1 | 1011.2 | 1023.3 | 1046.8 | 1027.1 |

| Site | Atoms | Isotropic shielding (ppm) | Span (ppm) | Skew |
| --- | --- | --- | --- | --- |
| H1 | 4 | 25.8 ± <0.1 | 0.9 ± <0.1 | -0.96 |
| H2 | 4 | 25.7 ± <0.1 | 0.7 ± <0.1 | +0.63 |
| Ca1 | 4 | 1027.0 ± 0.1 | 35.7 ± 0.1 | +0.32 |

### Shifts

H's mean shielding in Rb2CaH4 is 26.1 ppm, so H1 has a shift of 26.1 − (24.0) = +2.1 ppm. The others follow in the same way.

| Element | Reference | Its mean shielding (ppm) |
| --- | --- | --- |
| H | Rb2CaH4 | 26.1 |
| Ca | Rb2CaH4 | 995.3 |
| Rb | Rb2CaH4 | 3129.6 |

| Phase | Site | Reference | Shift (ppm) |
| --- | --- | --- | --- |
| S10 | H1 | Rb2CaH4 | +2.1 |
| S10 | H2 | Rb2CaH4 | -2.7 |
| S10 | H3 | Rb2CaH4 | +0.8 |
| S10 | H4 | Rb2CaH4 | -1.8 |
| S10 | H5 | Rb2CaH4 | -1.9 |
| S10 | H6 | Rb2CaH4 | +2.3 |
| S10 | H7 | Rb2CaH4 | -2.5 |
| S10 | H8 | Rb2CaH4 | -1.8 |
| S10 | H9 | Rb2CaH4 | +1.3 |
| S10 | H10 | Rb2CaH4 | +0.3 |
| S10 | H11 | Rb2CaH4 | +0.6 |
| S10 | H12 | Rb2CaH4 | -1.5 |
| S10 | H13 | Rb2CaH4 | +1.7 |
| S10 | H14 | Rb2CaH4 | +1.5 |
| S10 | H15 | Rb2CaH4 | +0.5 |
| S10 | H16 | Rb2CaH4 | +0.7 |
| S10 | H17 | Rb2CaH4 | +0.9 |
| S10 | H18 | Rb2CaH4 | +0.7 |
| S10 | H19 | Rb2CaH4 | +2.5 |
| S10 | H20 | Rb2CaH4 | +1.0 |
| S10 | H21 | Rb2CaH4 | +0.2 |
| S10 | H22 | Rb2CaH4 | -1.2 |
| S10 | H23 | Rb2CaH4 | +0.9 |
| S10 | H24 | Rb2CaH4 | +0.7 |
| S10 | H25 | Rb2CaH4 | +0.5 |
| S10 | H26 | Rb2CaH4 | +0.9 |
| S10 | H27 | Rb2CaH4 | -1.6 |
| Rb2CaH4 | H1 | Rb2CaH4 | -0.1 ± <0.1 |
| Rb2CaH4 | H2 | Rb2CaH4 | +0.1 ± <0.1 |
| CaH2 | H1 | Rb2CaH4 | +0.3 ± <0.1 |
| CaH2 | H2 | Rb2CaH4 | +0.4 ± <0.1 |
| S10 | Ca1 | Rb2CaH4 | +17.1 |
| S10 | Ca2 | Rb2CaH4 | +2.1 |
| S10 | Ca3 | Rb2CaH4 | -2.8 |
| S10 | Ca4 | Rb2CaH4 | -45.4 |
| S10 | Ca5 | Rb2CaH4 | -4.6 |
| CaH2 | Ca1 | Rb2CaH4 | -31.7 ± 0.1 |
| S10 | Rb1 | Rb2CaH4 | -50.1 |
| S10 | Rb2 | Rb2CaH4 | -37.1 |
| S10 | Rb3 | Rb2CaH4 | -17.1 |
| S10 | Rb4 | Rb2CaH4 | +32.3 |
| S10 | Rb5 | Rb2CaH4 | +46.6 |
| S10 | Rb6 | Rb2CaH4 | -26.1 |
| S10 | Rb7 | Rb2CaH4 | -18.6 |
| S10 | Rb8 | Rb2CaH4 | -42.8 |
| S10 | Rb9 | Rb2CaH4 | -40.8 |

### Pictures

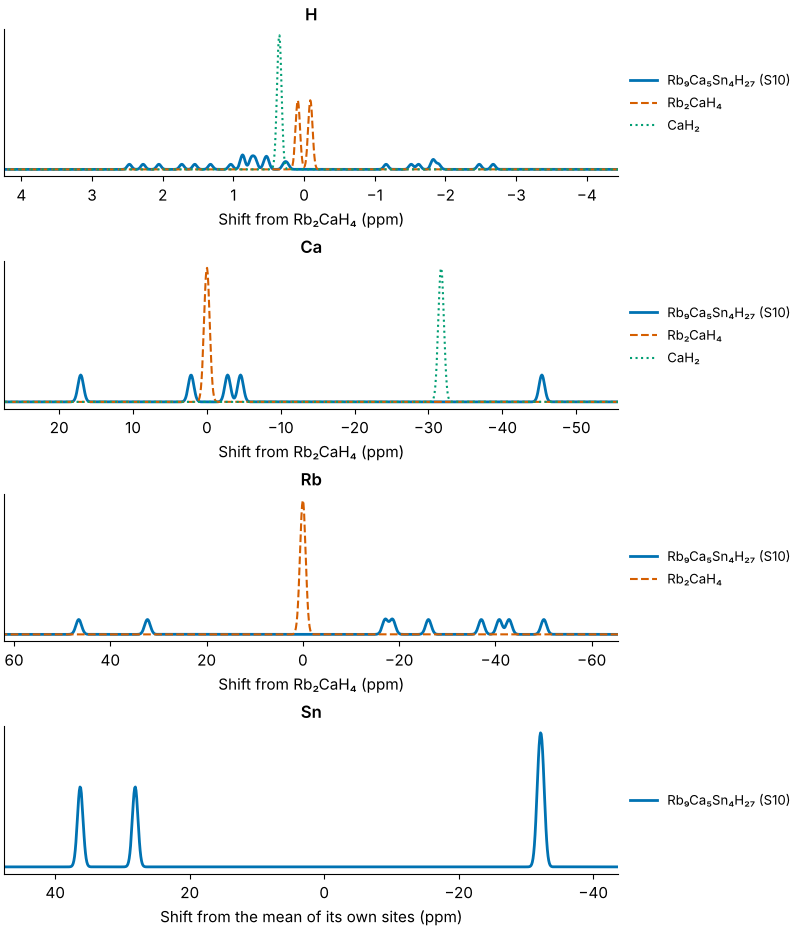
The isotropic NMR lines of Rb9Ca5Sn4H27 (S10) and of its competing phases, as fast spinning would leave them, in r²SCAN-L. Areas follow the numbers of atoms. The widths are only for drawing, and quadrupolar shifts and broadening are left out.

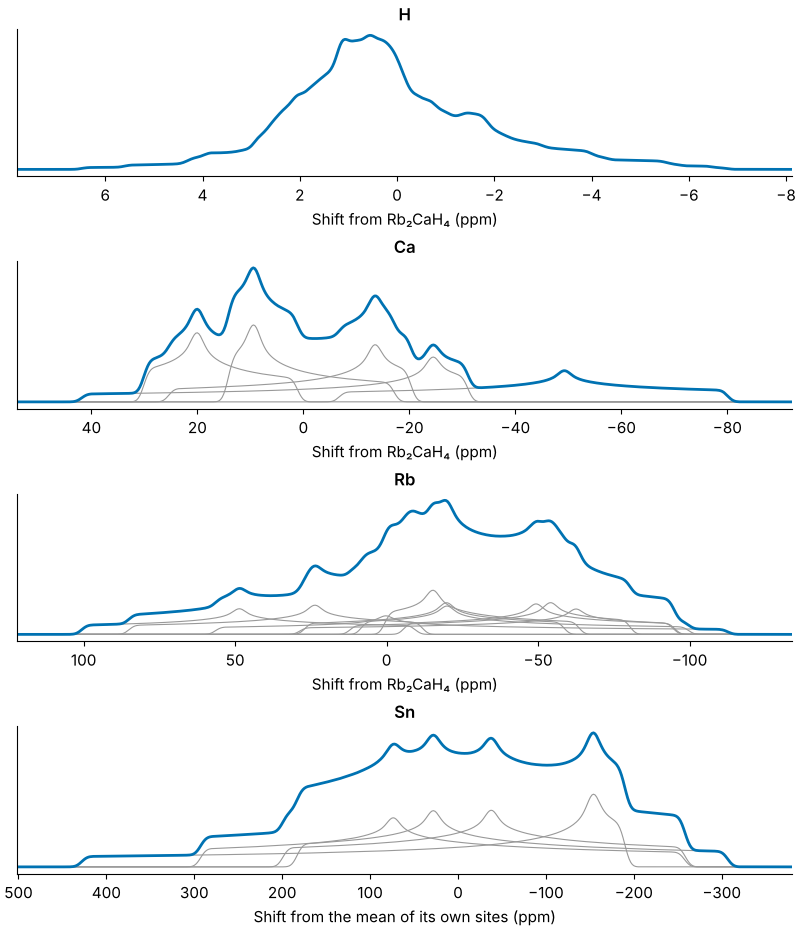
The lines of a powder of Rb9Ca5Sn4H27 (S10) at rest, from the shieldings' anisotropy alone. Thick lines are the sums, and thin ones single sites. Quadrupolar and dipolar broadening are left out.

### Wall times

Each is the whole time from the start to the converged result. Like runs can differ several times over from one machine to another.

```
VASP, r²SCAN-L, NMR shieldings, Rb9Ca5Sn4H27 (S10), 45 atoms, 600 eV, 6 k-points: 149.4 min on 60 virtual CPU cores (Intel(R) Xeon(R) Processor)
VASP, r²SCAN-L, NMR shieldings, Rb2CaH4, 7 atoms, 600 eV, 196 k-points: 2.9 min on 16 virtual CPU cores (AMD EPYC)
VASP, r²SCAN-L, NMR shieldings, Rb2CaH4, 7 atoms, 600 eV, 100 k-points: 1.9 min on 16 virtual CPU cores (AMD EPYC)
VASP, r²SCAN-L, NMR shieldings, CaH2, 12 atoms, 600 eV, 225 k-points: 6.6 min on 16 virtual CPU cores (AMD EPYC)
VASP, r²SCAN-L, NMR shieldings, CaH2, 12 atoms, 600 eV, 72 k-points: 2.4 min on 16 virtual CPU cores (AMD EPYC)
```

## Core-level photoemission of Rb9Ca5Sn4H27, polymorph S10

A core electron's binding energy is the cost of taking it out, and has two parts. The first is the depth of its level in the ground state, which follows the electrostatic potential at the atom. The second is the energy that the other electrons gain as they screen the hole. The second's change between crystals can outweigh the first's, so both are calculated. What the hole adds to the depth is E(hole) − E(ground) + the level in that supercell + the images' correction, or in a metal less the Fermi level in place of that correction. Softer PAW files move the zero of all levels, so a supercell's level differs from that in the crystal's own cell.

The depths come from the crystal's own cell, in r²SCAN at a cutoff of 500 eV, on the structure that r²SCAN+rVV10 relaxed. They are repeated in LAK, a meta-GGA of another design, for an error bar. A level includes exchange and correlation, and feels the potential over its own shell, so its shifts differ from shell to shell, and from those of the electrostatic potential at the core. The holes are made one at a time in supercells, in the same functional at 450 eV with the atoms held, and with softer PAW files for the atoms that only screen. They are made on sites that are picked to differ in depth and in neighbours, and each other site takes the screening of the one that is most like it in both.

Every energy with a hole holds a constant of that atom's PAW file, so the sums below aren't binding energies, and only their differences between crystals or sites have meaning. Each crystal's energies are counted from its own valence top, or from its Fermi level if it has no gap. A spectrometer counts from the Fermi level, whose place in a gap depends on the sample, so a measurement would shift all of one insulator's lines together, and their spacings are the safer test. Spin–orbit partners, multiplets and satellites aren't calculated.

Polymorph S10 has the space group P1 and 45 atoms in its cell.

For reference, Rb2CaH4, RbSnH, H2 and CaH2 are relaxed in the same way and put through the same calculation. They made up the lowest mixture of competing phases at 0 K in the learned potential of the structure search. DFT may favour another mixture, so a sample that split could hold other phases, with other spectra.

### Rb9Ca5Sn4H27, polymorph S10

Within 0.02 Å its space group is P1, and its cell of 45 atoms has these vectors in Å, which fix x, y and z: a₁ = (5.9485, 0.0133, 0.0094); a₂ = (-2.7893, 8.7219, -0.0237); a₃ = (-0.2106, -3.9885, 17.2245). Each atom's number in VASP's tables for this cell (a supercell has its own), its site and its fractional coordinates are:

(This output is printed above, under “Field gradients at the nuclei of Rb9Ca5Sn4H27, polymorph S10”.)

(This table is printed above, under “NMR shieldings of Rb9Ca5Sn4H27, polymorph S10”.)

The ground state in r²SCAN, on a 4×3×2 mesh, where the highest filled level is at 1.2383 and the lowest empty one at 3.2043 eV. Its core levels, by atom, are:

```
       N       E                     dE             d eps       ncg     rms          rms(c)
DAV:  17    -0.410933945596E+03   -0.30367E-05   -0.35705E-05  4910   0.601E-02
   1 F= -.41093395E+03 E0= -.41093395E+03  d E =-.403741E-22

the core state eigenenergies are
   1-
   2-
   3-
   4-
   5-
   6-
   7-
   8-
   9-
  10-
  11-
  12-
  13-
  14-
  15-
  16-
  17-
  18-
  19-
  20-
  21-
  22-
  23-
  24-
  25-
  26-
  27-
  28-  1s  -3981.8150  2s   -418.5438  2p   -339.2875
  29-  1s  -3981.4366  2s   -418.1558  2p   -338.9003
  30-  1s  -3981.3733  2s   -418.0934  2p   -338.8377
  31-  1s  -3981.9078  2s   -418.6059  2p   -339.3528
  32-  1s  -3981.8065  2s   -418.5129  2p   -339.2588
  33-  1s -15108.6872  2s  -2030.7564  2p  -1804.4454  3s   -304.6259  3p   -230.7609
       3d   -108.1815
  34-  1s -15108.7833  2s  -2030.8498  2p  -1804.5392  3s   -304.7142  3p   -230.8491
       3d   -108.2696
  35-  1s -15108.4558  2s  -2030.5265  2p  -1804.2152  3s   -304.4020  3p   -230.5371
       3d   -107.9577
  36-  1s -15108.6909  2s  -2030.7626  2p  -1804.4511  3s   -304.6391  3p   -230.7742
       3d   -108.1949
  37-  1s -15108.5183  2s  -2030.5912  2p  -1804.2796  3s   -304.4700  3p   -230.6051
       3d   -108.0259
  38-  1s -15108.6494  2s  -2030.7165  2p  -1804.4057  3s   -304.5840  3p   -230.7189
       3d   -108.1394
  39-  1s -15109.1115  2s  -2031.1778  2p  -1804.8673  3s   -305.0407  3p   -231.1755
       3d   -108.5961
  40-  1s -15108.8234  2s  -2030.8918  2p  -1804.5809  3s   -304.7589  3p   -230.8938
       3d   -108.3145
  41-  1s -15108.6671  2s  -2030.7347  2p  -1804.4239  3s   -304.6011  3p   -230.7359
       3d   -108.1566
  42-  1s -29118.9324  2s  -4415.6697  2p  -3969.4789  3s   -857.8460  3p   -710.8222
       3d   -484.5592  4s   -135.0120  4p    -90.0864
  43-  1s -29119.0416  2s  -4415.7734  2p  -3969.5830  3s   -857.9480  3p   -710.9241
       3d   -484.6610  4s   -135.1130  4p    -90.1875
  44-  1s -29118.9354  2s  -4415.6680  2p  -3969.4775  3s   -857.8438  3p   -710.8200
       3d   -484.5568  4s   -135.0103  4p    -90.0848
  45-  1s -29118.8827  2s  -4415.6212  2p  -3969.4303  3s   -857.7952  3p   -710.7714
       3d   -484.5089  4s   -134.9553  4p    -90.0288
```

The ground state in LAK, on a 4×3×2 mesh, where the highest filled level is at 1.3455 and the lowest empty one at 3.2853 eV. Its core levels, by atom, are:

```
       N       E                     dE             d eps       ncg     rms          rms(c)
DAV:  79     0.146779512188E+03    0.47860E-05   -0.37925E-06  2640   0.284E-02
   1 F= 0.14677951E+03 E0= 0.14677951E+03  d E =-.716416E-20

the core state eigenenergies are
   1-
   2-
   3-
   4-
   5-
   6-
   7-
   8-
   9-
  10-
  11-
  12-
  13-
  14-
  15-
  16-
  17-
  18-
  19-
  20-
  21-
  22-
  23-
  24-
  25-
  26-
  27-
  28-  1s  -3988.6068  2s   -421.7980  2p   -342.6901
  29-  1s  -3988.2348  2s   -421.4162  2p   -342.3092
  30-  1s  -3988.1680  2s   -421.3508  2p   -342.2436
  31-  1s  -3988.7230  2s   -421.8812  2p   -342.7766
  32-  1s  -3988.6080  2s   -421.7761  2p   -342.6704
  33-  1s -15124.5501  2s  -2038.9985  2p  -1813.5721  3s   -308.4550  3p   -234.3508
       3d   -111.2121
  34-  1s -15124.6736  2s  -2039.1189  2p  -1813.6928  3s   -308.5696  3p   -234.4653
       3d   -111.3264
  35-  1s -15124.3213  2s  -2038.7732  2p  -1813.3461  3s   -308.2390  3p   -234.1350
       3d   -110.9963
  36-  1s -15124.5440  2s  -2038.9969  2p  -1813.5698  3s   -308.4639  3p   -234.3599
       3d   -111.2213
  37-  1s -15124.3607  2s  -2038.8156  2p  -1813.3882  3s   -308.2862  3p   -234.1824
       3d   -111.0439
  38-  1s -15124.5535  2s  -2039.0015  2p  -1813.5750  3s   -308.4594  3p   -234.3552
       3d   -111.2164
  39-  1s -15125.0111  2s  -2039.4560  2p  -1814.0301  3s   -308.9055  3p   -234.8011
       3d   -111.6623
  40-  1s -15124.6878  2s  -2039.1352  2p  -1813.7089  3s   -308.5891  3p   -234.4849
       3d   -111.3462
  41-  1s -15124.5568  2s  -2039.0035  2p  -1813.5773  3s   -308.4568  3p   -234.3526
       3d   -111.2138
  42-  1s -29140.8273  2s  -4427.7146  2p  -3982.5566  3s   -862.4255  3p   -715.4874
       3d   -489.7081  4s   -136.9985  4p    -91.9692
  43-  1s -29140.9416  2s  -4427.8218  2p  -3982.6643  3s   -862.5287  3p   -715.5906
       3d   -489.8114  4s   -137.0962  4p    -92.0666
  44-  1s -29140.8451  2s  -4427.7267  2p  -3982.5691  3s   -862.4351  3p   -715.4970
       3d   -489.7177  4s   -137.0048  4p    -91.9751
  45-  1s -29140.7881  2s  -4427.6749  2p  -3982.5170  3s   -862.3835  3p   -715.4454
       3d   -489.6664  4s   -136.9516  4p    -91.9211
```

A level's depth is the highest filled level less its own energy:

| Site | Shell | Depth in r²SCAN (eV) | Depth in LAK (eV) |
| --- | --- | --- | --- |
| Ca1 | 2p | 340.526 | 344.036 |
| Ca2 | 2p | 340.139 | 343.655 |
| Ca3 | 2p | 340.076 | 343.589 |
| Ca4 | 2p | 340.591 | 344.122 |
| Ca5 | 2p | 340.497 | 344.016 |
| Rb1 | 3d | 109.420 | 112.558 |
| Rb2 | 3d | 109.508 | 112.672 |
| Rb3 | 3d | 109.196 | 112.342 |
| Rb4 | 3d | 109.433 | 112.567 |
| Rb5 | 3d | 109.264 | 112.389 |
| Rb6 | 3d | 109.378 | 112.562 |
| Rb7 | 3d | 109.834 | 113.008 |
| Rb8 | 3d | 109.553 | 112.692 |
| Rb9 | 3d | 109.395 | 112.559 |
| Sn1 | 3d | 485.797 | 491.054 |
| Sn2 | 3d | 485.899 | 491.157 |
| Sn3 | 3d | 485.795 | 491.063 |
| Sn4 | 3d | 485.747 | 491.012 |

Its holes are made in a supercell of 90 atoms, in which a hole's images lie at least 9.3 Å away. The electron leaves the cell, whose charge a uniform background cancels.

The charge's images are screened by the electrons' permittivity, which r²SCAN gives, for independent particles and at zero frequency, as:

```
  frequency dependent      REAL DIELECTRIC FUNCTION (independent particle, no local field effects) density-density
     E(ev)        X           Y           Z
  ------------------------------------------------
    0.000000    3.514265    4.319243    3.689512
```

Only the diagonal is shown and used.

With it, Ewald's sum for a point charge in this supercell gives 0.380 eV, which the images have taken off the hole's energy and is added back.

A hole in Ca1's 2p shell, on a 3×2×2 mesh. The hole pulls an empty level down to the valence top or below it, and the gap, which is negative if an empty level of one spin lies under a filled one of the other, goes from 1.95 to 0.03 eV. Electrons flow into that level, and the charge may spread. The settings with the hole are below, and then the last cycles without it and with it.

```
ENCUT = 450
LREAL = Auto
NBANDS = 161
ISMEAR = 0
SIGMA = 0.03
NELECT = 294.0
METAGGA = R2SCAN
ICORELEVEL = 2
CLNT = 2
CLN = 2
CLL = 1
CLZ = 1

       N       E                     dE             d eps       ncg     rms          rms(c)
DAV:  30    -0.735888449033E+03   -0.14824E-02   -0.81866E-03  3250   0.271E-01    0.413E-01
DAV:  31    -0.735888410801E+03    0.38232E-04   -0.28436E-04  2600   0.733E-02
   1 F= -.73588841E+03 E0= -.73588841E+03  d E =-.117917E-20
the core state eigenenergies are
  55-  1s  -3983.7278  2s   -420.4825  2p   -341.2236

       N       E                     dE             d eps       ncg     rms          rms(c)
DAV:   5    -0.901848155953E+03    0.20682E-03   -0.37831E-04  2230   0.467E-02    0.181E-01
DAV:   6    -0.901848174239E+03   -0.18286E-04   -0.88179E-05  1960   0.410E-02
   1 F= -.90184817E+03 E0= -.90184399E+03  d E =-.836269E-02
```

VASP's list of core levels for the supercell without the hole has it at -341.2236 eV. So the hole adds (-901.844) − (-735.888) + (-341.224) + 0.380 = -506.799 eV to the level's depth.

A hole in Ca2's 2p shell, on a 3×2×2 mesh. The hole pulls an empty level down to the valence top or below it, and the gap, which is negative if an empty level of one spin lies under a filled one of the other, goes from 1.95 to 0.04 eV. Electrons flow into that level, and the charge may spread. The settings with the hole are below, and then the last cycles without it and with it.

```
ENCUT = 450
LREAL = Auto
NBANDS = 161
ISMEAR = 0
SIGMA = 0.03
NELECT = 294.0
METAGGA = R2SCAN
ICORELEVEL = 2
CLNT = 2
CLN = 2
CLL = 1
CLZ = 1

       N       E                     dE             d eps       ncg     rms          rms(c)
DAV:  34    -0.735885296060E+03    0.13918E-03   -0.14822E-04  1790   0.534E-02    0.216E-01
DAV:  35    -0.735885300945E+03   -0.48850E-05   -0.51376E-05  1470   0.351E-02
   1 F= -.73588530E+03 E0= -.73588530E+03  d E =-.231367E-28
the core state eigenenergies are
  55-  1s  -3983.3176  2s   -420.0295  2p   -340.7747

       N       E                     dE             d eps       ncg     rms          rms(c)
DAV: 188    -0.902250379954E+03   -0.40438E-03   -0.16326E-03  2670   0.102E-01    0.325E-01
DAV: 189    -0.902250383053E+03   -0.30985E-05   -0.55643E-05  1870   0.305E-02
   1 F= -.90225038E+03 E0= -.90224706E+03  d E =-.663827E-02
```

VASP's list of core levels for the supercell without the hole has it at -340.7747 eV. So the hole adds (-902.247) − (-735.885) + (-340.775) + 0.380 = -506.756 eV to the level's depth.

A hole in Ca3's 2p shell, on a 3×2×2 mesh. The hole pulls an empty level down to the valence top or below it, and the gap, which is negative if an empty level of one spin lies under a filled one of the other, goes from 1.95 to 0.05 eV. Electrons flow into that level, and the charge may spread. The settings with the hole are below, and then the last cycles without it and with it.

```
ENCUT = 450
LREAL = Auto
NBANDS = 161
ISMEAR = 0
SIGMA = 0.03
NELECT = 294.0
METAGGA = R2SCAN
ICORELEVEL = 2
CLNT = 2
CLN = 2
CLL = 1
CLZ = 1

       N       E                     dE             d eps       ncg     rms          rms(c)
DAV:  10    -0.735886069353E+03   -0.16387E-03   -0.20562E-03  3410   0.164E-01    0.276E-01
DAV:  11    -0.735886010411E+03    0.58941E-04   -0.29374E-04  2920   0.757E-02
   1 F= -.73588601E+03 E0= -.73588601E+03  d E =-.169591E-28
the core state eigenenergies are
  55-  1s  -3983.1197  2s   -419.8576  2p   -340.5999

       N       E                     dE             d eps       ncg     rms          rms(c)
DAV:  19    -0.902314862010E+03   -0.28605E-03   -0.16227E-03  2980   0.109E-01    0.401E-01
DAV:  20    -0.902314877511E+03   -0.15501E-04   -0.42665E-05  1920   0.253E-02
   1 F= -.90231488E+03 E0= -.90231234E+03  d E =-.508258E-02
```

VASP's list of core levels for the supercell without the hole has it at -340.5999 eV. So the hole adds (-902.312) − (-735.886) + (-340.600) + 0.380 = -506.646 eV to the level's depth.

The hole in Ca4 gave nothing, since the electrons didn't settle.

The hole in Ca5 gave nothing, since the electrons didn't settle.

A hole in Rb1's 3d shell, on a 3×2×2 mesh. The settings with the hole are below, and then the last cycles without it and with it.

```
ENCUT = 450
LREAL = Auto
NBANDS = 161
ISMEAR = 0
SIGMA = 0.03
NELECT = 294.0
METAGGA = R2SCAN
ICORELEVEL = 2
CLNT = 3
CLN = 3
CLL = 2
CLZ = 1

       N       E                     dE             d eps       ncg     rms          rms(c)
DAV:  11    -0.733207706513E+03    0.14851E-03   -0.54088E-04  2696   0.904E-02    0.304E-01
DAV:  12    -0.733207728299E+03   -0.21786E-04   -0.38879E-04  2568   0.542E-02
   1 F= -.73320773E+03 E0= -.73320773E+03  d E =-.885611E-18
the core state eigenenergies are
  65-  1s -15110.4767  2s  -2032.5440  2p  -1806.2332  3s   -306.4102  3p   -232.5451
       3d   -109.9656

       N       E                     dE             d eps       ncg     rms          rms(c)
DAV:  26    -0.833672888055E+03    0.12027E-03   -0.71593E-04  2688   0.845E-02    0.208E-01
DAV:  27    -0.833672836558E+03    0.51498E-04   -0.24367E-04  2008   0.614E-02
   1 F= -.83367284E+03 E0= -.83367284E+03  d E =-.107661E-33
```

VASP's list of core levels for the supercell without the hole has it at -109.9656 eV. So the hole adds (-833.673) − (-733.208) + (-109.966) + 0.380 = -210.050 eV to the level's depth.

A hole in Rb2's 3d shell, on a 3×2×2 mesh. The settings with the hole are below, and then the last cycles without it and with it.

```
ENCUT = 450
LREAL = Auto
NBANDS = 161
ISMEAR = 0
SIGMA = 0.03
NELECT = 294.0
METAGGA = R2SCAN
ICORELEVEL = 2
CLNT = 3
CLN = 3
CLL = 2
CLZ = 1

       N       E                     dE             d eps       ncg     rms          rms(c)
DAV:  21    -0.733202687018E+03   -0.22998E-03   -0.49631E-03  3048   0.212E-01    0.469E-01
DAV:  22    -0.733202699512E+03   -0.12494E-04   -0.31834E-04  2272   0.647E-02
   1 F= -.73320270E+03 E0= -.73320270E+03  d E =-.517858E-18
the core state eigenenergies are
  65-  1s -15110.5303  2s  -2032.6000  2p  -1806.2890  3s   -306.4696  3p   -232.6045
       3d   -110.0251

       N       E                     dE             d eps       ncg     rms          rms(c)
DAV:  29    -0.833611661998E+03   -0.18194E-03   -0.19263E-03  3112   0.132E-01    0.111E-01
DAV:  30    -0.833611623003E+03    0.38995E-04   -0.49645E-05  1728   0.300E-02
   1 F= -.83361162E+03 E0= -.83361162E+03  d E =-.400548E-30
```

VASP's list of core levels for the supercell without the hole has it at -110.0251 eV. So the hole adds (-833.612) − (-733.203) + (-110.025) + 0.380 = -210.054 eV to the level's depth.

A hole in Rb3's 3d shell, on a 3×2×2 mesh. The settings with the hole are below, and then the last cycles without it and with it.

```
ENCUT = 450
LREAL = Auto
NBANDS = 161
ISMEAR = 0
SIGMA = 0.03
NELECT = 294.0
METAGGA = R2SCAN
ICORELEVEL = 2
CLNT = 3
CLN = 3
CLL = 2
CLZ = 1

       N       E                     dE             d eps       ncg     rms          rms(c)
DAV:   4    -0.733211588252E+03   -0.19447E-04   -0.21571E-05  1536   0.212E-02    0.118E-01
DAV:   5    -0.733211580499E+03    0.77528E-05   -0.11338E-05  1536   0.143E-02
   1 F= -.73321158E+03 E0= -.73321158E+03  d E =-.117101E-24
the core state eigenenergies are
  65-  1s -15110.2432  2s  -2032.3132  2p  -1806.0020  3s   -306.1877  3p   -232.3227
       3d   -109.7433

       N       E                     dE             d eps       ncg     rms          rms(c)
DAV:   4    -0.834050868218E+03    0.20980E-04   -0.21151E-05  1664   0.191E-02    0.904E-03
DAV:   5    -0.834050868950E+03   -0.73191E-06   -0.12672E-05  1576   0.140E-02
   1 F= -.83405087E+03 E0= -.83405087E+03  d E =-.391143E-16
```

VASP's list of core levels for the supercell without the hole has it at -109.7433 eV. So the hole adds (-834.051) − (-733.212) + (-109.743) + 0.380 = -210.202 eV to the level's depth.

A hole in Rb4's 3d shell, on a 3×2×2 mesh. The settings with the hole are below, and then the last cycles without it and with it.

```
ENCUT = 450
LREAL = Auto
NBANDS = 161
ISMEAR = 0
SIGMA = 0.03
NELECT = 294.0
METAGGA = R2SCAN
ICORELEVEL = 2
CLNT = 3
CLN = 3
CLL = 2
CLZ = 1

       N       E                     dE             d eps       ncg     rms          rms(c)
DAV:  11    -0.733211433374E+03    0.13367E-03   -0.44944E-04  2648   0.912E-02    0.362E-01
DAV:  12    -0.733211458606E+03   -0.25232E-04   -0.36091E-04  2448   0.524E-02
   1 F= -.73321146E+03 E0= -.73321146E+03  d E =-.697387E-18
the core state eigenenergies are
  65-  1s -15110.4966  2s  -2032.5654  2p  -1806.2543  3s   -306.4368  3p   -232.5718
       3d   -109.9922

       N       E                     dE             d eps       ncg     rms          rms(c)
DAV:  21    -0.833792525204E+03   -0.15159E-03   -0.39675E-03  3184   0.177E-01    0.211E-01
DAV:  22    -0.833792516227E+03    0.89763E-05   -0.21478E-04  2112   0.607E-02
   1 F= -.83379252E+03 E0= -.83379252E+03  d E =-.287161E-32
```

VASP's list of core levels for the supercell without the hole has it at -109.9922 eV. So the hole adds (-833.793) − (-733.211) + (-109.992) + 0.380 = -210.193 eV to the level's depth.

A hole in Rb5's 3d shell, on a 3×2×2 mesh. The settings with the hole are below, and then the last cycles without it and with it.

```
ENCUT = 450
LREAL = Auto
NBANDS = 161
ISMEAR = 0
SIGMA = 0.03
NELECT = 294.0
METAGGA = R2SCAN
ICORELEVEL = 2
CLNT = 3
CLN = 3
CLL = 2
CLZ = 1

       N       E                     dE             d eps       ncg     rms          rms(c)
DAV:  11    -0.733211777715E+03    0.12474E-03   -0.45117E-04  2408   0.934E-02    0.382E-01
DAV:  12    -0.733211807348E+03   -0.29634E-04   -0.38167E-04  2528   0.527E-02
   1 F= -.73321181E+03 E0= -.73321181E+03  d E =-.143340E-19
the core state eigenenergies are
  65-  1s -15110.3189  2s  -2032.3893  2p  -1806.0780  3s   -306.2638  3p   -232.3989
       3d   -109.8194

       N       E                     dE             d eps       ncg     rms          rms(c)
DAV:   4    -0.833944158243E+03    0.26901E-05   -0.22294E-05  1536   0.212E-02    0.138E-02
DAV:   5    -0.833944160393E+03   -0.21503E-05   -0.14213E-05  1536   0.155E-02
   1 F= -.83394416E+03 E0= -.83394416E+03  d E =-.109859E-14
```

VASP's list of core levels for the supercell without the hole has it at -109.8194 eV. So the hole adds (-833.944) − (-733.212) + (-109.819) + 0.380 = -210.171 eV to the level's depth.

A hole in Rb6's 3d shell, on a 3×2×2 mesh. The settings with the hole are below, and then the last cycles without it and with it.

```
ENCUT = 450
LREAL = Auto
NBANDS = 161
ISMEAR = 0
SIGMA = 0.03
NELECT = 294.0
METAGGA = R2SCAN
ICORELEVEL = 2
CLNT = 3
CLN = 3
CLL = 2
CLZ = 1

       N       E                     dE             d eps       ncg     rms          rms(c)
DAV:  22    -0.733203670031E+03   -0.43578E-04   -0.47732E-03  3216   0.202E-01    0.489E-01
DAV:  23    -0.733203690038E+03   -0.20007E-04   -0.25355E-04  2136   0.592E-02
   1 F= -.73320369E+03 E0= -.73320369E+03  d E =-.662856E-20
the core state eigenenergies are
  65-  1s -15110.3999  2s  -2032.4684  2p  -1806.1574  3s   -306.3380  3p   -232.4729
       3d   -109.8934

       N       E                     dE             d eps       ncg     rms          rms(c)
DAV:   4    -0.833860606826E+03    0.33854E-04   -0.28315E-05  1752   0.186E-02    0.959E-03
DAV:   5    -0.833860610108E+03   -0.32823E-05   -0.10902E-05  1568   0.130E-02
   1 F= -.83386061E+03 E0= -.83386061E+03  d E =-.372151E-32
```

VASP's list of core levels for the supercell without the hole has it at -109.8934 eV. So the hole adds (-833.861) − (-733.204) + (-109.893) + 0.380 = -210.170 eV to the level's depth.

A hole in Rb7's 3d shell, on a 3×2×2 mesh. The settings with the hole are below, and then the last cycles without it and with it.

```
ENCUT = 450
LREAL = Auto
NBANDS = 161
ISMEAR = 0
SIGMA = 0.03
NELECT = 294.0
METAGGA = R2SCAN
ICORELEVEL = 2
CLNT = 3
CLN = 3
CLL = 2
CLZ = 1

       N       E                     dE             d eps       ncg     rms          rms(c)
DAV:  11    -0.733199767797E+03    0.11900E-03   -0.12667E-04  1752   0.457E-02    0.124E-01
DAV:  12    -0.733199720751E+03    0.47046E-04   -0.21987E-04  2208   0.575E-02
   1 F= -.73319972E+03 E0= -.73319972E+03  d E =-.943657E-16
the core state eigenenergies are
  65-  1s -15110.8748  2s  -2032.9406  2p  -1806.6301  3s   -306.8027  3p   -232.9374
       3d   -110.3579

       N       E                     dE             d eps       ncg     rms          rms(c)
DAV:  27    -0.833284527978E+03    0.12001E-03   -0.32053E-04  2264   0.917E-02    0.731E-02
DAV:  28    -0.833284525741E+03    0.22373E-05   -0.98284E-05  1536   0.460E-02
   1 F= -.83328453E+03 E0= -.83328453E+03  d E =-.111283E-27
```

VASP's list of core levels for the supercell without the hole has it at -110.3579 eV. So the hole adds (-833.285) − (-733.200) + (-110.358) + 0.380 = -210.062 eV to the level's depth.

A hole in Rb9's 3d shell, on a 3×2×2 mesh. The settings with the hole are below, and then the last cycles without it and with it.

```
ENCUT = 450
LREAL = Auto
NBANDS = 161
ISMEAR = 0
SIGMA = 0.03
NELECT = 294.0
METAGGA = R2SCAN
ICORELEVEL = 2
CLNT = 3
CLN = 3
CLL = 2
CLZ = 1

       N       E                     dE             d eps       ncg     rms          rms(c)
DAV:   4    -0.733202944096E+03   -0.61955E-04   -0.33417E-05  1536   0.301E-02    0.982E-02
DAV:   5    -0.733202943975E+03    0.12051E-06   -0.93455E-06  1536   0.120E-02
   1 F= -.73320294E+03 E0= -.73320294E+03  d E =-.102130E-19
the core state eigenenergies are
  65-  1s -15110.4484  2s  -2032.5155  2p  -1806.2048  3s   -306.3810  3p   -232.5159
       3d   -109.9364

       N       E                     dE             d eps       ncg     rms          rms(c)
DAV:  21    -0.833755570008E+03   -0.30239E-03   -0.30579E-03  2968   0.156E-01    0.317E-01
DAV:  22    -0.833755538018E+03    0.31991E-04   -0.93898E-05  1824   0.332E-02
   1 F= -.83375554E+03 E0= -.83375554E+03  d E =-.232201E-23
```

VASP's list of core levels for the supercell without the hole has it at -109.9364 eV. So the hole adds (-833.756) − (-733.203) + (-109.936) + 0.380 = -210.109 eV to the level's depth.

A hole in Sn2's 3d shell, on a 3×2×2 mesh. The settings with the hole are below, and then the last cycles without it and with it.

```
ENCUT = 450
LREAL = Auto
NBANDS = 165
ISMEAR = 0
SIGMA = 0.03
NELECT = 302.0
METAGGA = R2SCAN
ICORELEVEL = 2
CLNT = 4
CLN = 3
CLL = 2
CLZ = 1

       N       E                     dE             d eps       ncg     rms          rms(c)
DAV:  19    -0.730973034077E+03    0.53802E-03   -0.20244E-03  2372   0.180E-01    0.677E-02
DAV:  20    -0.730973023521E+03    0.10556E-04   -0.44241E-04  2436   0.949E-02
   1 F= -.73097302E+03 E0= -.73097302E+03  d E =-.952465E-12
the core state eigenenergies are
  83-  1s -29120.8845  2s  -4417.6168  2p  -3971.4264  3s   -859.7910  3p   -712.7672
       3d   -486.5041  4s   -136.9554  4p    -92.0301

       N       E                     dE             d eps       ncg     rms          rms(c)
DAV:  14    -0.978479472702E+03    0.17241E-03   -0.11969E-03  3310   0.148E-01    0.362E-02
DAV:  15    -0.978479426105E+03    0.46596E-04   -0.48166E-04  2674   0.916E-02
   1 F= -.97847943E+03 E0= -.97847943E+03  d E =-.154125E-21
```

VASP's list of core levels for the supercell without the hole has it at -486.5041 eV. So the hole adds (-978.479) − (-730.973) + (-486.504) + 0.380 = -733.630 eV to the level's depth.

A hole in Sn3's 3d shell, on a 3×2×2 mesh. The settings with the hole are below, and then the last cycles without it and with it.

```
ENCUT = 450
LREAL = Auto
NBANDS = 165
ISMEAR = 0
SIGMA = 0.03
NELECT = 302.0
METAGGA = R2SCAN
ICORELEVEL = 2
CLNT = 4
CLN = 3
CLL = 2
CLZ = 1

       N       E                     dE             d eps       ncg     rms          rms(c)
DAV:  17    -0.730969791350E+03   -0.12612E-03   -0.14886E-03  2616   0.114E-01    0.931E-02
DAV:  18    -0.730969789875E+03    0.14750E-05   -0.59096E-05  1688   0.678E-02
   1 F= -.73096979E+03 E0= -.73096979E+03  d E =-.696770E-13
the core state eigenenergies are
  83-  1s -29120.7749  2s  -4417.5080  2p  -3971.3174  3s   -859.6843  3p   -712.6604
       3d   -486.3972  4s   -136.8516  4p    -91.9264

       N       E                     dE             d eps       ncg     rms          rms(c)
DAV:  15    -0.978626614990E+03    0.28971E-03   -0.15239E-03  3440   0.211E-01    0.407E-02
DAV:  16    -0.978626631000E+03   -0.16010E-04   -0.64623E-04  2732   0.108E-01
   1 F= -.97862663E+03 E0= -.97862663E+03  d E =-.138572E-25
```

VASP's list of core levels for the supercell without the hole has it at -486.3972 eV. So the hole adds (-978.627) − (-730.970) + (-486.397) + 0.380 = -733.674 eV to the level's depth.

A hole in Sn4's 3d shell, on a 3×2×2 mesh. The settings with the hole are below, and then the last cycles without it and with it.

```
ENCUT = 450
LREAL = Auto
NBANDS = 165
ISMEAR = 0
SIGMA = 0.03
NELECT = 302.0
METAGGA = R2SCAN
ICORELEVEL = 2
CLNT = 4
CLN = 3
CLL = 2
CLZ = 1

       N       E                     dE             d eps       ncg     rms          rms(c)
DAV:  12    -0.730974432692E+03    0.61642E-03   -0.31282E-03  3200   0.166E-01    0.118E-01
DAV:  13    -0.730974507019E+03   -0.74327E-04   -0.76553E-04  2776   0.988E-02
   1 F= -.73097451E+03 E0= -.73097451E+03  d E =-.169698E-11
the core state eigenenergies are
  83-  1s -29120.7321  2s  -4417.4704  2p  -3971.2796  3s   -859.6441  3p   -712.6203
       3d   -486.3578  4s   -136.8033  4p    -91.8767

       N       E                     dE             d eps       ncg     rms          rms(c)
DAV:  15    -0.978634942323E+03    0.22888E-03   -0.12359E-03  3528   0.167E-01    0.330E-02
DAV:  16    -0.978634980580E+03   -0.38257E-04   -0.56489E-04  2518   0.101E-01
   1 F= -.97863498E+03 E0= -.97863498E+03  d E =-.411089E-17
```

VASP's list of core levels for the supercell without the hole has it at -486.3578 eV. So the hole adds (-978.635) − (-730.975) + (-486.358) + 0.380 = -733.638 eV to the level's depth.

| Site | Depth (eV) | Hole taken from | What it adds (eV) | Sum (eV) |
| --- | --- | --- | --- | --- |
| Ca1 | 340.526 | Ca1 | -506.799 | -166.273 |
| Ca2 | 340.139 | Ca2 | -506.756 | -166.618 |
| Ca3 | 340.076 | Ca3 | -506.646 | -166.570 |
| Ca4 | 340.591 | Ca2 | -506.756 | -166.165 |
| Ca5 | 340.497 | Ca2 | -506.756 | -166.259 |
| Rb1 | 109.420 | Rb1 | -210.050 | -100.631 |
| Rb2 | 109.508 | Rb2 | -210.054 | -100.546 |
| Rb3 | 109.196 | Rb3 | -210.202 | -101.006 |
| Rb4 | 109.433 | Rb4 | -210.193 | -100.760 |
| Rb5 | 109.264 | Rb5 | -210.171 | -100.907 |
| Rb6 | 109.378 | Rb6 | -210.170 | -100.792 |
| Rb7 | 109.834 | Rb7 | -210.062 | -100.228 |
| Rb8 | 109.553 | Rb1 | -210.050 | -100.498 |
| Rb9 | 109.395 | Rb9 | -210.109 | -100.714 |
| Sn1 | 485.797 | Sn2 | -733.630 | -247.833 |
| Sn2 | 485.899 | Sn2 | -733.630 | -247.731 |
| Sn3 | 485.795 | Sn3 | -733.674 | -247.879 |
| Sn4 | 485.747 | Sn4 | -733.638 | -247.891 |

### Rb2CaH4, a competing phase

Within 0.02 Å its space group is I4/mmm, and its cell of 7 atoms has these vectors in Å, which fix x, y and z: a₁ = (0.0000, -4.4539, 0.0000); a₂ = (-4.4539, 0.0000, 0.0000); a₃ = (2.2270, -2.2270, -7.3411). Each atom's number in VASP's tables for this cell (a supercell has its own), its site and its fractional coordinates are:

```
  1 H1    0.00000 0.50000 0.00000
  2 H1    0.50000 0.00000 0.00000
  3 H2    0.84359 0.15641 0.31283
  4 H2    0.15641 0.84359 0.68717
  5 Ca1   0.00000 0.00000 0.00000
  6 Rb1   0.64780 0.35220 0.70440
  7 Rb1   0.35220 0.64780 0.29560
```

(This table is printed above, under “NMR shieldings of Rb9Ca5Sn4H27, polymorph S10”.)

The ground state in r²SCAN, on a 6×6×3 mesh, where the highest filled level is at -0.2348 and the lowest empty one at 3.5426 eV. Its core levels, by atom, are:

```
       N       E                     dE             d eps       ncg     rms          rms(c)
DAV:   9    -0.611218802064E+02    0.31069E-06   -0.40460E-06  1272   0.113E-02
   1 F= -.61121880E+02 E0= -.61121880E+02  d E =-.129319E-26

the core state eigenenergies are
   1-
   2-
   3-
   4-
   5-  1s  -3981.6909  2s   -418.4375  2p   -339.1795
   6-  1s -15108.5648  2s  -2030.6360  2p  -1804.3247  3s   -304.5092  3p   -230.6442
       3d   -108.0650
   7-  1s -15108.5648  2s  -2030.6360  2p  -1804.3247  3s   -304.5092  3p   -230.6442
       3d   -108.0650
```

The ground state in LAK, on a 6×6×3 mesh, where the highest filled level is at -0.2738 and the lowest empty one at 3.5642 eV. Its core levels, by atom, are:

```
       N       E                     dE             d eps       ncg     rms          rms(c)
DAV:  22     0.150383676256E+02   -0.65101E-06   -0.17384E-06  1136   0.932E-03
   1 F= 0.15038368E+02 E0= 0.15038368E+02  d E =-.195799E-30

the core state eigenenergies are
   1-
   2-
   3-
   4-
   5-  1s  -3988.5246  2s   -421.7298  2p   -342.6208
   6-  1s -15124.4687  2s  -2038.9185  2p  -1813.4919  3s   -308.3778  3p   -234.2737
       3d   -111.1351
   7-  1s -15124.4687  2s  -2038.9185  2p  -1813.4919  3s   -308.3778  3p   -234.2737
       3d   -111.1351
```

A level's depth is the highest filled level less its own energy:

| Site | Shell | Depth in r²SCAN (eV) | Depth in LAK (eV) |
| --- | --- | --- | --- |
| Ca1 | 2p | 338.945 | 342.347 |
| Rb1 | 3d | 107.830 | 110.861 |

Its holes are made in a supercell of 35 atoms, in which a hole's images lie at least 10.0 Å away. The electron leaves the cell, whose charge a uniform background cancels.

The charge's images are screened by the electrons' permittivity, which r²SCAN gives, for independent particles and at zero frequency, as:

```
  frequency dependent      REAL DIELECTRIC FUNCTION (independent particle, no local field effects) density-density
     E(ev)        X           Y           Z          XY          YZ          ZX
  --------------------------------------------------------------------------------------------------------------
    0.000000    2.923435    2.923435    2.914235   -0.000000   -0.000000   -0.000000
```

With it, Ewald's sum for a point charge in this supercell gives 0.791 eV, which the images have taken off the hole's energy and is added back.

A hole in Ca1's 2p shell, on a 2×2×3 mesh. The settings with the hole are below, and then the last cycles without it and with it.

```
ENCUT = 450
LREAL = Auto
NBANDS = 74
ISMEAR = 0
SIGMA = 0.03
NELECT = 132.0
METAGGA = R2SCAN
ICORELEVEL = 2
CLNT = 2
CLN = 2
CLL = 1
CLZ = 1

       N       E                     dE             d eps       ncg     rms          rms(c)
DAV:   7    -0.263019877929E+03   -0.40555E-03   -0.42517E-04   964   0.102E-01    0.597E-02
DAV:   8    -0.263019904085E+03   -0.26156E-04   -0.77647E-05   776   0.526E-02
   1 F= -.26301990E+03 E0= -.26301990E+03  d E =-.816504E-19
the core state eigenenergies are
  21-  1s  -3984.0066  2s   -420.7729  2p   -341.5128

       N       E                     dE             d eps       ncg     rms          rms(c)
DAV:  14    -0.428620205957E+03    0.51661E-04   -0.28446E-04   910   0.881E-02    0.553E-02
DAV:  15    -0.428620212705E+03   -0.67481E-05   -0.46819E-05   704   0.378E-02
   1 F= -.42862021E+03 E0= -.42862021E+03  d E =-.103208E-15
```

VASP's list of core levels for the supercell without the hole has it at -341.5128 eV. So the hole adds (-428.620) − (-263.020) + (-341.513) + 0.791 = -506.322 eV to the level's depth.

A hole in Rb1's 3d shell, on a 2×2×3 mesh. The settings with the hole are below, and then the last cycles without it and with it.

```
ENCUT = 450
LREAL = Auto
NBANDS = 74
ISMEAR = 0
SIGMA = 0.03
NELECT = 132.0
METAGGA = R2SCAN
ICORELEVEL = 2
CLNT = 3
CLN = 3
CLL = 2
CLZ = 1

       N       E                     dE             d eps       ncg     rms          rms(c)
DAV:   4    -0.260345191864E+03    0.80991E-05   -0.11652E-05   568   0.229E-02    0.692E-02
DAV:   5    -0.260345168421E+03    0.23443E-04   -0.13673E-04   884   0.533E-02
   1 F= -.26034517E+03 E0= -.26034517E+03  d E =-.138223E-21
the core state eigenenergies are
  26-  1s -15110.7855  2s  -2032.8571  2p  -1806.5458  3s   -306.7311  3p   -232.8661
       3d   -110.2869

       N       E                     dE             d eps       ncg     rms          rms(c)
DAV:   4    -0.360751990760E+03    0.24686E-04   -0.74431E-06   640   0.132E-02    0.203E-02
DAV:   5    -0.360751990015E+03    0.74492E-06   -0.26519E-06   576   0.866E-03
   1 F= -.36075199E+03 E0= -.36075199E+03  d E =-.125891E-17
```

VASP's list of core levels for the supercell without the hole has it at -110.2869 eV. So the hole adds (-360.752) − (-260.345) + (-110.287) + 0.791 = -209.902 eV to the level's depth.

| Site | Depth (eV) | Hole taken from | What it adds (eV) | Sum (eV) |
| --- | --- | --- | --- | --- |
| Ca1 | 338.945 | Ca1 | -506.322 | -167.377 |
| Rb1 | 107.830 | Rb1 | -209.902 | -102.072 |

### RbSnH, a competing phase

Within 0.02 Å its space group is P21/m, and its cell of 6 atoms has these vectors in Å, which fix x, y and z: a₁ = (0.0000, -4.6883, 0.0000); a₂ = (-5.5516, 0.0000, 0.0137); a₃ = (2.7678, 0.0000, -6.8843). Each atom's number in VASP's tables for this cell (a supercell has its own), its site and its fractional coordinates are:

```
  1 H1    0.75000 0.89802 0.11574
  2 H1    0.25000 0.10198 0.88426
  3 Rb1   0.75000 0.83987 0.71081
  4 Rb1   0.25000 0.16013 0.28919
  5 Sn1   0.75000 0.58283 0.13483
  6 Sn1   0.25000 0.41718 0.86517
```

(This table is printed above, under “Field gradients at the nuclei of Rb9Ca5Sn4H27, polymorph S10”.)

The ground state in r²SCAN, on a 5×5×4 mesh, where the highest filled level is at 1.9709 and the lowest empty one at 2.7267 eV. Its core levels, by atom, are:

```
       N       E                     dE             d eps       ncg     rms          rms(c)
DAV:  12    -0.903127827811E+02   -0.37232E-06   -0.19208E-06  1783   0.309E-02
   1 F= -.90312783E+02 E0= -.90312783E+02  d E =-.299027E-17

the core state eigenenergies are
   1-
   2-
   3-  1s -15108.3609  2s  -2030.4325  2p  -1804.1211  3s   -304.3079  3p   -230.4430
       3d   -107.8638
   4-  1s -15108.3609  2s  -2030.4325  2p  -1804.1211  3s   -304.3079  3p   -230.4430
       3d   -107.8638
   5-  1s -29118.5306  2s  -4415.2608  2p  -3969.0708  3s   -857.4276  3p   -710.4038
       3d   -484.1416  4s   -134.5765  4p    -89.6488
   6-  1s -29118.5306  2s  -4415.2608  2p  -3969.0708  3s   -857.4276  3p   -710.4038
       3d   -484.1416  4s   -134.5765  4p    -89.6488
```

The ground state in LAK, on a 5×5×4 mesh, where the highest filled level is at 2.1588 and the lowest empty one at 2.9597 eV. Its core levels, by atom, are:

```
       N       E                     dE             d eps       ncg     rms          rms(c)
DAV:  26     0.822573612128E+02    0.10109E-05   -0.23381E-07  1324   0.150E-02
   1 F= 0.82257361E+02 E0= 0.82257361E+02  d E =-.243129E-12

the core state eigenenergies are
   1-
   2-
   3-  1s -15124.1885  2s  -2038.6414  2p  -1813.2143  3s   -308.1081  3p   -234.0041
       3d   -110.8656
   4-  1s -15124.1885  2s  -2038.6414  2p  -1813.2143  3s   -308.1081  3p   -234.0041
       3d   -110.8656
   5-  1s -29140.3426  2s  -4427.2234  2p  -3982.0662  3s   -861.9252  3p   -714.9872
       3d   -489.2086  4s   -136.4818  4p    -91.4502
   6-  1s -29140.3426  2s  -4427.2234  2p  -3982.0662  3s   -861.9252  3p   -714.9872
       3d   -489.2086  4s   -136.4818  4p    -91.4502
```

A level's depth is the highest filled level less its own energy:

| Site | Shell | Depth in r²SCAN (eV) | Depth in LAK (eV) |
| --- | --- | --- | --- |
| Rb1 | 3d | 109.835 | 113.024 |
| Sn1 | 3d | 486.112 | 491.367 |

Its holes are made in a supercell of 36 atoms, in which a hole's images lie at least 10.8 Å away. The electron leaves the cell, whose charge a uniform background cancels.

The charge's images are screened by the electrons' permittivity, which r²SCAN gives, for independent particles and at zero frequency, as:

```
  frequency dependent      REAL DIELECTRIC FUNCTION (independent particle, no local field effects) density-density
     E(ev)        X           Y           Z          XY          YZ          ZX
  --------------------------------------------------------------------------------------------------------------
    0.000000    4.968528   13.588052    8.223510    0.000000    0.000000    0.503997
```

With it, Ewald's sum for a point charge in this supercell gives 0.245 eV, which the images have taken off the hole's energy and is added back.

A hole in Rb1's 3d shell, on a 2×2×3 mesh. The settings with the hole are below, and then the last cycles without it and with it.

```
ENCUT = 450
LREAL = Auto
NBANDS = 81
ISMEAR = 0
SIGMA = 0.03
NELECT = 146.0
METAGGA = R2SCAN
ICORELEVEL = 2
CLNT = 2
CLN = 3
CLL = 2
CLZ = 1

       N       E                     dE             d eps       ncg     rms          rms(c)
DAV:  25    -0.516481008716E+03    0.44482E-04   -0.16699E-04  1090   0.372E-02    0.276E-02
DAV:  26    -0.516481015780E+03   -0.70643E-05   -0.23402E-05   750   0.155E-02
   1 F= -.51648102E+03 E0= -.51648102E+03  d E =-.516226E-21
the core state eigenenergies are
  13-  1s -15110.0057  2s  -2032.0764  2p  -1805.7652  3s   -305.9505  3p   -232.0855
       3d   -109.5061

       N       E                     dE             d eps       ncg     rms          rms(c)
DAV:  21    -0.617845236255E+03    0.98695E-03   -0.17922E-03  1656   0.117E-01    0.363E-01
DAV:  22    -0.617845215459E+03    0.20796E-04   -0.27865E-04  1240   0.440E-02
   1 F= -.61784522E+03 E0= -.61784522E+03  d E =-.729694E-16
```

VASP's list of core levels for the supercell without the hole has it at -109.5061 eV. So the hole adds (-617.845) − (-516.481) + (-109.506) + 0.245 = -210.626 eV to the level's depth.

A hole in Sn1's 3d shell, on a 2×2×3 mesh. The settings with the hole are below, and then the last cycles without it and with it.

```
ENCUT = 450
LREAL = Auto
NBANDS = 85
ISMEAR = 0
SIGMA = 0.03
NELECT = 154.0
METAGGA = R2SCAN
ICORELEVEL = 2
CLNT = 3
CLN = 3
CLL = 2
CLZ = 1

       N       E                     dE             d eps       ncg     rms          rms(c)
DAV:   4    -0.514229674204E+03   -0.10957E-02   -0.26876E-03  1848   0.264E-01    0.622E-02
DAV:   5    -0.514229666840E+03    0.73640E-05   -0.32114E-04  1682   0.138E-01
   1 F= -.51422967E+03 E0= -.51422967E+03  d E =-.424203E-18
the core state eigenenergies are
  25-  1s -29120.3173  2s  -4417.0463  2p  -3970.8566  3s   -859.2097  3p   -712.1860
       3d   -485.9241  4s   -136.3525  4p    -91.4245

       N       E                     dE             d eps       ncg     rms          rms(c)
DAV:  13    -0.762874365178E+03   -0.39568E-04   -0.17521E-04  1394   0.598E-02    0.181E-02
DAV:  14    -0.762874369410E+03   -0.42318E-05   -0.32000E-05   932   0.548E-02
   1 F= -.76287437E+03 E0= -.76287437E+03  d E =-.223848E-18
```

VASP's list of core levels for the supercell without the hole has it at -485.9241 eV. So the hole adds (-762.874) − (-514.230) + (-485.924) + 0.245 = -734.324 eV to the level's depth.

| Site | Depth (eV) | Hole taken from | What it adds (eV) | Sum (eV) |
| --- | --- | --- | --- | --- |
| Rb1 | 109.835 | Rb1 | -210.626 | -100.791 |
| Sn1 | 486.112 | Sn1 | -734.324 | -248.212 |

### H2, a competing phase

None of its elements has a core line that is calculated here.

### CaH2, a competing phase

Within 0.02 Å its space group is Pnma, and its cell of 12 atoms has these vectors in Å, which fix x, y and z: a₁ = (0.0000, -3.5418, 0.0000); a₂ = (-5.8616, 0.0000, 0.0000); a₃ = (0.0000, 0.0000, -6.7381). Each atom's number in VASP's tables for this cell (a supercell has its own), its site and its fractional coordinates are:

(This output is printed above, under “NMR shieldings of Rb9Ca5Sn4H27, polymorph S10”.)

(This table is printed above, under “NMR shieldings of Rb9Ca5Sn4H27, polymorph S10”.)

The ground state in r²SCAN, on a 7×4×4 mesh, where the highest filled level is at 2.4380 and the lowest empty one at 6.0649 eV. Its core levels, by atom, are:

```
       N       E                     dE             d eps       ncg     rms          rms(c)
DAV:   7    -0.835713349047E+02   -0.15280E-05   -0.81224E-06  3152   0.297E-02
   1 F= -.83571335E+02 E0= -.83571335E+02  d E =-.107387E-21

the core state eigenenergies are
   1-
   2-
   3-
   4-
   5-
   6-
   7-
   8-
   9-  1s  -3979.3517  2s   -416.0450  2p   -336.7921
  10-  1s  -3979.3517  2s   -416.0450  2p   -336.7921
  11-  1s  -3979.3517  2s   -416.0450  2p   -336.7921
  12-  1s  -3979.3517  2s   -416.0450  2p   -336.7921
```

The ground state in LAK, on a 7×4×4 mesh, where the highest filled level is at 2.4509 and the lowest empty one at 6.3102 eV. Its core levels, by atom, are:

```
       N       E                     dE             d eps       ncg     rms          rms(c)
DAV:  17    -0.472129730295E+02    0.10342E-05   -0.16460E-06  1780   0.174E-02
   1 F= -.47212973E+02 E0= -.47212973E+02  d E =-.262945E-32

the core state eigenenergies are
   1-
   2-
   3-
   4-
   5-
   6-
   7-
   8-
   9-  1s  -3986.1669  2s   -419.3204  2p   -340.2160
  10-  1s  -3986.1669  2s   -419.3204  2p   -340.2160
  11-  1s  -3986.1669  2s   -419.3204  2p   -340.2160
  12-  1s  -3986.1669  2s   -419.3204  2p   -340.2160
```

A level's depth is the highest filled level less its own energy:

| Site | Shell | Depth in r²SCAN (eV) | Depth in LAK (eV) |
| --- | --- | --- | --- |
| Ca1 | 2p | 339.230 | 342.667 |

Its holes are made in a supercell of 48 atoms, in which a hole's images lie at least 8.9 Å away. The electron leaves the cell, whose charge a uniform background cancels.

The charge's images are screened by the electrons' permittivity, which r²SCAN gives, for independent particles and at zero frequency, as:

```
  frequency dependent      REAL DIELECTRIC FUNCTION (independent particle, no local field effects) density-density
     E(ev)        X           Y           Z          XY          YZ          ZX
  --------------------------------------------------------------------------------------------------------------
    0.000000    4.087249    4.013226    4.202435   -0.000000    0.000000    0.000000
```

With it, Ewald's sum for a point charge in this supercell gives 0.615 eV, which the images have taken off the hole's energy and is added back.

A hole in Ca1's 2p shell, on a 3×3×3 mesh. The settings with the hole are below, and then the last cycles without it and with it.

```
ENCUT = 450
LREAL = Auto
NBANDS = 89
ISMEAR = 0
SIGMA = 0.03
NELECT = 162.0
METAGGA = R2SCAN
ICORELEVEL = 2
CLNT = 2
CLN = 2
CLL = 1
CLZ = 1

       N       E                     dE             d eps       ncg     rms          rms(c)
DAV:  22    -0.259898505616E+03    0.97171E-04   -0.76594E-04  2528   0.308E-01    0.594E-02
DAV:  23    -0.259898540664E+03   -0.35048E-04   -0.83821E-05  1174   0.118E-01
   1 F= -.25989854E+03 E0= -.25989854E+03  d E =-.167794E-17
the core state eigenenergies are
  33-  1s  -3980.7874  2s   -417.4975  2p   -338.2429

       N       E                     dE             d eps       ncg     rms          rms(c)
DAV:  17    -0.429088599712E+03    0.59084E-03   -0.62735E-04  1896   0.168E-01    0.359E-01
DAV:  18    -0.429088616254E+03   -0.16542E-04   -0.35269E-04  1944   0.977E-02
   1 F= -.42908862E+03 E0= -.42908862E+03  d E =-.112815E-22
```

VASP's list of core levels for the supercell without the hole has it at -338.2429 eV. So the hole adds (-429.089) − (-259.899) + (-338.243) + 0.615 = -506.818 eV to the level's depth.

| Site | Depth (eV) | Hole taken from | What it adds (eV) | Sum (eV) |
| --- | --- | --- | --- | --- |
| Ca1 | 339.230 | Ca1 | -506.818 | -167.588 |

### Shifts

The mean of Ca's sums in Rb2CaH4, weighted by atoms, is -167.377 eV. So Ca1's line lies at -166.273 − (-167.377) = +1.10 eV from it. The column without the hole is the same difference of the depths alone, and the error bar is how much that changes in LAK.

| Element | Reference | Mean of its sums (eV) |
| --- | --- | --- |
| Ca | Rb2CaH4 | -167.377 |
| Rb | Rb2CaH4 | -102.072 |
| Sn | RbSnH | -248.212 |

| Line | Phase | Site | Atoms | Reference | Shift (eV) | That shell's level, without the hole (eV) | Own hole |
| --- | --- | --- | --- | --- | --- | --- | --- |
| Ca 2p | S10 | Ca1 | 1 | Rb2CaH4 | +1.10 ± 0.49 | +1.58 | yes |
| Ca 2p | S10 | Ca2 | 1 | Rb2CaH4 | +0.76 ± 0.49 | +1.19 | yes |
| Ca 2p | S10 | Ca3 | 1 | Rb2CaH4 | +0.81 ± 0.49 | +1.13 | yes |
| Ca 2p | S10 | Ca4 | 1 | Rb2CaH4 | +1.21 ± 0.51 | +1.65 | no |
| Ca 2p | S10 | Ca5 | 1 | Rb2CaH4 | +1.12 ± 0.50 | +1.55 | no |
| Ca 2p | CaH2 | Ca1 | 4 | Rb2CaH4 | -0.21 ± 0.03 | +0.29 | yes |
| Rb 3d | S10 | Rb1 | 1 | Rb2CaH4 | +1.44 ± 0.11 | +1.59 | yes |
| Rb 3d | S10 | Rb2 | 1 | Rb2CaH4 | +1.53 ± 0.13 | +1.68 | yes |
| Rb 3d | S10 | Rb3 | 1 | Rb2CaH4 | +1.07 ± 0.11 | +1.37 | yes |
| Rb 3d | S10 | Rb4 | 1 | Rb2CaH4 | +1.31 ± 0.10 | +1.60 | yes |
| Rb 3d | S10 | Rb5 | 1 | Rb2CaH4 | +1.16 ± 0.09 | +1.43 | yes |
| Rb 3d | S10 | Rb6 | 1 | Rb2CaH4 | +1.28 ± 0.15 | +1.55 | yes |
| Rb 3d | S10 | Rb7 | 1 | Rb2CaH4 | +1.84 ± 0.14 | +2.00 | yes |
| Rb 3d | S10 | Rb8 | 1 | Rb2CaH4 | +1.57 ± 0.11 | +1.72 | no |
| Rb 3d | S10 | Rb9 | 1 | Rb2CaH4 | +1.36 ± 0.13 | +1.56 | yes |
| Rb 3d | RbSnH | Rb1 | 2 | Rb2CaH4 | +1.28 ± 0.16 | +2.00 | yes |
| Sn 3d | S10 | Sn1 | 1 | RbSnH | +0.38 ± <0.01 | -0.31 | no |
| Sn 3d | S10 | Sn2 | 1 | RbSnH | +0.48 ± <0.01 | -0.21 | yes |
| Sn 3d | S10 | Sn3 | 1 | RbSnH | +0.33 ± 0.01 | -0.32 | yes |
| Sn 3d | S10 | Sn4 | 1 | RbSnH | +0.32 ± 0.01 | -0.37 | yes |

Where a hole closes the gap in one of two crystals that are compared, that crystal's correction for images is added to the ± of that line's shifts and spacings, and where it does in both, the difference between their corrections is.

The spacing of two elements' lines needs no valence top, and no correction for images while both holes stay compact, so its change from a competing phase is the surer mark. Its error bar is how much the same change, taken from the depths alone, differs in LAK.

| Lines | Phase | Competing phase | Difference of the mean sums (eV) | The same in the competing phase (eV) | Change (eV) |
| --- | --- | --- | --- | --- | --- |
| Rb 3d − Ca 2p | S10 | Rb2CaH4 | 65.701 | 65.305 | +0.40 ± 0.39 |
| Sn 3d − Rb 3d | S10 | RbSnH | -147.158 | -147.421 | +0.26 ± 0.04 |

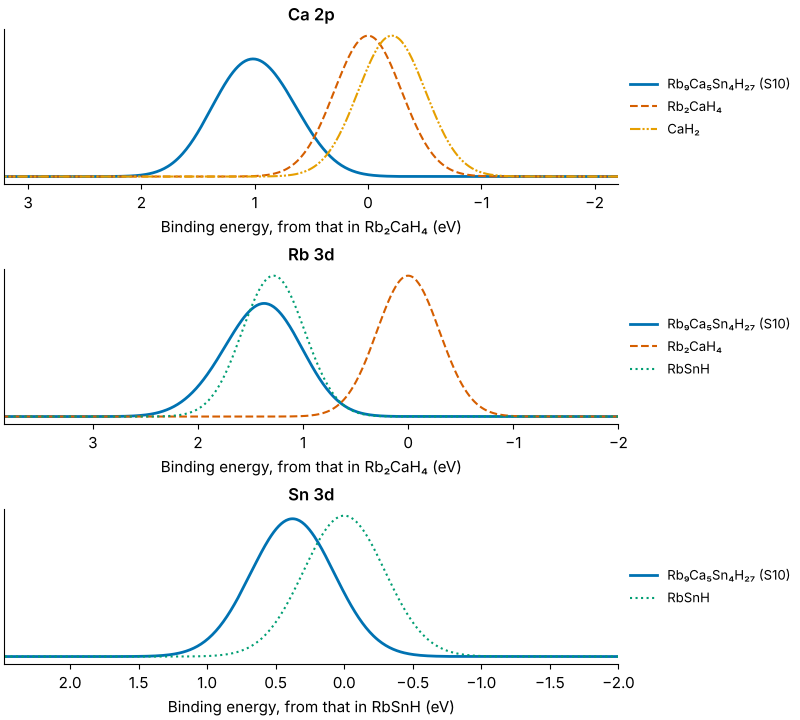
The core-level photoemission lines of Rb9Ca5Sn4H27 (S10) and of its competing phases, with a core hole, in r²SCAN. Each crystal's energies are counted from its own valence top, or Fermi level if it has no gap, so unless both are metals, an offset between two crystals' lines includes the difference between those zeros. Each panel's zero is the mean line of the phase that its axis names. Lines are drawn 0.7 eV wide, without spin–orbit partners or satellites.

### Wall times

Each is the whole time from the start to the converged result. Like runs can differ several times over from one machine to another.

```
VASP, r²SCAN, core levels, Rb9Ca5Sn4H27 (S10), 45 atoms, 500 eV, 4×3×2 k-points: 7.2 min on 60 virtual CPU cores (Intel(R) Xeon(R) Processor)
VASP, LAK, core levels, Rb9Ca5Sn4H27 (S10), 45 atoms, 500 eV, 4×3×2 k-points: 29.8 min on 60 virtual CPU cores (Intel(R) Xeon(R) Processor)
VASP, r²SCAN, permittivity, Rb9Ca5Sn4H27 (S10), 45 atoms, 450 eV, 5×3×2 k-points: 7.4 min on 60 virtual CPU cores (Intel(R) Xeon(R) Processor)
VASP, r²SCAN, ground state and a hole in Ca1's 2p, Rb9Ca5Sn4H27 (S10), 90 atoms, 450 eV, 3×2×2 k-points: 79.4 min on 60 virtual CPU cores (Intel(R) Xeon(R) Processor)
VASP, r²SCAN, ground state and a hole in Ca2's 2p, Rb9Ca5Sn4H27 (S10), 90 atoms, 450 eV, 3×2×2 k-points: 61.3 min on 60 virtual CPU cores (AMD EPYC)
VASP, r²SCAN, ground state and a hole in Ca3's 2p, Rb9Ca5Sn4H27 (S10), 90 atoms, 450 eV, 3×2×2 k-points: 5.7 min on 60 virtual CPU cores (AMD EPYC)
VASP, r²SCAN, ground state and a hole in Rb1's 3d, Rb9Ca5Sn4H27 (S10), 90 atoms, 450 eV, 3×2×2 k-points: 30.7 min on 16 virtual CPU cores (AMD EPYC)
VASP, r²SCAN, ground state and a hole in Rb2's 3d, Rb9Ca5Sn4H27 (S10), 90 atoms, 450 eV, 3×2×2 k-points: 74.5 min on 16 virtual CPU cores (AMD EPYC)
VASP, r²SCAN, ground state and a hole in Rb3's 3d, Rb9Ca5Sn4H27 (S10), 90 atoms, 450 eV, 3×2×2 k-points: 75.6 min on 16 virtual CPU cores (Intel(R) Xeon(R) Processor @ 2.80GHz)
VASP, r²SCAN, ground state and a hole in Rb4's 3d, Rb9Ca5Sn4H27 (S10), 90 atoms, 450 eV, 3×2×2 k-points: 23.1 min on 16 virtual CPU cores (Intel(R) Xeon(R) Processor)
VASP, r²SCAN, ground state and a hole in Rb5's 3d, Rb9Ca5Sn4H27 (S10), 90 atoms, 450 eV, 3×2×2 k-points: 38.6 min on 16 virtual CPU cores (Intel(R) Xeon(R) Processor)
VASP, r²SCAN, ground state and a hole in Rb6's 3d, Rb9Ca5Sn4H27 (S10), 90 atoms, 450 eV, 3×2×2 k-points: 59.0 min on 16 virtual CPU cores (AMD EPYC)
VASP, r²SCAN, ground state and a hole in Rb7's 3d, Rb9Ca5Sn4H27 (S10), 90 atoms, 450 eV, 3×2×2 k-points: 39.7 min on 16 virtual CPU cores (AMD EPYC)
VASP, r²SCAN, ground state and a hole in Rb9's 3d, Rb9Ca5Sn4H27 (S10), 90 atoms, 450 eV, 3×2×2 k-points: 56.6 min on 16 virtual CPU cores (Intel(R) Xeon(R) Processor @ 2.80GHz)
VASP, r²SCAN, ground state and a hole in Sn2's 3d, Rb9Ca5Sn4H27 (S10), 90 atoms, 450 eV, 3×2×2 k-points: 20.9 min on 16 virtual CPU cores (AMD EPYC)
VASP, r²SCAN, ground state and a hole in Sn3's 3d, Rb9Ca5Sn4H27 (S10), 90 atoms, 450 eV, 3×2×2 k-points: 24.8 min on 16 virtual CPU cores (Intel(R) Xeon(R) Processor @ 2.80GHz)
VASP, r²SCAN, ground state and a hole in Sn4's 3d, Rb9Ca5Sn4H27 (S10), 90 atoms, 450 eV, 3×2×2 k-points: 17.3 min on 16 virtual CPU cores (AMD EPYC)
VASP, r²SCAN, core levels, Rb2CaH4, 7 atoms, 500 eV, 6×6×3 k-points: 0.42 min on 16 virtual CPU cores (AMD EPYC)
VASP, LAK, core levels, Rb2CaH4, 7 atoms, 500 eV, 6×6×3 k-points: 0.80 min on 16 virtual CPU cores (AMD EPYC)
VASP, r²SCAN, permittivity, Rb2CaH4, 7 atoms, 450 eV, 5×5×3 k-points: 0.72 min on 16 virtual CPU cores (AMD EPYC)
VASP, r²SCAN, ground state and a hole in Ca1's 2p, Rb2CaH4, 35 atoms, 450 eV, 2×2×3 k-points: 2.5 min on 16 virtual CPU cores (AMD EPYC)
VASP, r²SCAN, ground state and a hole in Rb1's 3d, Rb2CaH4, 35 atoms, 450 eV, 2×2×3 k-points: 17.4 min on 16 virtual CPU cores (AMD EPYC)
VASP, r²SCAN, core levels, RbSnH, 6 atoms, 500 eV, 5×5×4 k-points: 1.1 min on 16 virtual CPU cores (Intel(R) Xeon(R) Processor)
VASP, LAK, core levels, RbSnH, 6 atoms, 500 eV, 5×5×4 k-points: 1.5 min on 16 virtual CPU cores (AMD EPYC)
VASP, r²SCAN, permittivity, RbSnH, 6 atoms, 450 eV, 7×7×5 k-points: 1.2 min on 16 virtual CPU cores (AMD EPYC)
VASP, r²SCAN, ground state and a hole in Rb1's 3d, RbSnH, 36 atoms, 450 eV, 2×2×3 k-points: 9.3 min on 16 virtual CPU cores (AMD EPYC)
VASP, r²SCAN, ground state and a hole in Sn1's 3d, RbSnH, 36 atoms, 450 eV, 2×2×3 k-points: 4.1 min on 16 virtual CPU cores (Intel(R) Xeon(R) Processor @ 2.80GHz)
VASP, r²SCAN, core levels, CaH2, 12 atoms, 500 eV, 7×4×4 k-points: 0.30 min on 16 virtual CPU cores (AMD EPYC)
VASP, LAK, core levels, CaH2, 12 atoms, 500 eV, 7×4×4 k-points: 0.98 min on 16 virtual CPU cores (AMD EPYC)
VASP, r²SCAN, permittivity, CaH2, 12 atoms, 450 eV, 6×4×3 k-points: 0.80 min on 16 virtual CPU cores (AMD EPYC)
VASP, r²SCAN, ground state and a hole in Ca1's 2p, CaH2, 48 atoms, 450 eV, 3×3×3 k-points: 2.9 min on 16 virtual CPU cores (AMD EPYC)
```

## Valence photoemission of Rb9Ca5Sn4H27, polymorph S10

An X-ray ejects a valence electron from close to a nucleus, where its orbital is much as in the free atom. So the spectrum is the density of filled states, with each element's s, p, d and f parts weighted by that atomic shell's cross-section: I(E) = Σ (σ/s) × D(E), with s the share that is explained below. The weights fall at different rates as the photons harden, so two photon energies tell the orbitals apart.

The states are from r²SCAN, at a cutoff of 500 eV, on the structure that r²SCAN+rVV10 relaxed, and are repeated in LAK, a meta-GGA of another design, for an error bar. Their energies are Kohn–Sham levels, which put localised bands at too small a binding energy. Spin–orbit splitting, satellites, lifetimes and the angle of emission are left out. Spectra are broadened to 0.6 eV at half height.

A cross-section is for a whole electron, while D(E) counts only the part of each state that lies inside the atoms' spheres. So each cross-section is divided by the share of the free atom's orbital that lies inside the same sphere. That is rough where the share is small, as for a cation's empty outer shells.

Nothing bound by more than 34 eV is shown.

Polymorph S10 has the space group P1 and 45 atoms in its cell.

For reference, Rb2CaH4, RbSnH, H2 and CaH2 are relaxed in the same way and put through the same calculation. They made up the lowest mixture of competing phases at 0 K in the learned potential of the structure search. DFT may favour another mixture, so a sample that split could hold other phases, with other spectra.

The cross-sections are calculated for free atoms in their ground configurations, in the Hartree–Fock–Slater model, without relativity. For each electron of a shell l they are σ = (4π²αω/3)[l R(l − 1)² + (l + 1) R(l + 1)²]/(2l + 1), with R the radial dipole integral to the continuum. Each orbital is given the cross-section of the element's outermost shell of that kind. Where the filled s or p shell beneath is in the valence too, states within 6 eV of that deep band's peak are given the deep shell's cross-section instead. A d or f part with no such shell in the valence is mostly the neighbours' tails, and gets no weight.

| Shell | Level in the free atom (eV) | Barns per electron at 1.5 keV | Barns per electron at 6 keV | Radius set for the sphere (Å) | Share inside it |
| --- | --- | --- | --- | --- | --- |
| H 1s | -13.6 | 2.94 | 0.0263 | 0.6 | 0.396 |
| Ca 4s | -5.4 | 179 | 7.33 | 1.45 | 0.208 |
| Ca 4p | -3.1 | 40.2 | 0.508 | 1.45 | 0.0626 |
| Ca 3p | -33.8 | 1120 | 13.9 | 1.45 | 0.99 |
| Ca 3d | -5.7 | 32.7 | 0.0921 | 1.45 | 0.853 |
| Rb 5s | -4.0 | 94.8 | 5.84 | 1.45 | 0.0643 |
| Rb 4s | -35.6 | 1690 | 105 | 1.45 | 0.981 |
| Rb 5p | -2.5 | 39.7 | 1.16 | 1.45 | 0.0171 |
| Rb 4p | -20.1 | 1380 | 40.5 | 1.45 | 0.94 |
| Sn 5s | -12.5 | 621 | 42.6 | 1.39 | 0.665 |
| Sn 5p | -6.0 | 393 | 17.3 | 1.39 | 0.398 |
| Sn 4d | -34.4 | 3640 | 48 | 1.39 | 0.995 |
| Rb 4d | -1.8 | 39.5 | 0.28 | 1.45 | 0.128 |
| H 2p | -3.4 | 0.000827 | 0.00000186 | 0.6 | 0.00616 |

### Rb9Ca5Sn4H27, polymorph S10

In r²SCAN, on a 5×3×2 mesh, the highest filled level is at 1.2384 eV. The settings and the last cycles are below, and then, as a sample of VASP's projections, those of the highest filled band at the first k-point. The atoms are 27 H, 5 Ca, 9 Rb, 4 Sn, in that order.

```
ENCUT = 500
ISMEAR = 0
SIGMA = 0.03
METAGGA = R2SCAN
LORBIT = 1
RWIGS = 0.6 1.45 1.45 1.39

       N       E                     dE             d eps       ncg     rms          rms(c)
DAV:   4    -0.410933866553E+03   -0.87338E-05   -0.89864E-05  5840   0.896E-02    0.279E-01
DAV:   5    -0.410933879417E+03   -0.12864E-04   -0.89865E-05  4500   0.125E-01
   1 F= -.41093388E+03 E0= -.41093388E+03  d E =-.283710E-30

band   107 # energy    1.23843217 # occ.  2.00000000
ion      s     py     pz     px    dxy    dyz    dz2    dxz  x2-y2  fy3x2   fxyz   fyz2    fz3   fxz2   fzx2    fx3    tot
    1  0.000  0.000  0.000  0.000  0.000  0.000  0.000  0.000  0.000  0.000  0.000  0.000  0.000  0.000  0.000  0.000  0.000
    2  0.000  0.000  0.000  0.000  0.000  0.000  0.000  0.000  0.000  0.000  0.000  0.000  0.000  0.000  0.000  0.000  0.001
    3  0.001  0.000  0.000  0.000  0.000  0.000  0.000  0.000  0.000  0.000  0.000  0.000  0.000  0.000  0.000  0.000  0.001
    4  0.000  0.000  0.000  0.000  0.000  0.000  0.000  0.000  0.000  0.000  0.000  0.000  0.000  0.000  0.000  0.000  0.000
    5  0.003  0.000  0.000  0.000  0.000  0.000  0.000  0.000  0.000  0.000  0.000  0.000  0.000  0.000  0.000  0.000  0.003
    6  0.001  0.000  0.000  0.000  0.000  0.000  0.000  0.000  0.000  0.000  0.000  0.000  0.000  0.000  0.000  0.000  0.001
    7  0.000  0.000  0.000  0.000  0.000  0.000  0.000  0.000  0.000  0.000  0.000  0.000  0.000  0.000  0.000  0.000  0.000
    8  0.000  0.000  0.000  0.000  0.000  0.000  0.000  0.000  0.000  0.000  0.000  0.000  0.000  0.000  0.000  0.000  0.001
    9  0.070  0.000  0.000  0.000  0.000  0.000  0.000  0.000  0.000  0.000  0.000  0.000  0.000  0.000  0.000  0.000  0.070
   10  0.000  0.000  0.000  0.000  0.000  0.000  0.000  0.000  0.000  0.000  0.000  0.000  0.000  0.000  0.000  0.000  0.000
   11  0.000  0.000  0.000  0.000  0.000  0.000  0.000  0.000  0.000  0.000  0.000  0.000  0.000  0.000  0.000  0.000  0.000
   12  0.000  0.000  0.000  0.000  0.000  0.000  0.000  0.000  0.000  0.000  0.000  0.000  0.000  0.000  0.000  0.000  0.000
   13  0.000  0.000  0.000  0.000  0.000  0.000  0.000  0.000  0.000  0.000  0.000  0.000  0.000  0.000  0.000  0.000  0.000
   14  0.000  0.000  0.000  0.000  0.000  0.000  0.000  0.000  0.000  0.000  0.000  0.000  0.000  0.000  0.000  0.000  0.000
   15  0.000  0.000  0.000  0.000  0.000  0.000  0.000  0.000  0.000  0.000  0.000  0.000  0.000  0.000  0.000  0.000  0.000
   16  0.000  0.000  0.000  0.000  0.000  0.000  0.000  0.000  0.000  0.000  0.000  0.000  0.000  0.000  0.000  0.000  0.000
   17  0.000  0.000  0.000  0.000  0.000  0.000  0.000  0.000  0.000  0.000  0.000  0.000  0.000  0.000  0.000  0.000  0.000
   18  0.000  0.000  0.000  0.000  0.000  0.000  0.000  0.000  0.000  0.000  0.000  0.000  0.000  0.000  0.000  0.000  0.000
   19  0.000  0.000  0.000  0.000  0.000  0.000  0.000  0.000  0.000  0.000  0.000  0.000  0.000  0.000  0.000  0.000  0.000
   20  0.000  0.000  0.000  0.000  0.000  0.000  0.000  0.000  0.000  0.000  0.000  0.000  0.000  0.000  0.000  0.000  0.000
   21  0.001  0.000  0.000  0.000  0.000  0.000  0.000  0.000  0.000  0.000  0.000  0.000  0.000  0.000  0.000  0.000  0.001
   22  0.002  0.000  0.000  0.000  0.000  0.000  0.000  0.000  0.000  0.000  0.000  0.000  0.000  0.000  0.000  0.000  0.002
   23  0.000  0.000  0.000  0.000  0.000  0.000  0.000  0.000  0.000  0.000  0.000  0.000  0.000  0.000  0.000  0.000  0.000
   24  0.000  0.000  0.000  0.000  0.000  0.000  0.000  0.000  0.000  0.000  0.000  0.000  0.000  0.000  0.000  0.000  0.000
   25  0.000  0.000  0.000  0.000  0.000  0.000  0.000  0.000  0.000  0.000  0.000  0.000  0.000  0.000  0.000  0.000  0.000
   26  0.000  0.000  0.000  0.000  0.000  0.000  0.000  0.000  0.000  0.000  0.000  0.000  0.000  0.000  0.000  0.000  0.000
   27  0.002  0.000  0.000  0.000  0.000  0.000  0.000  0.000  0.000  0.000  0.000  0.000  0.000  0.000  0.000  0.000  0.002
   28  0.000  0.000  0.000  0.000  0.000  0.000  0.000  0.000  0.000  0.000  0.000  0.000  0.000  0.000  0.000  0.000  0.000
   29  0.000  0.000  0.000  0.000  0.000  0.000  0.000  0.000  0.000  0.000  0.000  0.000  0.000  0.000  0.000  0.000  0.000
   30  0.000  0.000  0.000  0.000  0.000  0.000  0.000  0.000  0.000  0.000  0.000  0.000  0.000  0.000  0.000  0.000  0.000
   31  0.000  0.000  0.000  0.000  0.000  0.000  0.000  0.000  0.000  0.000  0.000  0.000  0.000  0.000  0.000  0.000  0.000
   32  0.000  0.000  0.000  0.000  0.000  0.000  0.000  0.000  0.000  0.000  0.000  0.000  0.000  0.000  0.000  0.000  0.000
   33  0.000  0.000  0.000  0.000  0.000  0.000  0.000  0.000  0.000  0.000  0.000  0.000  0.000  0.000  0.000  0.000  0.000
   34  0.000  0.000  0.001  0.000  0.000  0.000  0.001  0.000  0.003  0.000  0.000  0.000  0.000  0.000  0.000  0.000  0.005
   35  0.002  0.000  0.001  0.000  0.000  0.000  0.001  0.000  0.001  0.000  0.000  0.000  0.000  0.000  0.000  0.000  0.005
   36  0.000  0.000  0.001  0.000  0.000  0.000  0.001  0.000  0.000  0.000  0.000  0.000  0.000  0.000  0.000  0.000  0.002
   37  0.001  0.001  0.001  0.000  0.000  0.001  0.001  0.000  0.000  0.000  0.000  0.000  0.000  0.000  0.000  0.000  0.005
   38  0.000  0.000  0.000  0.000  0.000  0.000  0.003  0.000  0.000  0.000  0.000  0.000  0.000  0.000  0.000  0.000  0.005
   39  0.001  0.000  0.000  0.000  0.000  0.000  0.000  0.000  0.000  0.000  0.000  0.000  0.000  0.000  0.000  0.000  0.001
   40  0.000  0.000  0.000  0.000  0.000  0.000  0.000  0.000  0.000  0.000  0.000  0.000  0.000  0.000  0.000  0.000  0.001
   41  0.000  0.000  0.000  0.000  0.000  0.000  0.000  0.000  0.000  0.000  0.000  0.000  0.000  0.000  0.000  0.000  0.001
   42  0.008  0.098  0.008  0.003  0.000  0.000  0.000  0.000  0.000  0.000  0.000  0.000  0.000  0.000  0.000  0.000  0.117
   43  0.017  0.087  0.004  0.000  0.000  0.000  0.000  0.000  0.001  0.000  0.000  0.000  0.000  0.000  0.000  0.000  0.110
   44  0.004  0.007  0.000  0.002  0.000  0.000  0.001  0.000  0.000  0.000  0.000  0.000  0.000  0.000  0.000  0.000  0.014
   45  0.013  0.005  0.007  0.000  0.000  0.000  0.000  0.000  0.000  0.000  0.000  0.000  0.000  0.000  0.000  0.000  0.025
tot    0.126  0.200  0.025  0.005  0.000  0.003  0.007  0.000  0.006  0.001  0.000  0.000  0.000  0.000  0.000  0.000  0.375
```

In LAK, on a 5×3×2 mesh, the highest filled level is at 1.3447 eV. The settings and the last cycles are below, and then, as a sample of VASP's projections, those of the highest filled band at the first k-point. The atoms are 27 H, 5 Ca, 9 Rb, 4 Sn, in that order.

```
ENCUT = 500
ISMEAR = 0
SIGMA = 0.03
METAGGA = LAK
LORBIT = 1
RWIGS = 0.6 1.45 1.45 1.39

       N       E                     dE             d eps       ncg     rms          rms(c)
DAV:   5     0.146779809048E+03   -0.25932E-03   -0.25256E-04  5800   0.196E-01    0.687E-02
DAV:   6     0.146779820208E+03    0.11161E-04   -0.38859E-05  4370   0.920E-02
   1 F= 0.14677982E+03 E0= 0.14677982E+03  d E =-.605853E-39

band   107 # energy    1.34469781 # occ.  2.00000000
ion      s     py     pz     px    dxy    dyz    dz2    dxz  x2-y2  fy3x2   fxyz   fyz2    fz3   fxz2   fzx2    fx3    tot
    1  0.000  0.000  0.000  0.000  0.000  0.000  0.000  0.000  0.000  0.000  0.000  0.000  0.000  0.000  0.000  0.000  0.000
    2  0.000  0.000  0.000  0.000  0.000  0.000  0.000  0.000  0.000  0.000  0.000  0.000  0.000  0.000  0.000  0.000  0.001
    3  0.001  0.000  0.000  0.000  0.000  0.000  0.000  0.000  0.000  0.000  0.000  0.000  0.000  0.000  0.000  0.000  0.001
    4  0.000  0.000  0.000  0.000  0.000  0.000  0.000  0.000  0.000  0.000  0.000  0.000  0.000  0.000  0.000  0.000  0.001
    5  0.003  0.000  0.000  0.000  0.000  0.000  0.000  0.000  0.000  0.000  0.000  0.000  0.000  0.000  0.000  0.000  0.003
    6  0.001  0.000  0.000  0.000  0.000  0.000  0.000  0.000  0.000  0.000  0.000  0.000  0.000  0.000  0.000  0.000  0.001
    7  0.000  0.000  0.000  0.000  0.000  0.000  0.000  0.000  0.000  0.000  0.000  0.000  0.000  0.000  0.000  0.000  0.000
    8  0.000  0.000  0.000  0.000  0.000  0.000  0.000  0.000  0.000  0.000  0.000  0.000  0.000  0.000  0.000  0.000  0.001
    9  0.057  0.000  0.000  0.000  0.000  0.000  0.000  0.000  0.000  0.000  0.000  0.000  0.000  0.000  0.000  0.000  0.057
   10  0.000  0.000  0.000  0.000  0.000  0.000  0.000  0.000  0.000  0.000  0.000  0.000  0.000  0.000  0.000  0.000  0.000
   11  0.000  0.000  0.000  0.000  0.000  0.000  0.000  0.000  0.000  0.000  0.000  0.000  0.000  0.000  0.000  0.000  0.000
   12  0.000  0.000  0.000  0.000  0.000  0.000  0.000  0.000  0.000  0.000  0.000  0.000  0.000  0.000  0.000  0.000  0.000
   13  0.000  0.000  0.000  0.000  0.000  0.000  0.000  0.000  0.000  0.000  0.000  0.000  0.000  0.000  0.000  0.000  0.000
   14  0.000  0.000  0.000  0.000  0.000  0.000  0.000  0.000  0.000  0.000  0.000  0.000  0.000  0.000  0.000  0.000  0.000
   15  0.000  0.000  0.000  0.000  0.000  0.000  0.000  0.000  0.000  0.000  0.000  0.000  0.000  0.000  0.000  0.000  0.000
   16  0.000  0.000  0.000  0.000  0.000  0.000  0.000  0.000  0.000  0.000  0.000  0.000  0.000  0.000  0.000  0.000  0.000
   17  0.000  0.000  0.000  0.000  0.000  0.000  0.000  0.000  0.000  0.000  0.000  0.000  0.000  0.000  0.000  0.000  0.000
   18  0.000  0.000  0.000  0.000  0.000  0.000  0.000  0.000  0.000  0.000  0.000  0.000  0.000  0.000  0.000  0.000  0.000
   19  0.000  0.000  0.000  0.000  0.000  0.000  0.000  0.000  0.000  0.000  0.000  0.000  0.000  0.000  0.000  0.000  0.000
   20  0.000  0.000  0.000  0.000  0.000  0.000  0.000  0.000  0.000  0.000  0.000  0.000  0.000  0.000  0.000  0.000  0.000
   21  0.001  0.000  0.000  0.000  0.000  0.000  0.000  0.000  0.000  0.000  0.000  0.000  0.000  0.000  0.000  0.000  0.001
   22  0.001  0.000  0.000  0.000  0.000  0.000  0.000  0.000  0.000  0.000  0.000  0.000  0.000  0.000  0.000  0.000  0.002
   23  0.000  0.000  0.000  0.000  0.000  0.000  0.000  0.000  0.000  0.000  0.000  0.000  0.000  0.000  0.000  0.000  0.000
   24  0.000  0.000  0.000  0.000  0.000  0.000  0.000  0.000  0.000  0.000  0.000  0.000  0.000  0.000  0.000  0.000  0.000
   25  0.000  0.000  0.000  0.000  0.000  0.000  0.000  0.000  0.000  0.000  0.000  0.000  0.000  0.000  0.000  0.000  0.000
   26  0.000  0.000  0.000  0.000  0.000  0.000  0.000  0.000  0.000  0.000  0.000  0.000  0.000  0.000  0.000  0.000  0.000
   27  0.002  0.000  0.000  0.000  0.000  0.000  0.000  0.000  0.000  0.000  0.000  0.000  0.000  0.000  0.000  0.000  0.002
   28  0.000  0.000  0.000  0.000  0.000  0.000  0.000  0.000  0.000  0.000  0.000  0.000  0.000  0.000  0.000  0.000  0.000
   29  0.000  0.000  0.000  0.000  0.000  0.000  0.000  0.000  0.000  0.000  0.000  0.000  0.000  0.000  0.000  0.000  0.000
   30  0.000  0.000  0.000  0.000  0.000  0.000  0.000  0.000  0.000  0.000  0.000  0.000  0.000  0.000  0.000  0.000  0.000
   31  0.000  0.000  0.000  0.000  0.000  0.000  0.000  0.000  0.000  0.000  0.000  0.000  0.000  0.000  0.000  0.000  0.000
   32  0.000  0.000  0.000  0.000  0.000  0.000  0.000  0.000  0.000  0.000  0.000  0.000  0.000  0.000  0.000  0.000  0.000
   33  0.000  0.000  0.000  0.000  0.000  0.000  0.000  0.000  0.000  0.000  0.000  0.000  0.000  0.000  0.000  0.000  0.000
   34  0.000  0.000  0.001  0.000  0.000  0.000  0.001  0.000  0.002  0.000  0.000  0.000  0.000  0.000  0.000  0.000  0.005
   35  0.002  0.000  0.001  0.000  0.000  0.000  0.001  0.000  0.001  0.000  0.000  0.000  0.000  0.000  0.000  0.000  0.005
   36  0.000  0.000  0.001  0.000  0.000  0.000  0.001  0.000  0.000  0.000  0.000  0.000  0.000  0.000  0.000  0.000  0.002
   37  0.000  0.000  0.001  0.000  0.000  0.001  0.000  0.000  0.000  0.000  0.000  0.000  0.000  0.000  0.000  0.000  0.004
   38  0.001  0.000  0.000  0.000  0.000  0.000  0.003  0.000  0.000  0.000  0.000  0.000  0.000  0.000  0.000  0.000  0.005
   39  0.001  0.000  0.000  0.000  0.000  0.000  0.000  0.000  0.000  0.000  0.000  0.000  0.000  0.000  0.000  0.000  0.002
   40  0.000  0.000  0.000  0.000  0.000  0.000  0.000  0.000  0.000  0.000  0.000  0.000  0.000  0.000  0.000  0.000  0.001
   41  0.000  0.000  0.000  0.000  0.000  0.000  0.000  0.000  0.000  0.000  0.000  0.000  0.000  0.000  0.000  0.000  0.001
   42  0.008  0.096  0.008  0.003  0.000  0.000  0.000  0.000  0.000  0.000  0.000  0.000  0.000  0.000  0.000  0.000  0.116
   43  0.018  0.088  0.005  0.000  0.000  0.000  0.000  0.000  0.001  0.000  0.000  0.000  0.000  0.000  0.000  0.000  0.113
   44  0.004  0.011  0.000  0.002  0.000  0.000  0.000  0.000  0.000  0.000  0.000  0.000  0.000  0.000  0.000  0.000  0.018
   45  0.015  0.008  0.008  0.000  0.000  0.000  0.000  0.000  0.000  0.000  0.000  0.000  0.000  0.000  0.000  0.000  0.032
tot    0.118  0.206  0.026  0.006  0.000  0.003  0.006  0.001  0.005  0.001  0.000  0.000  0.000  0.000  0.000  0.000  0.372
```

The filled states of r²SCAN, per eV and atom, summed from VASP's projections with a Gaussian of standard deviation 0.15 eV, and the two spectra in barns per eV and atom, are below. Rows with next to no filled states are left out.

| Binding energy (eV) | H s | Ca s | Ca p | Ca d | Rb s | Rb p | Sn s | Sn p | Sn d | At 1.5 keV | At 6 keV |
| --- | --- | --- | --- | --- | --- | --- | --- | --- | --- | --- | --- |
| -0.2 | 0.001 | 0.000 | 0.000 | 0.000 | 0.000 | 0.000 | 0.000 | 0.003 | 0.000 | 9.5 | 0.416 |
| 0.0 | 0.005 | 0.000 | 0.000 | 0.000 | 0.000 | 0.001 | 0.002 | 0.017 | 0.000 | 22.6 | 0.986 |
| 0.2 | 0.007 | 0.000 | 0.000 | 0.000 | 0.000 | 0.001 | 0.004 | 0.033 | 0.000 | 35.2 | 1.54 |
| 0.4 | 0.004 | 0.000 | 0.000 | 0.000 | 0.000 | 0.001 | 0.004 | 0.040 | 0.000 | 37.6 | 1.64 |
| 0.6 | 0.002 | 0.000 | 0.000 | 0.000 | 0.000 | 0.001 | 0.002 | 0.022 | 0.000 | 29.6 | 1.3 |
| 0.8 | 0.006 | 0.000 | 0.000 | 0.000 | 0.000 | 0.001 | 0.003 | 0.006 | 0.000 | 24.7 | 1.11 |
| 1.0 | 0.020 | 0.000 | 0.000 | 0.001 | 0.001 | 0.002 | 0.010 | 0.014 | 0.001 | 31.1 | 1.41 |
| 1.2 | 0.041 | 0.000 | 0.001 | 0.007 | 0.001 | 0.003 | 0.012 | 0.020 | 0.001 | 40.9 | 1.81 |
| 1.4 | 0.073 | 0.001 | 0.002 | 0.018 | 0.001 | 0.004 | 0.011 | 0.021 | 0.001 | 46.7 | 1.98 |
| 1.6 | 0.111 | 0.001 | 0.007 | 0.026 | 0.001 | 0.005 | 0.011 | 0.019 | 0.000 | 47 | 1.88 |
| 1.8 | 0.123 | 0.001 | 0.010 | 0.027 | 0.001 | 0.006 | 0.007 | 0.011 | 0.000 | 42 | 1.55 |
| 2.0 | 0.095 | 0.001 | 0.009 | 0.020 | 0.001 | 0.004 | 0.003 | 0.006 | 0.000 | 38.4 | 1.35 |
| 2.2 | 0.084 | 0.002 | 0.010 | 0.015 | 0.001 | 0.004 | 0.004 | 0.014 | 0.001 | 43.2 | 1.55 |
| 2.4 | 0.084 | 0.002 | 0.009 | 0.012 | 0.001 | 0.004 | 0.008 | 0.027 | 0.002 | 50.3 | 1.87 |
| 2.6 | 0.077 | 0.003 | 0.009 | 0.011 | 0.001 | 0.003 | 0.007 | 0.023 | 0.002 | 48.4 | 1.8 |
| 2.8 | 0.054 | 0.003 | 0.007 | 0.008 | 0.001 | 0.002 | 0.004 | 0.013 | 0.001 | 39.9 | 1.44 |
| 3.0 | 0.043 | 0.003 | 0.005 | 0.004 | 0.000 | 0.002 | 0.001 | 0.010 | 0.001 | 37.8 | 1.3 |
| 3.2 | 0.060 | 0.003 | 0.003 | 0.002 | 0.000 | 0.003 | 0.001 | 0.023 | 0.003 | 45.8 | 1.54 |
| 3.4 | 0.069 | 0.004 | 0.003 | 0.002 | 0.001 | 0.003 | 0.001 | 0.031 | 0.004 | 53.6 | 1.82 |
| 3.6 | 0.064 | 0.005 | 0.003 | 0.002 | 0.001 | 0.004 | 0.001 | 0.029 | 0.003 | 52.8 | 1.82 |
| 3.8 | 0.051 | 0.004 | 0.002 | 0.001 | 0.001 | 0.003 | 0.001 | 0.023 | 0.003 | 42.9 | 1.5 |
| 4.0 | 0.030 | 0.004 | 0.002 | 0.001 | 0.001 | 0.002 | 0.001 | 0.011 | 0.001 | 28.2 | 0.99 |
| 4.2 | 0.016 | 0.005 | 0.001 | 0.001 | 0.000 | 0.001 | 0.000 | 0.001 | 0.000 | 15.4 | 0.544 |
| 4.4 | 0.010 | 0.004 | 0.001 | 0.000 | 0.000 | 0.001 | 0.000 | 0.000 | 0.000 | 8.57 | 0.308 |
| 4.6 | 0.010 | 0.005 | 0.001 | 0.000 | 0.000 | 0.001 | 0.000 | 0.000 | 0.000 | 6 | 0.22 |
| 4.8 | 0.008 | 0.004 | 0.000 | 0.000 | 0.000 | 0.001 | 0.000 | 0.000 | 0.000 | 4.21 | 0.157 |
| 5.0 | 0.002 | 0.001 | 0.000 | 0.000 | 0.000 | 0.000 | 0.000 | 0.000 | 0.000 | 2.15 | 0.0812 |
| 6.4 | 0.003 | 0.000 | 0.000 | 0.000 | 0.000 | 0.000 | 0.004 | 0.000 | 0.000 | 12.6 | 0.781 |
| 6.6 | 0.017 | 0.000 | 0.000 | 0.000 | 0.000 | 0.001 | 0.027 | 0.002 | 0.000 | 29.3 | 1.81 |
| 6.8 | 0.032 | 0.000 | 0.000 | 0.000 | 0.000 | 0.002 | 0.046 | 0.003 | 0.001 | 44.5 | 2.73 |
| 7.0 | 0.056 | 0.000 | 0.000 | 0.000 | 0.000 | 0.003 | 0.052 | 0.004 | 0.001 | 46.5 | 2.84 |
| 7.2 | 0.058 | 0.000 | 0.000 | 0.000 | 0.000 | 0.002 | 0.029 | 0.002 | 0.000 | 33.4 | 2.02 |
| 7.4 | 0.027 | 0.000 | 0.000 | 0.000 | 0.000 | 0.001 | 0.006 | 0.000 | 0.000 | 17.4 | 1.03 |
| 7.6 | 0.032 | 0.000 | 0.000 | 0.000 | 0.000 | 0.001 | 0.004 | 0.000 | 0.000 | 10.6 | 0.6 |
| 7.8 | 0.044 | 0.000 | 0.000 | 0.000 | 0.000 | 0.002 | 0.007 | 0.001 | 0.000 | 14.1 | 0.822 |
| 8.0 | 0.023 | 0.000 | 0.000 | 0.000 | 0.000 | 0.002 | 0.013 | 0.001 | 0.000 | 28.4 | 1.75 |
| 8.2 | 0.017 | 0.000 | 0.000 | 0.000 | 0.000 | 0.004 | 0.054 | 0.002 | 0.000 | 49.3 | 3.1 |
| 8.4 | 0.020 | 0.000 | 0.000 | 0.000 | 0.000 | 0.006 | 0.074 | 0.003 | 0.000 | 56 | 3.54 |
| 8.6 | 0.009 | 0.000 | 0.000 | 0.000 | 0.000 | 0.003 | 0.034 | 0.001 | 0.000 | 38.7 | 2.46 |
| 8.8 | 0.001 | 0.000 | 0.000 | 0.000 | 0.000 | 0.000 | 0.005 | 0.000 | 0.000 | 16.1 | 1.02 |
| 11.0 | 0.000 | 0.000 | 0.000 | 0.000 | 0.000 | 0.022 | 0.000 | 0.000 | 0.000 | 191 | 5.63 |
| 11.2 | 0.000 | 0.000 | 0.000 | 0.000 | 0.000 | 0.255 | 0.000 | 0.000 | 0.000 | 603 | 17.8 |
| 11.4 | 0.000 | 0.000 | 0.000 | 0.000 | 0.000 | 0.884 | 0.000 | 0.000 | 0.000 | 1240 | 36.5 |
| 11.6 | 0.001 | 0.000 | 0.000 | 0.000 | 0.000 | 1.459 | 0.001 | 0.000 | 0.000 | 1740 | 51.3 |
| 11.8 | 0.002 | 0.000 | 0.000 | 0.000 | 0.000 | 1.425 | 0.001 | 0.000 | 0.000 | 1730 | 50.9 |
| 12.0 | 0.001 | 0.000 | 0.000 | 0.000 | 0.000 | 0.850 | 0.001 | 0.000 | 0.000 | 1220 | 35.9 |
| 12.2 | 0.000 | 0.000 | 0.000 | 0.000 | 0.000 | 0.269 | 0.000 | 0.000 | 0.000 | 599 | 17.6 |
| 12.4 | 0.000 | 0.000 | 0.000 | 0.000 | 0.000 | 0.028 | 0.000 | 0.000 | 0.000 | 197 | 5.79 |
| 12.6 | 0.000 | 0.000 | 0.000 | 0.000 | 0.000 | 0.001 | 0.000 | 0.000 | 0.000 | 40.8 | 1.2 |
| 20.4 | 0.000 | 0.000 | 0.000 | 0.000 | 0.000 | 0.000 | 0.000 | 0.000 | 0.005 | 381 | 5.02 |
| 20.6 | 0.000 | 0.000 | 0.000 | 0.000 | 0.000 | 0.000 | 0.000 | 0.000 | 0.143 | 1490 | 19.6 |
| 20.8 | 0.001 | 0.000 | 0.000 | 0.000 | 0.000 | 0.000 | 0.000 | 0.000 | 0.972 | 3420 | 45 |
| 21.0 | 0.002 | 0.000 | 0.007 | 0.000 | 0.000 | 0.000 | 0.000 | 0.000 | 1.861 | 4680 | 61.5 |
| 21.2 | 0.002 | 0.000 | 0.134 | 0.000 | 0.000 | 0.000 | 0.000 | 0.000 | 1.154 | 3950 | 51.8 |
| 21.4 | 0.001 | 0.000 | 0.536 | 0.000 | 0.000 | 0.000 | 0.000 | 0.000 | 0.211 | 2300 | 29.9 |
| 21.6 | 0.000 | 0.000 | 0.769 | 0.000 | 0.000 | 0.000 | 0.000 | 0.000 | 0.009 | 1290 | 16.4 |
| 21.8 | 0.001 | 0.000 | 0.969 | 0.000 | 0.000 | 0.000 | 0.000 | 0.000 | 0.000 | 932 | 11.7 |
| 22.0 | 0.000 | 0.000 | 0.638 | 0.000 | 0.000 | 0.000 | 0.000 | 0.000 | 0.000 | 639 | 7.95 |
| 22.2 | 0.000 | 0.000 | 0.116 | 0.000 | 0.000 | 0.000 | 0.000 | 0.000 | 0.000 | 296 | 3.68 |
| 22.4 | 0.000 | 0.000 | 0.005 | 0.000 | 0.000 | 0.000 | 0.000 | 0.000 | 0.000 | 82.5 | 1.03 |
| 27.4 | 0.000 | 0.000 | 0.000 | 0.000 | 0.001 | 0.000 | 0.000 | 0.000 | 0.000 | 38.8 | 2.41 |
| 27.6 | 0.000 | 0.000 | 0.000 | 0.000 | 0.023 | 0.000 | 0.000 | 0.000 | 0.000 | 178 | 11.1 |
| 27.8 | 0.000 | 0.000 | 0.000 | 0.000 | 0.221 | 0.000 | 0.000 | 0.000 | 0.000 | 487 | 30.2 |
| 28.0 | 0.000 | 0.000 | 0.000 | 0.000 | 0.636 | 0.000 | 0.000 | 0.000 | 0.000 | 801 | 49.8 |
| 28.2 | 0.000 | 0.000 | 0.000 | 0.000 | 0.617 | 0.000 | 0.000 | 0.000 | 0.000 | 811 | 50.3 |
| 28.4 | 0.000 | 0.000 | 0.000 | 0.000 | 0.246 | 0.000 | 0.000 | 0.000 | 0.000 | 529 | 32.9 |
| 28.6 | 0.000 | 0.000 | 0.000 | 0.000 | 0.098 | 0.000 | 0.000 | 0.000 | 0.000 | 242 | 15.1 |
| 28.8 | 0.000 | 0.000 | 0.000 | 0.000 | 0.015 | 0.000 | 0.000 | 0.000 | 0.000 | 81.8 | 5.08 |

The peaks at 1.5 keV are below. A peak's place in LAK is the energy that has the same share of the electrons above it.

| Phase | Binding energy (eV) | In LAK (eV) | Height (b/eV per atom) | Made of |
| --- | --- | --- | --- | --- |
| S10 | 0.3 ± <0.1 | 0.3 | 38 | Sn p 79% |
| S10 | 1.5 ± 0.1 | 1.6 | 47.6 | Sn p 38%, Rb p 22%, Sn s 21% |
| S10 | 2.5 ± 0.1 | 2.6 | 50.8 | Sn p 41%, Rb p 16%, Sn s 12%, Ca p 11%, Sn d 10% |
| S10 | 3.5 ± 0.1 | 3.6 | 54.4 | Sn p 49%, Sn d 22%, Rb p 14% |
| S10 | 6.9 ± 0.1 | 7.0 | 47.6 | Sn s 82% |
| S10 | 8.4 ± 0.1 | 8.5 | 56 | Sn s 85%, Rb p 11% |
| S10 | 11.7 ± 0.1 | 11.8 | 1810 | Rb p 100% |
| S10 | 21.0 ± 0.2 | 21.2 | 4680 | Sn d 98% |
| S10 | 28.1 ± 0.2 | 28.3 | 855 | Rb s 100% |

### Rb2CaH4, a competing phase

In r²SCAN, on a 7×7×4 mesh, the highest filled level is at -0.2338 eV. The settings and the last cycles are below, and then, as a sample of VASP's projections, those of the highest filled band at the first k-point. The atoms are 4 H, 1 Ca, 2 Rb, in that order.

```
ENCUT = 500
ISMEAR = 0
SIGMA = 0.03
METAGGA = R2SCAN
LORBIT = 1
RWIGS = 0.6 1.45 1.45

       N       E                     dE             d eps       ncg     rms          rms(c)
DAV:   8    -0.611218968362E+02    0.35957E-04   -0.80627E-05  4989   0.675E-02    0.392E-01
DAV:   9    -0.611218907196E+02    0.61167E-05   -0.68384E-06  2682   0.188E-02
   1 F= -.61121891E+02 E0= -.61121891E+02  d E =-.815668E-25

band    16 # energy   -0.69402119 # occ.  2.00000000
ion      s     py     pz     px    dxy    dyz    dz2    dxz  x2-y2  fy3x2   fxyz   fyz2    fz3   fxz2   fzx2    fx3    tot
    1  0.000  0.000  0.000  0.000  0.000  0.000  0.000  0.000  0.000  0.000  0.000  0.000  0.000  0.000  0.000  0.000  0.000
    2  0.000  0.000  0.000  0.000  0.000  0.000  0.000  0.000  0.000  0.000  0.000  0.000  0.000  0.000  0.000  0.000  0.000
    3  0.115  0.000  0.000  0.000  0.000  0.000  0.000  0.000  0.000  0.000  0.000  0.000  0.000  0.000  0.000  0.000  0.115
    4  0.115  0.000  0.000  0.000  0.000  0.000  0.000  0.000  0.000  0.000  0.000  0.000  0.000  0.000  0.000  0.000  0.115
    5  0.000  0.000  0.028  0.000  0.000  0.000  0.000  0.000  0.000  0.000  0.000  0.000  0.002  0.000  0.000  0.000  0.030
    6  0.004  0.000  0.003  0.000  0.000  0.000  0.009  0.000  0.000  0.000  0.000  0.000  0.000  0.000  0.000  0.000  0.017
    7  0.004  0.000  0.003  0.000  0.000  0.000  0.009  0.000  0.000  0.000  0.000  0.000  0.000  0.000  0.000  0.000  0.017
tot    0.237  0.000  0.035  0.000  0.000  0.000  0.019  0.000  0.000  0.000  0.000  0.000  0.002  0.000  0.000  0.000  0.293
```

In LAK, on a 7×7×4 mesh, the highest filled level is at -0.2733 eV. The settings and the last cycles are below, and then, as a sample of VASP's projections, those of the highest filled band at the first k-point. The atoms are 4 H, 1 Ca, 2 Rb, in that order.

```
ENCUT = 500
ISMEAR = 0
SIGMA = 0.03
METAGGA = LAK
LORBIT = 1
RWIGS = 0.6 1.45 1.45

       N       E                     dE             d eps       ncg     rms          rms(c)
DAV:  18     0.150383668459E+02    0.36778E-04   -0.10083E-04  4619   0.528E-02    0.168E-01
DAV:  19     0.150383703529E+02    0.35070E-05   -0.31672E-06  2062   0.157E-02
   1 F= 0.15038370E+02 E0= 0.15038370E+02  d E =-.465096E-27

band    16 # energy   -0.72339392 # occ.  2.00000000
ion      s     py     pz     px    dxy    dyz    dz2    dxz  x2-y2  fy3x2   fxyz   fyz2    fz3   fxz2   fzx2    fx3    tot
    1  0.000  0.000  0.000  0.000  0.000  0.000  0.000  0.000  0.000  0.000  0.000  0.000  0.000  0.000  0.000  0.000  0.000
    2  0.000  0.000  0.000  0.000  0.000  0.000  0.000  0.000  0.000  0.000  0.000  0.000  0.000  0.000  0.000  0.000  0.000
    3  0.115  0.000  0.000  0.000  0.000  0.000  0.000  0.000  0.000  0.000  0.000  0.000  0.000  0.000  0.000  0.000  0.115
    4  0.115  0.000  0.000  0.000  0.000  0.000  0.000  0.000  0.000  0.000  0.000  0.000  0.000  0.000  0.000  0.000  0.115
    5  0.000  0.000  0.027  0.000  0.000  0.000  0.000  0.000  0.000  0.000  0.000  0.000  0.002  0.000  0.000  0.000  0.029
    6  0.004  0.000  0.003  0.000  0.000  0.000  0.009  0.000  0.000  0.000  0.000  0.000  0.000  0.000  0.000  0.000  0.016
    7  0.004  0.000  0.003  0.000  0.000  0.000  0.009  0.000  0.000  0.000  0.000  0.000  0.000  0.000  0.000  0.000  0.016
tot    0.238  0.000  0.034  0.000  0.000  0.000  0.019  0.000  0.000  0.000  0.000  0.000  0.002  0.000  0.000  0.000  0.292
```

The filled states of r²SCAN, per eV and atom, summed from VASP's projections with a Gaussian of standard deviation 0.15 eV, and the two spectra in barns per eV and atom, are below. Rows with next to no filled states are left out.

| Binding energy (eV) | H s | Ca s | Ca p | Ca d | Rb s | Rb p | Rb d | At 1.5 keV | At 6 keV |
| --- | --- | --- | --- | --- | --- | --- | --- | --- | --- |
| -0.4 | 0.001 | 0.000 | 0.000 | 0.000 | 0.000 | 0.000 | 0.000 | 3.42 | 0.0886 |
| -0.2 | 0.013 | 0.000 | 0.001 | 0.000 | 0.000 | 0.002 | 0.000 | 13.5 | 0.351 |
| 0.0 | 0.096 | 0.000 | 0.008 | 0.005 | 0.001 | 0.009 | 0.004 | 32.9 | 0.856 |
| 0.2 | 0.242 | 0.001 | 0.017 | 0.029 | 0.002 | 0.019 | 0.011 | 52.4 | 1.37 |
| 0.4 | 0.273 | 0.001 | 0.019 | 0.045 | 0.003 | 0.018 | 0.012 | 59.7 | 1.55 |
| 0.6 | 0.243 | 0.001 | 0.026 | 0.043 | 0.004 | 0.012 | 0.008 | 53.8 | 1.4 |
| 0.8 | 0.187 | 0.002 | 0.021 | 0.037 | 0.004 | 0.008 | 0.006 | 40.2 | 1.06 |
| 1.0 | 0.061 | 0.003 | 0.006 | 0.009 | 0.001 | 0.003 | 0.002 | 26.6 | 0.741 |
| 1.2 | 0.034 | 0.005 | 0.003 | 0.002 | 0.000 | 0.004 | 0.001 | 20.6 | 0.626 |
| 1.4 | 0.037 | 0.008 | 0.002 | 0.003 | 0.001 | 0.005 | 0.001 | 22.4 | 0.72 |
| 1.6 | 0.054 | 0.012 | 0.003 | 0.005 | 0.001 | 0.007 | 0.001 | 25.8 | 0.855 |
| 1.8 | 0.042 | 0.011 | 0.002 | 0.003 | 0.001 | 0.006 | 0.001 | 25.9 | 0.887 |
| 2.0 | 0.037 | 0.010 | 0.002 | 0.002 | 0.002 | 0.005 | 0.001 | 23.3 | 0.824 |
| 2.2 | 0.028 | 0.008 | 0.001 | 0.001 | 0.002 | 0.004 | 0.000 | 19.3 | 0.707 |
| 2.4 | 0.022 | 0.007 | 0.000 | 0.001 | 0.002 | 0.003 | 0.000 | 14.5 | 0.546 |
| 2.6 | 0.013 | 0.004 | 0.000 | 0.000 | 0.001 | 0.001 | 0.000 | 8.95 | 0.348 |
| 2.8 | 0.004 | 0.001 | 0.000 | 0.000 | 0.000 | 0.000 | 0.000 | 4.06 | 0.161 |
| 3.0 | 0.000 | 0.000 | 0.000 | 0.000 | 0.000 | 0.000 | 0.000 | 1.23 | 0.0499 |
| 9.4 | 0.000 | 0.000 | 0.000 | 0.000 | 0.000 | 0.001 | 0.000 | 120 | 3.53 |
| 9.6 | 0.000 | 0.000 | 0.000 | 0.000 | 0.000 | 0.055 | 0.000 | 620 | 18.3 |
| 9.8 | 0.000 | 0.000 | 0.000 | 0.000 | 0.000 | 0.872 | 0.000 | 1810 | 53.4 |
| 10.0 | 0.001 | 0.000 | 0.001 | 0.000 | 0.000 | 2.993 | 0.000 | 3040 | 89.4 |
| 10.2 | 0.002 | 0.000 | 0.001 | 0.000 | 0.000 | 2.725 | 0.000 | 2950 | 86.8 |
| 10.4 | 0.001 | 0.000 | 0.000 | 0.000 | 0.000 | 0.745 | 0.000 | 1670 | 49.2 |
| 10.6 | 0.000 | 0.000 | 0.000 | 0.000 | 0.000 | 0.052 | 0.000 | 552 | 16.3 |
| 10.8 | 0.000 | 0.000 | 0.000 | 0.000 | 0.000 | 0.001 | 0.000 | 106 | 3.11 |
| 19.8 | 0.000 | 0.000 | 0.007 | 0.000 | 0.000 | 0.000 | 0.000 | 192 | 2.39 |
| 20.0 | 0.000 | 0.000 | 0.252 | 0.000 | 0.000 | 0.000 | 0.000 | 681 | 8.46 |
| 20.2 | 0.001 | 0.000 | 1.628 | 0.000 | 0.000 | 0.000 | 0.000 | 1310 | 16.3 |
| 20.4 | 0.001 | 0.000 | 1.827 | 0.000 | 0.000 | 0.000 | 0.000 | 1360 | 16.9 |
| 20.6 | 0.000 | 0.000 | 0.357 | 0.000 | 0.000 | 0.000 | 0.000 | 768 | 9.55 |
| 20.8 | 0.000 | 0.000 | 0.012 | 0.000 | 0.000 | 0.000 | 0.000 | 235 | 2.92 |
| 26.0 | 0.000 | 0.000 | 0.000 | 0.000 | 0.003 | 0.000 | 0.000 | 172 | 10.7 |
| 26.2 | 0.000 | 0.000 | 0.000 | 0.000 | 0.136 | 0.000 | 0.000 | 635 | 39.4 |
| 26.4 | 0.000 | 0.000 | 0.000 | 0.000 | 0.998 | 0.000 | 0.000 | 1270 | 78.8 |
| 26.6 | 0.000 | 0.000 | 0.000 | 0.000 | 1.244 | 0.000 | 0.000 | 1370 | 85 |
| 26.8 | 0.000 | 0.000 | 0.000 | 0.000 | 0.263 | 0.000 | 0.000 | 798 | 49.6 |
| 27.0 | 0.000 | 0.000 | 0.000 | 0.000 | 0.009 | 0.000 | 0.000 | 251 | 15.6 |

The peaks at 1.5 keV are below. A peak's place in LAK is the energy that has the same share of the electrons above it.

| Phase | Binding energy (eV) | In LAK (eV) | Height (b/eV per atom) | Made of |
| --- | --- | --- | --- | --- |
| Rb2CaH4 | 0.4 ± <0.1 | 0.4 | 59.7 | Rb p 60%, Ca p 21% |
| Rb2CaH4 | 1.7 ± <0.1 | 1.7 | 26.3 | Rb p 52%, Ca s 34% |
| Rb2CaH4 | 10.1 ± <0.1 | 10.1 | 3200 | Rb p 100% |
| Rb2CaH4 | 20.3 ± 0.1 | 20.4 | 1440 | Ca p 100% |
| Rb2CaH4 | 26.5 ± <0.1 | 26.5 | 1420 | Rb s 100% |

### RbSnH, a competing phase

In r²SCAN, on a 6×5×4 mesh, the highest filled level is at 1.9703 eV. The settings and the last cycles are below, and then, as a sample of VASP's projections, those of the highest filled band at the first k-point. The atoms are 2 H, 2 Rb, 2 Sn, in that order.

```
ENCUT = 500
ISMEAR = 0
SIGMA = 0.03
METAGGA = R2SCAN
LORBIT = 1
RWIGS = 0.6 1.45 1.39

       N       E                     dE             d eps       ncg     rms          rms(c)
DAV:  10    -0.903204309775E+02    0.14010E-04   -0.16935E-04  3886   0.678E-02    0.863E-02
DAV:  11    -0.903204303397E+02    0.63774E-06   -0.14903E-05  2453   0.468E-02
   1 F= -.90320430E+02 E0= -.90320430E+02  d E =-.239202E-21

band    24 # energy    1.46509226 # occ.  2.00000000
ion      s     py     pz     px    dxy    dyz    dz2    dxz  x2-y2  fy3x2   fxyz   fyz2    fz3   fxz2   fzx2    fx3    tot
    1  0.000  0.001  0.000  0.000  0.000  0.000  0.000  0.000  0.000  0.000  0.000  0.000  0.000  0.000  0.000  0.000  0.001
    2  0.000  0.001  0.000  0.000  0.000  0.000  0.000  0.000  0.000  0.000  0.000  0.000  0.000  0.000  0.000  0.000  0.001
    3  0.000  0.005  0.000  0.000  0.000  0.001  0.000  0.000  0.000  0.000  0.000  0.000  0.000  0.000  0.000  0.000  0.006
    4  0.000  0.005  0.000  0.000  0.000  0.001  0.000  0.000  0.000  0.000  0.000  0.000  0.000  0.000  0.000  0.000  0.006
    5  0.000  0.200  0.000  0.000  0.000  0.006  0.000  0.000  0.000  0.000  0.000  0.001  0.000  0.000  0.000  0.000  0.207
    6  0.000  0.200  0.000  0.000  0.000  0.006  0.000  0.000  0.000  0.000  0.000  0.001  0.000  0.000  0.000  0.000  0.207
tot    0.000  0.411  0.000  0.000  0.000  0.015  0.000  0.000  0.000  0.001  0.000  0.002  0.000  0.000  0.000  0.000  0.428
```

In LAK, on a 6×5×4 mesh, the highest filled level is at 2.1591 eV. The settings and the last cycles are below, and then, as a sample of VASP's projections, those of the highest filled band at the first k-point. The atoms are 2 H, 2 Rb, 2 Sn, in that order.

```
ENCUT = 500
ISMEAR = 0
SIGMA = 0.03
METAGGA = LAK
LORBIT = 1
RWIGS = 0.6 1.45 1.39

       N       E                     dE             d eps       ncg     rms          rms(c)
DAV:  21     0.822497588001E+02   -0.31135E-04   -0.75624E-05  3520   0.858E-02    0.387E-01
DAV:  22     0.822497641198E+02    0.53197E-05   -0.73387E-06  2482   0.484E-02
   1 F= 0.82249764E+02 E0= 0.82249764E+02  d E =-.466582E-15

band    24 # energy    1.67365919 # occ.  2.00000000
ion      s     py     pz     px    dxy    dyz    dz2    dxz  x2-y2  fy3x2   fxyz   fyz2    fz3   fxz2   fzx2    fx3    tot
    1  0.000  0.001  0.000  0.000  0.000  0.000  0.000  0.000  0.000  0.000  0.000  0.000  0.000  0.000  0.000  0.000  0.001
    2  0.000  0.001  0.000  0.000  0.000  0.000  0.000  0.000  0.000  0.000  0.000  0.000  0.000  0.000  0.000  0.000  0.001
    3  0.000  0.005  0.000  0.000  0.000  0.001  0.000  0.000  0.000  0.000  0.000  0.000  0.000  0.000  0.000  0.000  0.006
    4 -0.000  0.005  0.000  0.000  0.000  0.001  0.000  0.000  0.000  0.000  0.000  0.000  0.000  0.000  0.000  0.000  0.006
    5  0.000  0.199  0.000  0.000  0.000  0.006  0.000  0.000  0.000  0.000  0.000  0.001  0.000  0.000  0.000  0.000  0.206
    6  0.000  0.199  0.000  0.000  0.000  0.006  0.000  0.000  0.000  0.000  0.000  0.001  0.000  0.000  0.000  0.000  0.206
tot    0.000  0.409  0.000  0.000  0.000  0.016  0.000  0.000  0.000  0.001  0.000  0.002  0.000  0.000  0.000  0.000  0.427
```

The filled states of r²SCAN, per eV and atom, summed from VASP's projections with a Gaussian of standard deviation 0.15 eV, and the two spectra in barns per eV and atom, are below. Rows with next to no filled states are left out.

| Binding energy (eV) | H s | Rb s | Rb p | Rb d | Sn s | Sn p | Sn d | At 1.5 keV | At 6 keV |
| --- | --- | --- | --- | --- | --- | --- | --- | --- | --- |
| -0.2 | 0.000 | 0.000 | 0.000 | 0.000 | 0.000 | 0.006 | 0.000 | 23.7 | 1 |
| 0.0 | 0.000 | 0.001 | 0.002 | 0.003 | 0.002 | 0.044 | 0.001 | 61.3 | 2.59 |
| 0.2 | 0.001 | 0.002 | 0.005 | 0.005 | 0.004 | 0.096 | 0.001 | 109 | 4.6 |
| 0.4 | 0.001 | 0.002 | 0.007 | 0.005 | 0.006 | 0.131 | 0.002 | 143 | 6.06 |
| 0.6 | 0.001 | 0.001 | 0.006 | 0.005 | 0.009 | 0.153 | 0.002 | 138 | 5.88 |
| 0.8 | 0.001 | 0.001 | 0.002 | 0.002 | 0.005 | 0.059 | 0.001 | 102 | 4.4 |
| 1.0 | 0.000 | 0.000 | 0.002 | 0.001 | 0.004 | 0.036 | 0.000 | 92.2 | 3.98 |
| 1.2 | 0.001 | 0.001 | 0.005 | 0.003 | 0.009 | 0.116 | 0.002 | 122 | 5.26 |
| 1.4 | 0.001 | 0.002 | 0.006 | 0.003 | 0.010 | 0.141 | 0.002 | 141 | 6.08 |
| 1.6 | 0.001 | 0.002 | 0.005 | 0.002 | 0.007 | 0.104 | 0.002 | 120 | 5.16 |
| 1.8 | 0.001 | 0.001 | 0.002 | 0.001 | 0.004 | 0.054 | 0.001 | 77.9 | 3.38 |
| 2.0 | 0.000 | 0.001 | 0.001 | 0.001 | 0.002 | 0.028 | 0.000 | 44.7 | 1.95 |
| 2.2 | 0.002 | 0.000 | 0.000 | 0.000 | 0.001 | 0.010 | 0.000 | 38.6 | 1.67 |
| 2.4 | 0.024 | 0.000 | 0.001 | 0.001 | 0.011 | 0.022 | 0.002 | 71.8 | 3.08 |
| 2.6 | 0.080 | 0.001 | 0.004 | 0.004 | 0.037 | 0.076 | 0.008 | 132 | 5.63 |
| 2.8 | 0.105 | 0.001 | 0.006 | 0.006 | 0.044 | 0.106 | 0.009 | 184 | 7.84 |
| 3.0 | 0.120 | 0.002 | 0.010 | 0.006 | 0.050 | 0.118 | 0.010 | 206 | 8.86 |
| 3.2 | 0.094 | 0.002 | 0.013 | 0.005 | 0.054 | 0.100 | 0.008 | 192 | 8.46 |
| 3.4 | 0.052 | 0.003 | 0.010 | 0.002 | 0.052 | 0.067 | 0.004 | 146 | 6.68 |
| 3.6 | 0.020 | 0.002 | 0.004 | 0.001 | 0.031 | 0.030 | 0.001 | 85.5 | 4.07 |
| 3.8 | 0.003 | 0.000 | 0.001 | 0.000 | 0.007 | 0.006 | 0.000 | 35.3 | 1.74 |
| 4.0 | 0.000 | 0.000 | 0.000 | 0.000 | 0.000 | 0.000 | 0.000 | 9.48 | 0.479 |
| 5.8 | 0.000 | 0.000 | 0.000 | 0.000 | 0.001 | 0.000 | 0.000 | 14.3 | 0.823 |
| 6.0 | 0.007 | 0.000 | 0.001 | 0.000 | 0.017 | 0.003 | 0.001 | 50.3 | 2.91 |
| 6.2 | 0.041 | 0.001 | 0.005 | 0.001 | 0.097 | 0.015 | 0.003 | 103 | 6 |
| 6.4 | 0.053 | 0.001 | 0.007 | 0.001 | 0.132 | 0.019 | 0.004 | 134 | 7.87 |
| 6.6 | 0.031 | 0.000 | 0.005 | 0.001 | 0.098 | 0.011 | 0.002 | 130 | 7.7 |
| 6.8 | 0.031 | 0.000 | 0.006 | 0.001 | 0.113 | 0.011 | 0.003 | 105 | 6.26 |
| 7.0 | 0.009 | 0.000 | 0.002 | 0.000 | 0.035 | 0.003 | 0.001 | 74.1 | 4.47 |
| 7.2 | 0.006 | 0.000 | 0.002 | 0.000 | 0.032 | 0.002 | 0.000 | 70.9 | 4.33 |
| 7.4 | 0.021 | 0.000 | 0.007 | 0.001 | 0.117 | 0.009 | 0.002 | 87.6 | 5.39 |
| 7.6 | 0.014 | 0.000 | 0.005 | 0.000 | 0.078 | 0.006 | 0.001 | 81.6 | 5.03 |
| 7.8 | 0.003 | 0.000 | 0.001 | 0.000 | 0.021 | 0.001 | 0.000 | 70.2 | 4.35 |
| 8.0 | 0.011 | 0.000 | 0.006 | 0.000 | 0.084 | 0.004 | 0.001 | 88.3 | 5.5 |
| 8.2 | 0.016 | 0.000 | 0.009 | 0.000 | 0.121 | 0.006 | 0.001 | 113 | 7.07 |
| 8.4 | 0.011 | 0.000 | 0.008 | 0.000 | 0.093 | 0.004 | 0.000 | 128 | 8 |
| 8.6 | 0.017 | 0.001 | 0.014 | 0.000 | 0.152 | 0.005 | 0.000 | 133 | 8.31 |
| 8.8 | 0.013 | 0.001 | 0.010 | 0.000 | 0.115 | 0.004 | 0.000 | 107 | 6.69 |
| 9.0 | 0.004 | 0.000 | 0.003 | 0.000 | 0.033 | 0.001 | 0.000 | 56.4 | 3.55 |
| 9.2 | 0.000 | 0.000 | 0.000 | 0.000 | 0.003 | 0.000 | 0.000 | 18.6 | 1.18 |
| 11.6 | 0.000 | 0.000 | 0.025 | 0.000 | 0.000 | 0.000 | 0.000 | 540 | 15.9 |
| 11.8 | 0.000 | 0.000 | 0.625 | 0.000 | 0.000 | 0.000 | 0.000 | 1810 | 53.4 |
| 12.0 | 0.002 | 0.000 | 3.177 | 0.000 | 0.003 | 0.001 | 0.000 | 3420 | 101 |
| 12.2 | 0.005 | 0.000 | 3.665 | 0.000 | 0.008 | 0.002 | 0.001 | 3650 | 107 |
| 12.4 | 0.002 | 0.000 | 1.056 | 0.000 | 0.004 | 0.001 | 0.000 | 2210 | 65.1 |
| 12.6 | 0.000 | 0.000 | 0.073 | 0.000 | 0.000 | 0.000 | 0.000 | 759 | 22.4 |
| 12.8 | 0.000 | 0.000 | 0.001 | 0.000 | 0.000 | 0.000 | 0.000 | 149 | 4.38 |
| 20.6 | 0.000 | 0.000 | 0.000 | 0.000 | 0.000 | 0.000 | 0.003 | 737 | 9.71 |
| 20.8 | 0.000 | 0.000 | 0.000 | 0.000 | 0.000 | 0.000 | 0.165 | 3630 | 47.8 |
| 21.0 | 0.000 | 0.000 | 0.000 | 0.000 | 0.000 | 0.000 | 2.080 | 10300 | 135 |
| 21.2 | 0.003 | 0.000 | 0.000 | 0.000 | 0.000 | 0.000 | 6.649 | 16800 | 222 |
| 21.4 | 0.004 | 0.000 | 0.000 | 0.000 | 0.000 | 0.000 | 5.880 | 16000 | 211 |
| 21.6 | 0.001 | 0.000 | 0.000 | 0.000 | 0.000 | 0.000 | 1.473 | 8840 | 116 |
| 21.8 | 0.000 | 0.000 | 0.000 | 0.000 | 0.000 | 0.000 | 0.092 | 2840 | 37.4 |
| 22.0 | 0.000 | 0.000 | 0.000 | 0.000 | 0.000 | 0.000 | 0.001 | 524 | 6.9 |
| 28.0 | 0.000 | 0.003 | 0.000 | 0.000 | 0.000 | 0.000 | 0.000 | 183 | 11.4 |
| 28.2 | 0.000 | 0.135 | 0.000 | 0.000 | 0.000 | 0.000 | 0.000 | 702 | 43.6 |
| 28.4 | 0.000 | 1.095 | 0.000 | 0.000 | 0.000 | 0.000 | 0.000 | 1450 | 89.9 |
| 28.6 | 0.000 | 1.500 | 0.000 | 0.000 | 0.000 | 0.000 | 0.000 | 1620 | 100 |
| 28.8 | 0.000 | 0.348 | 0.000 | 0.000 | 0.000 | 0.000 | 0.000 | 973 | 60.4 |
| 29.0 | 0.000 | 0.014 | 0.000 | 0.000 | 0.000 | 0.000 | 0.000 | 317 | 19.7 |

The peaks at 1.5 keV are below. A peak's place in LAK is the energy that has the same share of the electrons above it.

| Phase | Binding energy (eV) | In LAK (eV) | Height (b/eV per atom) | Made of |
| --- | --- | --- | --- | --- |
| RbSnH | 0.5 ± <0.1 | 0.5 | 146 | Sn p 81% |
| RbSnH | 1.4 ± <0.1 | 1.4 | 141 | Sn p 79% |
| RbSnH | 3.0 ± 0.1 | 3.1 | 206 | Sn p 50%, Sn s 22%, Sn d 15%, Rb p 10% |
| RbSnH | 6.5 ± 0.1 | 6.6 | 136 | Sn s 75% |
| RbSnH | 7.5 ± 0.1 | 7.6 | 88.2 | Sn s 81% |
| RbSnH | 8.6 ± 0.1 | 8.7 | 133 | Sn s 83%, Rb p 12% |
| RbSnH | 12.1 ± 0.2 | 12.3 | 3790 | Rb p 100% |
| RbSnH | 21.3 ± 0.2 | 21.5 | 17600 | Sn d 100% |
| RbSnH | 28.5 ± 0.2 | 28.7 | 1650 | Rb s 100% |

### H2, a competing phase

In r²SCAN, on a 8×8×6 mesh, the highest filled level is at -8.9717 eV. The settings and the last cycles are below, and then, as a sample of VASP's projections, those of the highest filled band at the first k-point. The atoms are 4 H, in that order.

```
ENCUT = 500
ISMEAR = 0
SIGMA = 0.03
METAGGA = R2SCAN
LORBIT = 1
RWIGS = 0.6

       N       E                     dE             d eps       ncg     rms          rms(c)
DAV:   4    -0.137842195795E+02    0.45486E-05   -0.29292E-06  3246   0.130E-02    0.235E-03
DAV:   5    -0.137842170328E+02    0.25467E-05   -0.77223E-07  2818   0.624E-03
   1 F= -.13784217E+02 E0= -.13784217E+02  d E =-.499862E-16

band     2 # energy   -9.02446277 # occ.  2.00000000
ion      s     py     pz     px    dxy    dyz    dz2    dxz  x2-y2    tot
    1  0.152  0.003  0.001  0.002  0.000  0.000  0.000  0.000  0.000  0.159
    2  0.152  0.003  0.001  0.002  0.000  0.000  0.000  0.000  0.000  0.159
    3  0.152  0.003  0.001  0.002  0.000  0.000  0.000  0.000  0.000  0.159
    4  0.152  0.003  0.001  0.002  0.000  0.000  0.000  0.000  0.000  0.159
tot    0.606  0.013  0.005  0.007  0.001  0.001  0.000  0.001  0.000  0.634
```

In LAK, on a 8×8×6 mesh, the highest filled level is at -9.0719 eV. The settings and the last cycles are below, and then, as a sample of VASP's projections, those of the highest filled band at the first k-point. The atoms are 4 H, in that order.

```
ENCUT = 500
ISMEAR = 0
SIGMA = 0.03
METAGGA = LAK
LORBIT = 1
RWIGS = 0.6

       N       E                     dE             d eps       ncg     rms          rms(c)
DAV:   5    -0.139240635184E+02   -0.15103E-04   -0.77171E-06  2774   0.199E-02    0.117E-03
DAV:   6    -0.139240655509E+02   -0.20324E-05   -0.31431E-07  2544   0.339E-03
   1 F= -.13924066E+02 E0= -.13924066E+02  d E =-.199172E-23

band     2 # energy   -9.12549925 # occ.  2.00000000
ion      s     py     pz     px    dxy    dyz    dz2    dxz  x2-y2    tot
    1  0.152  0.003  0.001  0.002  0.000  0.000  0.000  0.000  0.000  0.159
    2  0.152  0.003  0.001  0.002  0.000  0.000  0.000  0.000  0.000  0.159
    3  0.152  0.003  0.001  0.002  0.000  0.000  0.000  0.000  0.000  0.159
    4  0.152  0.003  0.001  0.002  0.000  0.000  0.000  0.000  0.000  0.159
tot    0.606  0.013  0.005  0.007  0.001  0.001  0.000  0.001  0.000  0.634
```

The filled states of r²SCAN, per eV and atom, summed from VASP's projections with a Gaussian of standard deviation 0.15 eV, and the two spectra in barns per eV and atom, are below. Rows with next to no filled states are left out.

| Binding energy (eV) | H s | H p | At 1.5 keV | At 6 keV |
| --- | --- | --- | --- | --- |
| -0.4 | 0.002 | 0.000 | 0.234 | 0.00209 |
| -0.2 | 0.043 | 0.002 | 0.931 | 0.00834 |
| 0.0 | 0.288 | 0.011 | 2.27 | 0.0203 |
| 0.2 | 0.599 | 0.024 | 3.55 | 0.0318 |
| 0.4 | 0.606 | 0.024 | 3.87 | 0.0346 |
| 0.6 | 0.441 | 0.017 | 3.21 | 0.0287 |
| 0.8 | 0.270 | 0.010 | 2.28 | 0.0204 |
| 1.0 | 0.199 | 0.007 | 1.57 | 0.014 |
| 1.2 | 0.133 | 0.005 | 1.1 | 0.00987 |
| 1.4 | 0.106 | 0.004 | 0.795 | 0.00711 |
| 1.6 | 0.074 | 0.003 | 0.557 | 0.00498 |
| 1.8 | 0.044 | 0.002 | 0.344 | 0.00308 |
| 2.0 | 0.017 | 0.001 | 0.169 | 0.00151 |
| 2.2 | 0.002 | 0.000 | 0.0594 | 0.000532 |

The peaks at 1.5 keV are below. A peak's place in LAK is the energy that has the same share of the electrons above it.

| Phase | Binding energy (eV) | In LAK (eV) | Height (b/eV per atom) | Made of |
| --- | --- | --- | --- | --- |
| H2 | 0.4 ± <0.1 | 0.4 | 3.87 | H s 100% |

### CaH2, a competing phase

In r²SCAN, on a 8×5×4 mesh, the highest filled level is at 2.4471 eV. The settings and the last cycles are below, and then, as a sample of VASP's projections, those of the highest filled band at the first k-point. The atoms are 8 H, 4 Ca, in that order.

```
ENCUT = 500
ISMEAR = 0
SIGMA = 0.03
METAGGA = R2SCAN
LORBIT = 1
RWIGS = 0.6 1.45

       N       E                     dE             d eps       ncg     rms          rms(c)
DAV:   6    -0.835713226599E+02   -0.18918E-04   -0.64040E-05  3972   0.109E-01    0.886E-02
DAV:   7    -0.835713192441E+02    0.34158E-05   -0.23079E-05  3060   0.609E-02
   1 F= -.83571319E+02 E0= -.83571319E+02  d E =-.660730E-11

band    24 # energy    2.29497207 # occ.  2.00000000
ion      s     py     pz     px    dxy    dyz    dz2    dxz  x2-y2    tot
    1  0.034  0.000  0.000  0.000  0.000  0.000  0.000  0.000  0.000  0.034
    2  0.034  0.000  0.000  0.000  0.000  0.000  0.000  0.000  0.000  0.034
    3  0.034  0.000  0.000  0.000  0.000  0.000  0.000  0.000  0.000  0.034
    4  0.034  0.000  0.000  0.000  0.000  0.000  0.000  0.000  0.000  0.034
    5  0.039  0.000  0.000  0.000  0.000  0.000  0.000  0.000  0.000  0.039
    6  0.039  0.000  0.000  0.000  0.000  0.000  0.000  0.000  0.000  0.039
    7  0.039  0.000  0.000  0.000  0.000  0.000  0.000  0.000  0.000  0.039
    8  0.039  0.000  0.000  0.000  0.000  0.000  0.000  0.000  0.000  0.039
    9  0.000  0.000  0.000  0.010  0.000  0.000  0.000  0.022  0.000  0.033
   10  0.000  0.000  0.000  0.010  0.000  0.000  0.000  0.022  0.000  0.033
   11  0.000  0.000  0.000  0.010  0.000  0.000  0.000  0.022  0.000  0.033
   12  0.000  0.000  0.000  0.010  0.000  0.000  0.000  0.022  0.000  0.033
tot    0.292  0.000  0.002  0.041  0.000  0.000  0.001  0.090  0.000  0.425
```

In LAK, on a 8×5×4 mesh, the highest filled level is at 2.4515 eV. The settings and the last cycles are below, and then, as a sample of VASP's projections, those of the highest filled band at the first k-point. The atoms are 8 H, 4 Ca, in that order.

```
ENCUT = 500
ISMEAR = 0
SIGMA = 0.03
METAGGA = LAK
LORBIT = 1
RWIGS = 0.6 1.45

       N       E                     dE             d eps       ncg     rms          rms(c)
DAV:  12    -0.472129522257E+02    0.13115E-04   -0.37987E-05  3652   0.628E-02    0.102E-01
DAV:  13    -0.472129544878E+02   -0.22621E-05   -0.60516E-06  2436   0.475E-02
   1 F= -.47212954E+02 E0= -.47212954E+02  d E =-.117318E-25

band    24 # energy    2.31998671 # occ.  2.00000000
ion      s     py     pz     px    dxy    dyz    dz2    dxz  x2-y2    tot
    1  0.034  0.000  0.000  0.000  0.000  0.000  0.000  0.000  0.000  0.034
    2  0.034  0.000  0.000  0.000  0.000  0.000  0.000  0.000  0.000  0.034
    3  0.034  0.000  0.000  0.000  0.000  0.000  0.000  0.000  0.000  0.034
    4  0.034  0.000  0.000  0.000  0.000  0.000  0.000  0.000  0.000  0.034
    5  0.039  0.000  0.000  0.000  0.000  0.000  0.000  0.000  0.000  0.040
    6  0.039  0.000  0.000  0.000  0.000  0.000  0.000  0.000  0.000  0.040
    7  0.039  0.000  0.000  0.000  0.000  0.000  0.000  0.000  0.000  0.040
    8  0.039  0.000  0.000  0.000  0.000  0.000  0.000  0.000  0.000  0.040
    9  0.000  0.000  0.000  0.010  0.000  0.000  0.000  0.021  0.000  0.032
   10  0.000  0.000  0.000  0.010  0.000  0.000  0.000  0.021  0.000  0.032
   11  0.000  0.000  0.000  0.010  0.000  0.000  0.000  0.021  0.000  0.032
   12  0.000  0.000  0.000  0.010  0.000  0.000  0.000  0.021  0.000  0.032
tot    0.296  0.000  0.002  0.040  0.000  0.000  0.001  0.085  0.000  0.424
```

The filled states of r²SCAN, per eV and atom, summed from VASP's projections with a Gaussian of standard deviation 0.15 eV, and the two spectra in barns per eV and atom, are below. Rows with next to no filled states are left out.

| Binding energy (eV) | H s | Ca s | Ca p | Ca d | At 1.5 keV | At 6 keV |
| --- | --- | --- | --- | --- | --- | --- |
| -0.2 | 0.004 | 0.000 | 0.000 | 0.002 | 0.712 | 0.00867 |
| 0.0 | 0.026 | 0.000 | 0.001 | 0.011 | 1.8 | 0.0227 |
| 0.2 | 0.053 | 0.000 | 0.003 | 0.022 | 3.19 | 0.0421 |
| 0.4 | 0.069 | 0.001 | 0.004 | 0.029 | 4.61 | 0.0637 |
| 0.6 | 0.081 | 0.001 | 0.005 | 0.035 | 6.35 | 0.0915 |
| 0.8 | 0.094 | 0.001 | 0.007 | 0.041 | 9.11 | 0.135 |
| 1.0 | 0.139 | 0.002 | 0.012 | 0.058 | 13 | 0.196 |
| 1.2 | 0.170 | 0.003 | 0.016 | 0.070 | 17.1 | 0.265 |
| 1.4 | 0.183 | 0.004 | 0.022 | 0.072 | 20.7 | 0.329 |
| 1.6 | 0.160 | 0.005 | 0.027 | 0.055 | 22.7 | 0.372 |
| 1.8 | 0.122 | 0.005 | 0.026 | 0.035 | 22.6 | 0.393 |
| 2.0 | 0.094 | 0.006 | 0.022 | 0.023 | 21.5 | 0.412 |
| 2.2 | 0.081 | 0.008 | 0.020 | 0.016 | 20.5 | 0.435 |
| 2.4 | 0.069 | 0.009 | 0.017 | 0.012 | 19.1 | 0.441 |
| 2.6 | 0.054 | 0.009 | 0.014 | 0.008 | 17.1 | 0.424 |
| 2.8 | 0.041 | 0.008 | 0.010 | 0.005 | 15.4 | 0.407 |
| 3.0 | 0.042 | 0.010 | 0.010 | 0.004 | 14.5 | 0.403 |
| 3.2 | 0.034 | 0.009 | 0.008 | 0.003 | 13.9 | 0.402 |
| 3.4 | 0.032 | 0.010 | 0.007 | 0.002 | 13.5 | 0.406 |
| 3.6 | 0.033 | 0.011 | 0.007 | 0.002 | 12.7 | 0.395 |
| 3.8 | 0.023 | 0.008 | 0.005 | 0.001 | 10.8 | 0.347 |
| 4.0 | 0.015 | 0.006 | 0.003 | 0.001 | 9.42 | 0.315 |
| 4.2 | 0.022 | 0.010 | 0.003 | 0.001 | 9.27 | 0.321 |
| 4.4 | 0.019 | 0.009 | 0.003 | 0.000 | 8.41 | 0.297 |
| 4.6 | 0.010 | 0.005 | 0.001 | 0.000 | 6.61 | 0.24 |
| 4.8 | 0.010 | 0.005 | 0.001 | 0.000 | 5.22 | 0.195 |
| 5.0 | 0.008 | 0.005 | 0.001 | 0.000 | 4 | 0.153 |
| 5.2 | 0.004 | 0.002 | 0.000 | 0.000 | 2.43 | 0.0944 |
| 5.4 | 0.001 | 0.001 | 0.000 | 0.000 | 1.05 | 0.041 |
| 20.0 | 0.000 | 0.000 | 0.017 | 0.000 | 358 | 4.45 |
| 20.2 | 0.000 | 0.000 | 0.487 | 0.000 | 1290 | 16 |
| 20.4 | 0.001 | 0.000 | 2.867 | 0.000 | 2640 | 32.8 |
| 20.6 | 0.003 | 0.000 | 4.115 | 0.000 | 3130 | 38.9 |
| 20.8 | 0.002 | 0.000 | 1.804 | 0.000 | 2170 | 27 |
| 21.0 | 0.000 | 0.000 | 0.226 | 0.000 | 886 | 11 |
| 21.2 | 0.000 | 0.000 | 0.006 | 0.000 | 211 | 2.63 |

The peaks at 1.5 keV are below. A peak's place in LAK is the energy that has the same share of the electrons above it.

| Phase | Binding energy (eV) | In LAK (eV) | Height (b/eV per atom) | Made of |
| --- | --- | --- | --- | --- |
| CaH2 | 1.7 ± <0.1 | 1.7 | 22.8 | Ca p 70%, Ca s 18% |
| CaH2 | 20.6 ± 0.2 | 20.8 | 3130 | Ca p 100% |

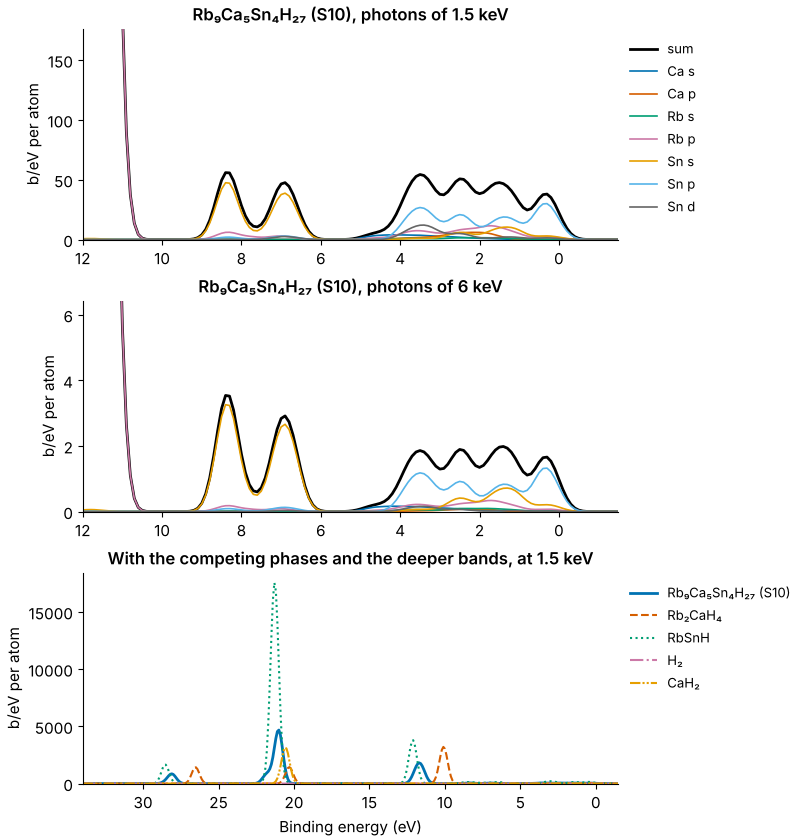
The valence photoemission of Rb9Ca5Sn4H27 (S10) in r²SCAN without spin–orbit coupling, by orbital at two photon energies, and beside its competing phases. Each crystal's energies are counted from its own valence top, or Fermi level if it has no gap, and lines are drawn 0.6 eV wide. The first two panels are scaled to the upper band, so a deeper peak may run off them.

### Wall times

Each is the whole time from the start to the converged result. Like runs can differ several times over from one machine to another.

```
VASP, r²SCAN, valence states, Rb9Ca5Sn4H27 (S10), 45 atoms, 500 eV, 5×3×2 k-points: 33.9 min on 60 virtual CPU cores (Intel(R) Xeon(R) Processor)
VASP, LAK, valence states, Rb9Ca5Sn4H27 (S10), 45 atoms, 500 eV, 5×3×2 k-points: 64.3 min on 60 virtual CPU cores (Intel(R) Xeon(R) Processor)
VASP, r²SCAN, valence states, Rb2CaH4, 7 atoms, 500 eV, 7×7×4 k-points: 0.67 min on 16 virtual CPU cores (AMD EPYC)
VASP, LAK, valence states, Rb2CaH4, 7 atoms, 500 eV, 7×7×4 k-points: 1.1 min on 16 virtual CPU cores (AMD EPYC)
VASP, r²SCAN, valence states, RbSnH, 6 atoms, 500 eV, 6×5×4 k-points: 0.62 min on 16 virtual CPU cores (Intel(R) Xeon(R) Processor)
VASP, LAK, valence states, RbSnH, 6 atoms, 500 eV, 6×5×4 k-points: 1.5 min on 16 virtual CPU cores (Intel(R) Xeon(R) Processor)
VASP, r²SCAN, valence states, H2, 4 atoms, 500 eV, 8×8×6 k-points: 0.22 min on 16 virtual CPU cores (AMD EPYC)
VASP, LAK, valence states, H2, 4 atoms, 500 eV, 8×8×6 k-points: 0.20 min on 16 virtual CPU cores (AMD EPYC)
VASP, r²SCAN, valence states, CaH2, 12 atoms, 500 eV, 8×5×4 k-points: 0.57 min on 16 virtual CPU cores (AMD EPYC)
VASP, LAK, valence states, CaH2, 12 atoms, 500 eV, 8×5×4 k-points: 0.98 min on 16 virtual CPU cores (AMD EPYC)
```

## X-ray absorption at the K edges of Rb9Ca5Sn4H27, polymorph S10

At a K edge an X-ray lifts a 1s electron into the empty states that have p character at the same atom. The edge's place follows the atom's charge, and its shape the neighbours' arrangement, so it is a fingerprint of the site that needs no long-range order. An electron-loss spectrum at small angles has the same shape.

The hole pulls those states down, so it is put in. For each absorbing site a supercell is converged in r²SCAN at a cutoff of 450 eV, with the atoms held and one electron taken from that atom's 1s shell. With that density held, many more bands are found on a mesh at least as fine, and VASP sums the dipole transitions into the imaginary permittivity ε₂. It prints that multiplied by the factor CH_AMPLIFICATION, and the cross-section is σ = ωε₂V/c, with V the supercell's volume.

A transition's energy is the cost of making the hole, plus the empty level's own energy, which in a metal is counted from the Fermi level. That holds a constant of the absorber's PAW file, so only differences between crystals have meaning. The absorbing atom can have a fuller PAW file than the others, with its hole or without, so one supercell's energy and count of electrons can differ from one absorbing element to the next. The holes are made on sites that are picked to differ in the ground state's core levels and in neighbours, and each stands for the sites that are most like it in both. Quadrupole transitions, spin–orbit coupling, vibrations, multiplets and the hole's lifetime are left out.

Polymorph S10 has the space group P1 and 45 atoms in its cell.

For reference, Rb2CaH4, RbSnH, H2 and CaH2 are relaxed in the same way and put through the same calculation. They made up the lowest mixture of competing phases at 0 K in the learned potential of the structure search. DFT may favour another mixture, so a sample that split could hold other phases, with other spectra.

### Rb9Ca5Sn4H27, polymorph S10

Within 0.02 Å its space group is P1, and its cell of 45 atoms has these vectors in Å, which fix x, y and z: a₁ = (5.9485, 0.0133, 0.0094); a₂ = (-2.7893, 8.7219, -0.0237); a₃ = (-0.2106, -3.9885, 17.2245). Each atom's number in VASP's tables for this cell (a supercell has its own), its site and its fractional coordinates are:

(This output is printed above, under “Field gradients at the nuclei of Rb9Ca5Sn4H27, polymorph S10”.)

(This table is printed above, under “NMR shieldings of Rb9Ca5Sn4H27, polymorph S10”.)

Its holes are made in a supercell of 90 atoms, in which a hole's images lie at least 9.3 Å away. The electron leaves the cell, whose charge a uniform background cancels.

With this electronic permittivity, from r²SCAN for independent particles, the images' energy is 0.380 eV.

```
  frequency dependent      REAL DIELECTRIC FUNCTION (independent particle, no local field effects) density-density
     E(ev)        X           Y           Z
  ------------------------------------------------
    0.000000    3.514265    4.319243    3.689512
```

Only the diagonal is shown and used.

A hole in Ca1's 1s shell, on a 3×2×2 mesh. The hole pulls an empty level down to the valence top or below it, and the gap, which is negative if an empty level of one spin lies under a filled one of the other, goes from 1.95 to 0.05 eV. Electrons flow into that level, and the charge may spread. The settings with the hole are below, and then the last cycles without it and with it.

```
ENCUT = 450
LREAL = Auto
NBANDS = 161
ISMEAR = 0
SIGMA = 0.03
NELECT = 294.0
METAGGA = R2SCAN
ICORELEVEL = 2
CLNT = 2
CLN = 1
CLL = 0
CLZ = 1

       N       E                     dE             d eps       ncg     rms          rms(c)
DAV:  30    -0.735888449034E+03   -0.14824E-02   -0.81866E-03  3250   0.271E-01    0.413E-01
DAV:  31    -0.735888410802E+03    0.38232E-04   -0.28436E-04  2600   0.733E-02
   1 F= -.73588841E+03 E0= -.73588841E+03  d E =-.117917E-20
the core state eigenenergies are
  55-  1s  -3983.7278  2s   -420.4825  2p   -341.2236

       N       E                     dE             d eps       ncg     rms          rms(c)
DAV:   4    -0.776458366639E+03    0.23432E-03   -0.21041E-05  1780   0.223E-02    0.638E-02
DAV:   5    -0.776458340493E+03    0.26147E-04   -0.13026E-05  1650   0.147E-02
   1 F= -.77645834E+03 E0= -.77645602E+03  d E =-.463382E-02
```

The transitions use 1200 bands on a 3×3×2 mesh, and are amplified 600000 times. These are VASP's rows round the strongest, with the energy in eV on its own scale and ε₂ along xx, yy and zz, cut of the off-diagonal columns, which aren't used:

```
   3957.298952434274      0.107940532759      0.180970946790      0.154287567499
   3957.324193521447      0.094257317752      0.196934762656      0.183416268663
   3957.349434608620      0.086120255107      0.195482735813      0.206797645605
   3957.374675695793      0.095714217828      0.191089618433      0.201556769567
   3957.399916782967      0.123940341527      0.210516809198      0.197881077328
   3957.425157870140      0.159122651535      0.251785269454      0.237710061803
   3957.450398957313      0.187034171533      0.285791601623      0.287248486190
   3957.475640044486      0.191915902800      0.278910707080      0.278487009160
   3957.500881131659      0.175653260056      0.228200800189      0.219285412919
   3957.526122218832      0.163504773449      0.173815969140      0.169376058953
   3957.551363306005      0.159994022178      0.145689835785      0.147926972623
   3957.576604393178      0.146325005351      0.135349813596      0.137466102736
   3957.601845480351      0.126184746526      0.134769913326      0.135779663386
```

In the strongest row the mean of xx, yy and zz is 0.253, so before any further broadening σ = 3957.5 eV × (0.253/600000) × 1788 Å³/(ħc = 1973.3 eV Å) = 0.151 Mb, as 1 Å² is 100 Mb. The table's scale differs from the bands' by a constant, and on theirs that row is at 10.30 eV.

With the PAW file's arbitrary constant, the hole changes the energy by (-776.456) − (-735.888) = -40.568 eV, and the lowest empty level is at -0.256 eV. So on the scale with that constant, which isn't the photon's energy, the transitions begin at -40.823 eV. This site stands for Ca1.

A hole in Ca2's 1s shell, on a 3×2×2 mesh. The settings with the hole are below, and then the last cycles without it and with it.

```
ENCUT = 450
LREAL = Auto
NBANDS = 161
ISMEAR = 0
SIGMA = 0.03
NELECT = 294.0
METAGGA = R2SCAN
ICORELEVEL = 2
CLNT = 2
CLN = 1
CLL = 0
CLZ = 1

       N       E                     dE             d eps       ncg     rms          rms(c)
DAV:  34    -0.735885296060E+03    0.13918E-03   -0.14822E-04  1790   0.534E-02    0.216E-01
DAV:  35    -0.735885300945E+03   -0.48845E-05   -0.51376E-05  1470   0.351E-02
   1 F= -.73588530E+03 E0= -.73588530E+03  d E =-.231367E-28
the core state eigenenergies are
  55-  1s  -3983.3176  2s   -420.0295  2p   -340.7747

       N       E                     dE             d eps       ncg     rms          rms(c)
DAV:  49    -0.776874987961E+03    0.24157E-03   -0.18894E-04  2240   0.523E-02    0.477E-01
DAV:  50    -0.776874914128E+03    0.73833E-04   -0.26286E-04  2070   0.411E-02
   1 F= -.77687491E+03 E0= -.77687490E+03  d E =-.219941E-04
```

The transitions use 1200 bands on a 3×3×2 mesh, and are amplified 600000 times. These are VASP's rows round the strongest, with the energy in eV on its own scale and ε₂ along xx, yy and zz, cut of the off-diagonal columns, which aren't used:

```
   3957.587941911278      0.153583881120      0.173957964780      0.195935570451
   3957.613167988591      0.156911573340      0.163210593231      0.205630738310
   3957.638394065905      0.155664878803      0.145741193167      0.201197472053
   3957.663620143218      0.159172715221      0.135928640843      0.192252372675
   3957.688846220532      0.181205687174      0.143576015131      0.204588134604
   3957.714072297846      0.206576022442      0.156540662727      0.229456016023
   3957.739298375159      0.202329231325      0.155601175242      0.240185131263
   3957.764524452472      0.173012154016      0.142593153340      0.237903925753
   3957.789750529786      0.149710168393      0.138247443086      0.229838511967
   3957.814976607100      0.143811052122      0.152839241618      0.209566885793
   3957.840202684413      0.146783063227      0.176041357012      0.181071452662
   3957.865428761727      0.143562491019      0.187005760013      0.154915770164
   3957.890654839041      0.126158240864      0.171470466818      0.134788988094
```

In the strongest row the mean of xx, yy and zz is 0.199, so before any further broadening σ = 3957.7 eV × (0.199/600000) × 1788 Å³/(ħc = 1973.3 eV Å) = 0.119 Mb, as 1 Å² is 100 Mb. The table's scale differs from the bands' by a constant, and on theirs that row is at 10.59 eV.

With the PAW file's arbitrary constant, the hole changes the energy by (-776.875) − (-735.885) = -40.990 eV, and the lowest empty level is at -0.172 eV. So on the scale with that constant, which isn't the photon's energy, the transitions begin at -41.162 eV. This site stands for Ca2.

A hole in Ca3's 1s shell, on a 3×2×2 mesh. The settings with the hole are below, and then the last cycles without it and with it.

```
ENCUT = 450
LREAL = Auto
NBANDS = 161
ISMEAR = 0
SIGMA = 0.03
NELECT = 294.0
METAGGA = R2SCAN
ICORELEVEL = 2
CLNT = 2
CLN = 1
CLL = 0
CLZ = 1

       N       E                     dE             d eps       ncg     rms          rms(c)
DAV:  10    -0.735886069354E+03   -0.16387E-03   -0.20562E-03  3410   0.164E-01    0.276E-01
DAV:  11    -0.735886010412E+03    0.58942E-04   -0.29374E-04  2920   0.757E-02
   1 F= -.73588601E+03 E0= -.73588601E+03  d E =-.169591E-28
the core state eigenenergies are
  55-  1s  -3983.1197  2s   -419.8576  2p   -340.5999

       N       E                     dE             d eps       ncg     rms          rms(c)
DAV:  25    -0.776943645704E+03    0.27028E-03   -0.67828E-04  2770   0.865E-02    0.185E-01
DAV:  26    -0.776943656140E+03   -0.10436E-04   -0.24689E-04  2170   0.458E-02
   1 F= -.77694366E+03 E0= -.77694359E+03  d E =-.134764E-03
```

The transitions use 1200 bands on a 3×3×2 mesh, and are amplified 600000 times. These are VASP's rows round the strongest, with the energy in eV on its own scale and ε₂ along xx, yy and zz, cut of the off-diagonal columns, which aren't used:

```
   3958.558122666198      0.178558533464      0.157582282675      0.156233263174
   3958.583351030497      0.177022249350      0.144787450324      0.153643279320
   3958.608579394796      0.154998221183      0.131504650449      0.169165388509
   3958.633807759096      0.130786000962      0.117954400058      0.197308044041
   3958.659036123395      0.139319379238      0.116514135989      0.233985820547
   3958.684264487694      0.178620466839      0.133085438268      0.249117886580
   3958.709492851993      0.210611276624      0.154463677120      0.215566685193
   3958.734721216292      0.211255792206      0.160599021018      0.158778870887
   3958.759949580592      0.186832442727      0.149964803212      0.126054066882
   3958.785177944891      0.157096181295      0.139276802950      0.127884162744
   3958.810406309190      0.137790514790      0.139088241716      0.139815942831
   3958.835634673489      0.131974435187      0.141553867704      0.137729273744
   3958.860863037788      0.133859156458      0.136374963518      0.123152995886
```

In the strongest row the mean of xx, yy and zz is 0.194, so before any further broadening σ = 3958.7 eV × (0.194/600000) × 1788 Å³/(ħc = 1973.3 eV Å) = 0.116 Mb, as 1 Å² is 100 Mb. The table's scale differs from the bands' by a constant, and on theirs that row is at 11.56 eV.

With the PAW file's arbitrary constant, the hole changes the energy by (-776.944) − (-735.886) = -41.058 eV, and the lowest empty level is at -0.188 eV. So on the scale with that constant, which isn't the photon's energy, the transitions begin at -41.245 eV. This site stands for Ca3.

A hole in Ca4's 1s shell, on a 3×2×2 mesh. The hole pulls an empty level down to the valence top or below it, and the gap, which is negative if an empty level of one spin lies under a filled one of the other, goes from 1.95 to 0.08 eV. Electrons flow into that level, and the charge may spread. The settings with the hole are below, and then the last cycles without it and with it.

```
ENCUT = 450
LREAL = Auto
NBANDS = 161
ISMEAR = 0
SIGMA = 0.03
NELECT = 294.0
METAGGA = R2SCAN
ICORELEVEL = 2
CLNT = 2
CLN = 1
CLL = 0
CLZ = 1

       N       E                     dE             d eps       ncg     rms          rms(c)
DAV:  10    -0.735884746518E+03    0.11459E-02   -0.42878E-03  3550   0.207E-01    0.334E-01
DAV:  11    -0.735884663776E+03    0.82742E-04   -0.78850E-04  2780   0.802E-02
   1 F= -.73588466E+03 E0= -.73588466E+03  d E =-.374215E-32
the core state eigenenergies are
  55-  1s  -3983.6028  2s   -420.3275  2p   -341.0715

       N       E                     dE             d eps       ncg     rms          rms(c)
DAV:  56    -0.776406575648E+03    0.14574E-04   -0.12140E-03  3090   0.128E-01    0.209E-01
DAV:  57    -0.776406627487E+03   -0.51838E-04   -0.88609E-04  3180   0.113E-01
   1 F= -.77640663E+03 E0= -.77640581E+03  d E =-.163662E-02
```

The transitions use 1200 bands on a 3×3×2 mesh, and are amplified 600000 times. These are VASP's rows round the strongest, with the energy in eV on its own scale and ε₂ along xx, yy and zz, cut of the off-diagonal columns, which aren't used:

```
   3956.117741956399      0.180496066564      0.164053537420      0.118849125511
   3956.142989678444      0.182554596371      0.203366955837      0.122648390798
   3956.168237400489      0.176083001502      0.225024507993      0.123877897792
   3956.193485122534      0.169791880800      0.226195555757      0.120472965796
   3956.218732844579      0.186425801659      0.226835586817      0.123924241726
   3956.243980566624      0.223499217218      0.233907338098      0.139171597112
   3956.269228288670      0.251528300241      0.227416846886      0.156165785847
   3956.294476010714      0.246769399010      0.203310084424      0.163145038450
   3956.319723732759      0.212425341209      0.181192479084      0.160112610144
   3956.344971454805      0.174328793660      0.167136698116      0.155128672206
   3956.370219176849      0.153671611714      0.158602017105      0.155506271127
   3956.395466898894      0.153157639522      0.165563603995      0.164735942480
   3956.420714620940      0.164428771773      0.193838171723      0.177335824466
```

In the strongest row the mean of xx, yy and zz is 0.212, so before any further broadening σ = 3956.3 eV × (0.212/600000) × 1788 Å³/(ħc = 1973.3 eV Å) = 0.126 Mb, as 1 Å² is 100 Mb. The table's scale differs from the bands' by a constant, and on theirs that row is at 9.12 eV.

With the PAW file's arbitrary constant, the hole changes the energy by (-776.406) − (-735.885) = -40.521 eV, and the lowest empty level is at -0.211 eV. So on the scale with that constant, which isn't the photon's energy, the transitions begin at -40.732 eV. This site stands for Ca4.

A hole in Ca5's 1s shell, on a 3×2×2 mesh. The hole pulls an empty level down to the valence top or below it, and the gap, which is negative if an empty level of one spin lies under a filled one of the other, goes from 1.95 to 0.08 eV. Electrons flow into that level, and the charge may spread. The settings with the hole are below, and then the last cycles without it and with it.

```
ENCUT = 450
LREAL = Auto
NBANDS = 161
ISMEAR = 0
SIGMA = 0.03
NELECT = 294.0
METAGGA = R2SCAN
ICORELEVEL = 2
CLNT = 2
CLN = 1
CLL = 0
CLZ = 1

       N       E                     dE             d eps       ncg     rms          rms(c)
DAV:  14    -0.735885508418E+03    0.38350E-03   -0.12753E-03  3160   0.123E-01    0.312E-01
DAV:  15    -0.735885431024E+03    0.77394E-04   -0.19070E-04  2220   0.563E-02
   1 F= -.73588543E+03 E0= -.73588543E+03  d E =-.450282E-24
the core state eigenenergies are
  55-  1s  -3983.5871  2s   -420.3062  2p   -341.0507

       N       E                     dE             d eps       ncg     rms          rms(c)
DAV: 165    -0.776525443325E+03   -0.36952E-03   -0.46855E-03  3130   0.178E-01    0.177E-01
DAV: 166    -0.776525504724E+03   -0.61399E-04   -0.48502E-04  2580   0.696E-02
   1 F= -.77652550E+03 E0= -.77652484E+03  d E =-.132756E-02
```

The transitions use 1200 bands on a 3×3×2 mesh, and are amplified 600000 times. These are VASP's rows round the strongest, with the energy in eV on its own scale and ε₂ along xx, yy and zz, cut of the off-diagonal columns, which aren't used:

```
   3958.198799588477      0.157881728791      0.082832727958      0.212345084920
   3958.224038556283      0.176064080191      0.089186545965      0.198833346287
   3958.249277524088      0.194586179571      0.101538598175      0.190708297945
   3958.274516491894      0.194183452656      0.112684246532      0.173762687294
   3958.299755459699      0.189083364660      0.125177784491      0.158895769652
   3958.324994427505      0.207707341225      0.141259257764      0.165539387163
   3958.350233395311      0.240639958692      0.150087548832      0.182053165461
   3958.375472363116      0.242053561587      0.144652704196      0.186050484302
   3958.400711330922      0.192159416512      0.134324565090      0.181389315146
   3958.425950298727      0.136772572369      0.131149412289      0.187632035991
   3958.451189266533      0.117793652141      0.131678679643      0.197977131779
   3958.476428234338      0.117143894342      0.121319185454      0.183526790750
   3958.501667202144      0.110341116417      0.099306039414      0.145883182551
```

In the strongest row the mean of xx, yy and zz is 0.191, so before any further broadening σ = 3958.4 eV × (0.191/600000) × 1788 Å³/(ħc = 1973.3 eV Å) = 0.114 Mb, as 1 Å² is 100 Mb. The table's scale differs from the bands' by a constant, and on theirs that row is at 11.20 eV.

With the PAW file's arbitrary constant, the hole changes the energy by (-776.525) − (-735.885) = -40.639 eV, and the lowest empty level is at -0.175 eV. So on the scale with that constant, which isn't the photon's energy, the transitions begin at -40.815 eV. This site stands for Ca5.

A hole in Rb1's 1s shell, on a 3×2×2 mesh. The settings with the hole are below, and then the last cycles without it and with it.

```
ENCUT = 450
LREAL = Auto
NBANDS = 161
ISMEAR = 0
SIGMA = 0.03
NELECT = 294.0
METAGGA = R2SCAN
ICORELEVEL = 2
CLNT = 3
CLN = 1
CLL = 0
CLZ = 1

       N       E                     dE             d eps       ncg     rms          rms(c)
DAV:  31    -0.733209030492E+03   -0.23820E-03   -0.14285E-03  2760   0.153E-01    0.251E-01
DAV:  32    -0.733208948589E+03    0.81902E-04   -0.26783E-04  2400   0.899E-02
   1 F= -.73320895E+03 E0= -.73320895E+03  d E =-.182571E-26
the core state eigenenergies are
  65-  1s -15110.4554  2s  -2032.5248  2p  -1806.2137  3s   -306.3947  3p   -232.5296
       3d   -109.9503

       N       E                     dE             d eps       ncg     rms          rms(c)
DAV:   4    -0.460278547967E+03    0.81546E-04   -0.14655E-05  1680   0.158E-02    0.227E-01
DAV:   5    -0.460278542520E+03    0.54477E-05   -0.63724E-06  1680   0.109E-02
   1 F= -.46027854E+03 E0= -.46027854E+03  d E =-.370002E-28
```

The transitions use 1200 bands on a 3×3×2 mesh, and are amplified 9e+06 times. These are VASP's rows round the strongest, with the energy in eV on its own scale and ε₂ along xx, yy and zz, cut of the off-diagonal columns, which aren't used:

```
  15036.133142052402      0.172730713939      0.111858520234      0.056546772121
  15036.157896771767      0.166492320722      0.109393196152      0.060182974620
  15036.182651491132      0.169385393642      0.110344576996      0.073799387064
  15036.207406210497      0.210860378998      0.122322105881      0.089766663059
  15036.232160929861      0.281077686761      0.148527957821      0.106635564571
  15036.256915649226      0.332652929711      0.175722852249      0.131348853294
  15036.281670368591      0.326847422585      0.180315057609      0.157120628109
  15036.306425087954      0.287190036089      0.157502044342      0.164999454522
  15036.331179807319      0.279505619572      0.130199634239      0.153186306995
  15036.355934526684      0.311613526609      0.114565458815      0.135942467705
  15036.380689246049      0.335051692431      0.106539433140      0.123789416236
  15036.405443965414      0.324216704372      0.102216317265      0.124847474838
  15036.430198684779      0.286513403621      0.105942728759      0.141083310257
```

In the strongest row the mean of xx, yy and zz is 0.221, so before any further broadening σ = 15036.3 eV × (0.221/9e+06) × 1788 Å³/(ħc = 1973.3 eV Å) = 0.0335 Mb, as 1 Å² is 100 Mb. The table's scale differs from the bands' by a constant, and on theirs that row is at 3.00 eV.

With the PAW file's arbitrary constant, the hole changes the energy by (-460.279) − (-733.209) = 272.930 eV, and the lowest empty level is at 0.962 eV. So on the scale with that constant, which isn't the photon's energy, the transitions begin at 273.893 eV. This site stands for Rb1, Rb8.

The K edge of Rb2 gave nothing, since the electrons didn't settle.

A hole in Rb3's 1s shell, on a 3×2×2 mesh. The settings with the hole are below, and then the last cycles without it and with it.

```
ENCUT = 450
LREAL = Auto
NBANDS = 161
ISMEAR = 0
SIGMA = 0.03
NELECT = 294.0
METAGGA = R2SCAN
ICORELEVEL = 2
CLNT = 3
CLN = 1
CLL = 0
CLZ = 1

       N       E                     dE             d eps       ncg     rms          rms(c)
DAV:   4    -0.733211585426E+03   -0.21096E-04   -0.18721E-05  1680   0.191E-02    0.847E-02
DAV:   5    -0.733211580383E+03    0.50426E-05   -0.75558E-06  1680   0.114E-02
   1 F= -.73321158E+03 E0= -.73321158E+03  d E =-.271328E-13
the core state eigenenergies are
  65-  1s -15110.2423  2s  -2032.3124  2p  -1806.0012  3s   -306.1869  3p   -232.3220
       3d   -109.7425

       N       E                     dE             d eps       ncg     rms          rms(c)
DAV:   4    -0.460667421460E+03    0.41649E-04   -0.14297E-05  1680   0.161E-02    0.128E-01
DAV:   5    -0.460667419249E+03    0.22105E-05   -0.69715E-06  1680   0.115E-02
   1 F= -.46066742E+03 E0= -.46066742E+03  d E =-.455484E-15
```

The transitions use 1200 bands on a 3×3×2 mesh, and are amplified 9e+06 times. These are VASP's rows round the strongest, with the energy in eV on its own scale and ε₂ along xx, yy and zz, cut of the off-diagonal columns, which aren't used:

```
  15036.986978530529      0.221802900989      0.100199455546      0.087599989943
  15037.011724100907      0.270987458958      0.094121295930      0.092586801141
  15037.036469671282      0.290352185912      0.087481758630      0.100716713387
  15037.061215241660      0.291896480481      0.086237851199      0.110552896394
  15037.085960812035      0.308903156922      0.095213439547      0.120292322485
  15037.110706382413      0.346162430373      0.117652445428      0.131221738951
  15037.135451952789      0.361499852199      0.138669832735      0.140231951488
  15037.160197523166      0.337669609455      0.142640805726      0.142438209318
  15037.184943093542      0.321679581290      0.139134514653      0.136926545044
  15037.209688663919      0.329246922864      0.144858104108      0.124839481088
  15037.234434234295      0.316614608135      0.156067183225      0.111663643043
  15037.259179804672      0.267788496319      0.152710327048      0.103709324994
  15037.283925375048      0.219944396074      0.127596331389      0.104404074392
```

In the strongest row the mean of xx, yy and zz is 0.213, so before any further broadening σ = 15037.1 eV × (0.213/9e+06) × 1788 Å³/(ħc = 1973.3 eV Å) = 0.0323 Mb, as 1 Å² is 100 Mb. The table's scale differs from the bands' by a constant, and on theirs that row is at 3.85 eV.

With the PAW file's arbitrary constant, the hole changes the energy by (-460.667) − (-733.212) = 272.544 eV, and the lowest empty level is at 1.045 eV. So on the scale with that constant, which isn't the photon's energy, the transitions begin at 273.589 eV. This site stands for Rb2, Rb3.

A hole in Rb4's 1s shell, on a 3×2×2 mesh. The settings with the hole are below, and then the last cycles without it and with it.

```
ENCUT = 450
LREAL = Auto
NBANDS = 161
ISMEAR = 0
SIGMA = 0.03
NELECT = 294.0
METAGGA = R2SCAN
ICORELEVEL = 2
CLNT = 3
CLN = 1
CLL = 0
CLZ = 1

       N       E                     dE             d eps       ncg     rms          rms(c)
DAV:   4    -0.733211508741E+03   -0.17149E-03   -0.15170E-04  2300   0.944E-02    0.158E-01
DAV:   5    -0.733211508888E+03   -0.14697E-06   -0.26906E-05  1650   0.289E-02
   1 F= -.73321151E+03 E0= -.73321151E+03  d E =-.781196E-25
the core state eigenenergies are
  65-  1s -15110.4804  2s  -2032.5515  2p  -1806.2401  3s   -306.4270  3p   -232.5620
       3d   -109.9827

       N       E                     dE             d eps       ncg     rms          rms(c)
DAV:  58    -0.460414201103E+03   -0.82539E-04   -0.94399E-04  2930   0.126E-01    0.124E-01
DAV:  59    -0.460414172493E+03    0.28611E-04   -0.55512E-04  3050   0.128E-01
   1 F= -.46041417E+03 E0= -.46041417E+03  d E =-.209469E-36
```

The transitions use 1200 bands on a 3×3×2 mesh, and are amplified 9e+06 times. These are VASP's rows round the strongest, with the energy in eV on its own scale and ε₂ along xx, yy and zz, cut of the off-diagonal columns, which aren't used:

```
  15034.717858166310      0.011907056310      0.041140543345      0.033577827284
  15034.742608743823      0.025389898037      0.046172100874      0.084155305431
  15034.767359321339      0.053115236878      0.077206811529      0.166815519856
  15034.792109898852      0.090097906196      0.106787167570      0.236428689238
  15034.816860476367      0.148701051754      0.113341673344      0.256380884066
  15034.841611053882      0.259332321089      0.097722194226      0.227862149810
  15034.866361631395      0.395378319573      0.070901115002      0.170620712843
  15034.891112208910      0.439104913817      0.044628813437      0.109871132327
  15034.915862786424      0.331730717820      0.026433574864      0.062180102156
  15034.940613363939      0.172758913236      0.017351345887      0.032099058395
  15034.965363941454      0.068496801633      0.012843791756      0.016392095890
  15034.990114518967      0.024319403667      0.009382217051      0.008085385625
  15035.014865096482      0.009447461980      0.010639725963      0.003845205000
```

In the strongest row the mean of xx, yy and zz is 0.212, so before any further broadening σ = 15034.9 eV × (0.212/9e+06) × 1788 Å³/(ħc = 1973.3 eV Å) = 0.0321 Mb, as 1 Å² is 100 Mb. The table's scale differs from the bands' by a constant, and on theirs that row is at 1.58 eV.

With the PAW file's arbitrary constant, the hole changes the energy by (-460.414) − (-733.212) = 272.797 eV, and the lowest empty level is at 1.129 eV. So on the scale with that constant, which isn't the photon's energy, the transitions begin at 273.926 eV. This site stands for Rb4.

A hole in Rb5's 1s shell, on a 3×2×2 mesh. The settings with the hole are below, and then the last cycles without it and with it.

```
ENCUT = 450
LREAL = Auto
NBANDS = 161
ISMEAR = 0
SIGMA = 0.03
NELECT = 294.0
METAGGA = R2SCAN
ICORELEVEL = 2
CLNT = 3
CLN = 1
CLL = 0
CLZ = 1

       N       E                     dE             d eps       ncg     rms          rms(c)
DAV:   4    -0.733211846498E+03    0.53711E-05   -0.20942E-05  1680   0.191E-02    0.965E-02
DAV:   5    -0.733211840180E+03    0.63176E-05   -0.72888E-05  1940   0.279E-02
   1 F= -.73321184E+03 E0= -.73321184E+03  d E =-.467631E-13
the core state eigenenergies are
  65-  1s -15110.2919  2s  -2032.3646  2p  -1806.0530  3s   -306.2431  3p   -232.3782
       3d   -109.7990

       N       E                     dE             d eps       ncg     rms          rms(c)
DAV:   4    -0.460572328910E+03    0.54051E-04   -0.11704E-05  1680   0.151E-02    0.121E-01
DAV:   5    -0.460572326015E+03    0.28953E-05   -0.69056E-06  1680   0.107E-02
   1 F= -.46057233E+03 E0= -.46057233E+03  d E =-.835436E-29
```

The transitions use 1200 bands on a 3×3×2 mesh, and are amplified 9e+06 times. These are VASP's rows round the strongest, with the energy in eV on its own scale and ε₂ along xx, yy and zz, cut of the off-diagonal columns, which aren't used:

```
  15044.301678609530      0.115019830312      0.151830999543      0.099410467357
  15044.326428060911      0.110343730304      0.128137411172      0.087344158026
  15044.351177512290      0.119479036905      0.118319056431      0.075864732448
  15044.375926963670      0.141141591836      0.142990802322      0.069692538096
  15044.400676415051      0.159339296400      0.187279165741      0.073877779294
  15044.425425866430      0.170804075805      0.220568392788      0.092985398987
  15044.450175317810      0.182840375107      0.221459252403      0.121878969379
  15044.474924769191      0.188289423838      0.191756574057      0.146092335334
  15044.499674220569      0.179715975187      0.156500186772      0.152976202297
  15044.524423671950      0.170417039543      0.137180105925      0.138235070544
  15044.549173123331      0.174341087338      0.129031573595      0.113720207386
  15044.573922574709      0.184781528056      0.116324797679      0.097635828058
  15044.598672026090      0.189735829983      0.100931875226      0.094942794085
```

In the strongest row the mean of xx, yy and zz is 0.175, so before any further broadening σ = 15044.5 eV × (0.175/9e+06) × 1788 Å³/(ħc = 1973.3 eV Å) = 0.0266 Mb, as 1 Å² is 100 Mb. The table's scale differs from the bands' by a constant, and on theirs that row is at 11.16 eV.

With the PAW file's arbitrary constant, the hole changes the energy by (-460.572) − (-733.212) = 272.640 eV, and the lowest empty level is at 1.089 eV. So on the scale with that constant, which isn't the photon's energy, the transitions begin at 273.728 eV. This site stands for Rb5.

A hole in Rb6's 1s shell, on a 3×2×2 mesh. The settings with the hole are below, and then the last cycles without it and with it.

```
ENCUT = 450
LREAL = Auto
NBANDS = 161
ISMEAR = 0
SIGMA = 0.03
NELECT = 294.0
METAGGA = R2SCAN
ICORELEVEL = 2
CLNT = 3
CLN = 1
CLL = 0
CLZ = 1

       N       E                     dE             d eps       ncg     rms          rms(c)
DAV:  18    -0.733208285860E+03    0.58911E-04   -0.18528E-03  4070   0.127E-01    0.438E-01
DAV:  19    -0.733208251905E+03    0.33955E-04   -0.92104E-05  2010   0.301E-02
   1 F= -.73320825E+03 E0= -.73320825E+03  d E =-.125316E-16
the core state eigenenergies are
  65-  1s -15110.2453  2s  -2032.3292  2p  -1806.0162  3s   -306.2245  3p   -232.3600
       3d   -109.7813

       N       E                     dE             d eps       ncg     rms          rms(c)
DAV:   4    -0.460464670849E+03    0.99624E-04   -0.14523E-05  1830   0.165E-02    0.210E-01
DAV:   5    -0.460464665383E+03    0.54661E-05   -0.67260E-06  1680   0.113E-02
   1 F= -.46046467E+03 E0= -.46046467E+03  d E =-.462700E-12
```

The transitions use 1200 bands on a 3×3×2 mesh, and are amplified 9e+06 times. These are VASP's rows round the strongest, with the energy in eV on its own scale and ε₂ along xx, yy and zz, cut of the off-diagonal columns, which aren't used:

```
  15043.377343279048      0.231757144036      0.090341618771      0.138933324928
  15043.402092184973      0.228443453999      0.083052792424      0.125207725799
  15043.426841090899      0.218134478551      0.084691074811      0.138398283280
  15043.451589996825      0.219183420005      0.096584593572      0.177564430501
  15043.476338902750      0.234191100406      0.107474702433      0.223031643105
  15043.501087808676      0.252086094324      0.108271208952      0.256342730605
  15043.525836714602      0.257983948985      0.102663045735      0.265432292078
  15043.550585620527      0.243641971892      0.098881510525      0.239201299468
  15043.575334526453      0.212057438975      0.099302674940      0.190319504206
  15043.600083432377      0.173416108612      0.102546664380      0.155404945070
  15043.624832338302      0.143995878865      0.110426284630      0.155223988959
  15043.649581244228      0.130719094443      0.120704020382      0.169921089379
  15043.674330150154      0.124405173033      0.121457478731      0.167995025211
```

In the strongest row the mean of xx, yy and zz is 0.209, so before any further broadening σ = 15043.5 eV × (0.209/9e+06) × 1788 Å³/(ħc = 1973.3 eV Å) = 0.0316 Mb, as 1 Å² is 100 Mb. The table's scale differs from the bands' by a constant, and on theirs that row is at 10.24 eV.

With the PAW file's arbitrary constant, the hole changes the energy by (-460.465) − (-733.208) = 272.744 eV, and the lowest empty level is at 0.897 eV. So on the scale with that constant, which isn't the photon's energy, the transitions begin at 273.641 eV. This site stands for Rb6.

A hole in Rb7's 1s shell, on a 3×2×2 mesh. The settings with the hole are below, and then the last cycles without it and with it.

```
ENCUT = 450
LREAL = Auto
NBANDS = 161
ISMEAR = 0
SIGMA = 0.03
NELECT = 294.0
METAGGA = R2SCAN
ICORELEVEL = 2
CLNT = 3
CLN = 1
CLL = 0
CLZ = 1

       N       E                     dE             d eps       ncg     rms          rms(c)
DAV:   4    -0.733199763588E+03   -0.22925E-04   -0.14757E-05  1680   0.182E-02    0.103E-01
DAV:   5    -0.733199756900E+03    0.66883E-05   -0.69721E-06  1680   0.102E-02
   1 F= -.73319976E+03 E0= -.73319976E+03  d E =-.215146E-18
the core state eigenenergies are
  65-  1s -15110.8784  2s  -2032.9441  2p  -1806.6337  3s   -306.8061  3p   -232.9409
       3d   -110.3614

       N       E                     dE             d eps       ncg     rms          rms(c)
DAV:   4    -0.459882050635E+03    0.10279E-03   -0.13681E-05  1880   0.147E-02    0.231E-01
DAV:   5    -0.459882044980E+03    0.56546E-05   -0.54037E-06  1680   0.102E-02
   1 F= -.45988204E+03 E0= -.45988204E+03  d E =-.102036E-26
```

The transitions use 1200 bands on a 3×3×2 mesh, and are amplified 9e+06 times. These are VASP's rows round the strongest, with the energy in eV on its own scale and ε₂ along xx, yy and zz, cut of the off-diagonal columns, which aren't used:

```
  15040.994086522214      0.115112033478      0.189753334619      0.126181738383
  15041.018846256919      0.122895819244      0.167170866887      0.125437046088
  15041.043605991621      0.127017944655      0.156963477061      0.135256419200
  15041.068365726325      0.123146391277      0.159361758997      0.147322747362
  15041.093125461030      0.116410363563      0.166491844961      0.161050838168
  15041.117885195732      0.116772983204      0.169966695366      0.178085651109
  15041.142644930436      0.123369192286      0.163741729850      0.191286797030
  15041.167404665141      0.128614334594      0.152425418628      0.195823320462
  15041.192164399843      0.127257604936      0.145544729398      0.195617684811
  15041.216924134547      0.120492357832      0.146704192561      0.189420914974
  15041.241683869252      0.119063417016      0.148579136038      0.173861096271
  15041.266443603954      0.127158468907      0.141847419407      0.158919367757
  15041.291203338658      0.130839808992      0.131398483380      0.155161080685
```

In the strongest row the mean of xx, yy and zz is 0.159, so before any further broadening σ = 15041.1 eV × (0.159/9e+06) × 1788 Å³/(ħc = 1973.3 eV Å) = 0.0241 Mb, as 1 Å² is 100 Mb. The table's scale differs from the bands' by a constant, and on theirs that row is at 7.86 eV.

With the PAW file's arbitrary constant, the hole changes the energy by (-459.882) − (-733.200) = 273.318 eV, and the lowest empty level is at 0.716 eV. So on the scale with that constant, which isn't the photon's energy, the transitions begin at 274.034 eV. This site stands for Rb7.

A hole in Rb9's 1s shell, on a 3×2×2 mesh. The settings with the hole are below, and then the last cycles without it and with it.

```
ENCUT = 450
LREAL = Auto
NBANDS = 161
ISMEAR = 0
SIGMA = 0.03
NELECT = 294.0
METAGGA = R2SCAN
ICORELEVEL = 2
CLNT = 3
CLN = 1
CLL = 0
CLZ = 1

       N       E                     dE             d eps       ncg     rms          rms(c)
DAV:  25    -0.733203162178E+03    0.28385E-03   -0.12775E-03  3370   0.152E-01    0.328E-01
DAV:  26    -0.733203198066E+03   -0.35888E-04   -0.55840E-04  2400   0.740E-02
   1 F= -.73320320E+03 E0= -.73320320E+03  d E =-.220277E-26
the core state eigenenergies are
  65-  1s -15110.4303  2s  -2032.4994  2p  -1806.1884  3s   -306.3680  3p   -232.5029
       3d   -109.9235

       N       E                     dE             d eps       ncg     rms          rms(c)
DAV:   4    -0.460353971395E+03    0.91489E-04   -0.13543E-05  1680   0.146E-02    0.227E-01
DAV:   5    -0.460353963279E+03    0.81169E-05   -0.68673E-06  1680   0.113E-02
   1 F= -.46035396E+03 E0= -.46035396E+03  d E =-.917352E-27
```

The transitions use 1200 bands on a 3×3×2 mesh, and are amplified 9e+06 times. These are VASP's rows round the strongest, with the energy in eV on its own scale and ε₂ along xx, yy and zz, cut of the off-diagonal columns, which aren't used:

```
  15042.161939562171      0.101856225047      0.163860932670      0.189801095606
  15042.186692474868      0.099254022033      0.190174575140      0.181529389834
  15042.211445387566      0.100326797073      0.207504332901      0.178761389111
  15042.236198300265      0.101089080560      0.207723284200      0.190782770291
  15042.260951212962      0.105997206380      0.202065262787      0.213663069668
  15042.285704125659      0.115350617419      0.195352438424      0.236793521478
  15042.310457038357      0.124398051377      0.184805955310      0.255056859452
  15042.335209951056      0.131060699468      0.174068127234      0.257928302268
  15042.359962863753      0.135890661062      0.173013459041      0.242357456412
  15042.384715776450      0.139502378805      0.180071181545      0.230112999445
  15042.409468689149      0.140245030880      0.176363686913      0.237459878088
  15042.434221601847      0.138977810269      0.155841941126      0.252206907079
  15042.458974514544      0.140236777613      0.134914352838      0.249488842676
```

In the strongest row the mean of xx, yy and zz is 0.188, so before any further broadening σ = 15042.3 eV × (0.188/9e+06) × 1788 Å³/(ħc = 1973.3 eV Å) = 0.0285 Mb, as 1 Å² is 100 Mb. The table's scale differs from the bands' by a constant, and on theirs that row is at 9.02 eV.

With the PAW file's arbitrary constant, the hole changes the energy by (-460.354) − (-733.203) = 272.849 eV, and the lowest empty level is at 0.934 eV. So on the scale with that constant, which isn't the photon's energy, the transitions begin at 273.783 eV. This site stands for Rb9.

A hole in Sn2's 1s shell, on a 3×2×2 mesh. The settings with the hole are below, and then the last cycles without it and with it.

```
ENCUT = 450
LREAL = Auto
NBANDS = 165
ISMEAR = 0
SIGMA = 0.03
NELECT = 302.0
METAGGA = R2SCAN
ICORELEVEL = 2
CLNT = 4
CLN = 1
CLL = 0
CLZ = 1

       N       E                     dE             d eps       ncg     rms          rms(c)
DAV:  18    -0.730972746979E+03   -0.12807E-03   -0.25472E-04  2215   0.771E-02    0.651E-02
DAV:  19    -0.730972812032E+03   -0.65053E-04   -0.27804E-05  1520   0.603E-02
   1 F= -.73097281E+03 E0= -.73097281E+03  d E =-.131161E-22
the core state eigenenergies are
  83-  1s -29120.8883  2s  -4417.6202  2p  -3971.4298  3s   -859.7946  3p   -712.7707
       3d   -486.5077  4s   -136.9590  4p    -92.0335

       N       E                     dE             d eps       ncg     rms          rms(c)
DAV:  16    -0.472793721105E+03    0.11079E-03   -0.67739E-04  2995   0.144E-01    0.448E-02
DAV:  17    -0.472793783537E+03   -0.62433E-04   -0.33139E-04  2470   0.934E-02
   1 F= -.47279378E+03 E0= -.47279378E+03  d E =-.972242E-11
```

The transitions use 1200 bands on a 3×3×2 mesh, and are amplified 3e+07 times. These are VASP's rows round the strongest, with the energy in eV on its own scale and ε₂ along xx, yy and zz, cut of the off-diagonal columns, which aren't used:

```
  29007.645044938261      0.000644808102      0.000002095630      0.000004125815
  29007.669820383831      0.009932560022      0.000032222465      0.000062974703
  29007.694595829402      0.095699739338      0.000309919771      0.000600418599
  29007.719371274972      0.578499760575      0.001870454015      0.003587722700
  29007.744146720543      2.198692164523      0.007099301471      0.013470849247
  29007.768922166113      5.258311545480      0.016960449402      0.031827463950
  29007.793697611683      7.907764977557      0.025487872794      0.047317205648
  29007.818473057254      7.462855436273      0.024044862136      0.044196564600
  29007.843248502824      4.406566725883      0.014196752210      0.025867090843
  29007.868023948395      1.622316307645      0.005227646254      0.009454434386
  29007.892799393965      0.371104443923      0.001196281880      0.002150334094
  29007.917574839536      0.052576790032      0.000169573858      0.000303313687
  29007.942350285106      0.004600863296      0.000014848163      0.000026454881
```

In the strongest row the mean of xx, yy and zz is 2.66, so before any further broadening σ = 29007.8 eV × (2.66/3e+07) × 1788 Å³/(ħc = 1973.3 eV Å) = 0.233 Mb, as 1 Å² is 100 Mb. The table's scale differs from the bands' by a constant, and on theirs that row is at 0.39 eV.

With the PAW file's arbitrary constant, the hole changes the energy by (-472.794) − (-730.973) = 258.179 eV, and the lowest empty level is at 0.387 eV. So on the scale with that constant, which isn't the photon's energy, the transitions begin at 258.566 eV. This site stands for Sn1, Sn2.

A hole in Sn3's 1s shell, on a 3×2×2 mesh. The settings with the hole are below, and then the last cycles without it and with it.

```
ENCUT = 450
LREAL = Auto
NBANDS = 165
ISMEAR = 0
SIGMA = 0.03
NELECT = 302.0
METAGGA = R2SCAN
ICORELEVEL = 2
CLNT = 4
CLN = 1
CLL = 0
CLZ = 1

       N       E                     dE             d eps       ncg     rms          rms(c)
DAV:   4    -0.730969536330E+03   -0.11419E-03   -0.21624E-04  2020   0.848E-02    0.193E-02
DAV:   5    -0.730969522223E+03    0.14107E-04   -0.53533E-05  1680   0.850E-02
   1 F= -.73096952E+03 E0= -.73096952E+03  d E =-.103008E-16
the core state eigenenergies are
  83-  1s -29120.7789  2s  -4417.5120  2p  -3971.3214  3s   -859.6879  3p   -712.6641
       3d   -486.4009  4s   -136.8545  4p    -91.9290

       N       E                     dE             d eps       ncg     rms          rms(c)
DAV:  14    -0.472943734073E+03    0.40430E-03   -0.10541E-03  3195   0.184E-01    0.367E-02
DAV:  15    -0.472943729828E+03    0.42442E-05   -0.41871E-04  2600   0.790E-02
   1 F= -.47294373E+03 E0= -.47294373E+03  d E =-.299553E-20
```

The transitions use 1200 bands on a 3×3×2 mesh, and are amplified 3e+07 times. These are VASP's rows round the strongest, with the energy in eV on its own scale and ε₂ along xx, yy and zz, cut of the off-diagonal columns, which aren't used:

```
  29007.898929664203      1.042765204559      0.114303729475      0.508686007391
  29007.923702411972      0.829544984096      0.089942508243      0.413433679323
  29007.948475159737      0.568747750424      0.079264009104      0.301917333987
  29007.973247907506      0.658607893100      0.130919260677      0.395303711491
  29007.998020655272      1.165368591215      0.238846124910      0.751221300220
  29008.022793403041      1.795512067780      0.335233291027      1.220463427486
  29008.047566150806      2.126664317985      0.357241012868      1.510980975678
  29008.072338898575      1.825481272484      0.284862341252      1.333622596772
  29008.097111646341      1.059643470426      0.159342563646      0.785084545088
  29008.121884394110      0.396088477146      0.058703984966      0.295359223550
  29008.146657141875      0.092972050833      0.013724529168      0.069537227810
  29008.171429889644      0.013551248520      0.002001006299      0.010151349897
  29008.196202637409      0.001220650795      0.000180586295      0.000915290413
```

In the strongest row the mean of xx, yy and zz is 1.33, so before any further broadening σ = 29008.0 eV × (1.33/3e+07) × 1788 Å³/(ħc = 1973.3 eV Å) = 0.117 Mb, as 1 Å² is 100 Mb. The table's scale differs from the bands' by a constant, and on theirs that row is at 0.64 eV.

With the PAW file's arbitrary constant, the hole changes the energy by (-472.944) − (-730.970) = 258.026 eV, and the lowest empty level is at 0.445 eV. So on the scale with that constant, which isn't the photon's energy, the transitions begin at 258.470 eV. This site stands for Sn3.

A hole in Sn4's 1s shell, on a 3×2×2 mesh. The settings with the hole are below, and then the last cycles without it and with it.

```
ENCUT = 450
LREAL = Auto
NBANDS = 165
ISMEAR = 0
SIGMA = 0.03
NELECT = 302.0
METAGGA = R2SCAN
ICORELEVEL = 2
CLNT = 4
CLN = 1
CLL = 0
CLZ = 1

       N       E                     dE             d eps       ncg     rms          rms(c)
DAV:  11    -0.730974271939E+03    0.19397E-03   -0.97708E-04  3025   0.116E-01    0.157E-01
DAV:  12    -0.730974339536E+03   -0.67597E-04   -0.24469E-04  2075   0.665E-02
   1 F= -.73097434E+03 E0= -.73097434E+03  d E =-.333937E-14
the core state eigenenergies are
  83-  1s -29120.7372  2s  -4417.4746  2p  -3971.2839  3s   -859.6464  3p   -712.6226
       3d   -486.3602  4s   -136.8021  4p    -91.8753

       N       E                     dE             d eps       ncg     rms          rms(c)
DAV:  14    -0.472967757183E+03    0.13175E-03   -0.96836E-04  3230   0.140E-01    0.419E-02
DAV:  15    -0.472967754450E+03    0.27335E-05   -0.27779E-04  2230   0.800E-02
   1 F= -.47296775E+03 E0= -.47296775E+03  d E =-.745630E-15
```

The transitions use 1200 bands on a 3×3×2 mesh, and are amplified 3e+07 times. These are VASP's rows round the strongest, with the energy in eV on its own scale and ε₂ along xx, yy and zz, cut of the off-diagonal columns, which aren't used:

```
  29007.972027753181      0.033463774005      0.002930537590      0.001283007970
  29007.996801125111      0.189127512610      0.016229670826      0.007199362887
  29008.021574497037      0.715765900609      0.059123244930      0.027204001874
  29008.046347868967      1.896240624339      0.146240279488      0.072885142837
  29008.071121240897      3.704173693227      0.256323545626      0.146279639767
  29008.095894612827      5.514316862616      0.332979443804      0.225219221883
  29008.120667984756      6.162576378707      0.327082364590      0.258318888850
  29008.145441356686      4.902872265331      0.236796722345      0.208238685444
  29008.170214728612      2.626869011559      0.119710653944      0.112005103250
  29008.194988100542      0.911525541021      0.040182061028      0.038843163815
  29008.219761472472      0.200173293441      0.008704594236      0.008526801718
  29008.244534844402      0.027633971054      0.002088624106      0.001444785012
  29008.269308216331      0.004464592514      0.010939920956      0.003350420823
```

In the strongest row the mean of xx, yy and zz is 2.25, so before any further broadening σ = 29008.1 eV × (2.25/3e+07) × 1788 Å³/(ħc = 1973.3 eV Å) = 0.197 Mb, as 1 Å² is 100 Mb. The table's scale differs from the bands' by a constant, and on theirs that row is at 0.72 eV.

With the PAW file's arbitrary constant, the hole changes the energy by (-472.968) − (-730.974) = 258.007 eV, and the lowest empty level is at 0.658 eV. So on the scale with that constant, which isn't the photon's energy, the transitions begin at 258.665 eV. This site stands for Sn4.

### Rb2CaH4, a competing phase

Within 0.02 Å its space group is I4/mmm, and its cell of 7 atoms has these vectors in Å, which fix x, y and z: a₁ = (0.0000, -4.4539, 0.0000); a₂ = (-4.4539, 0.0000, 0.0000); a₃ = (2.2270, -2.2270, -7.3411). Each atom's number in VASP's tables for this cell (a supercell has its own), its site and its fractional coordinates are:

```
  1 H1    0.00000 0.50000 0.00000
  2 H1    0.50000 0.00000 0.00000
  3 H2    0.84359 0.15641 0.31283
  4 H2    0.15641 0.84359 0.68717
  5 Ca1   0.00000 0.00000 0.00000
  6 Rb1   0.64780 0.35220 0.70440
  7 Rb1   0.35220 0.64780 0.29560
```

(This table is printed above, under “NMR shieldings of Rb9Ca5Sn4H27, polymorph S10”.)

Its holes are made in a supercell of 35 atoms, in which a hole's images lie at least 10.0 Å away. The electron leaves the cell, whose charge a uniform background cancels.

With this electronic permittivity, from r²SCAN for independent particles, the images' energy is 0.791 eV.

(This output is printed above, under “Core-level photoemission of Rb9Ca5Sn4H27, polymorph S10”.)

A hole in Ca1's 1s shell, on a 2×2×3 mesh. The settings with the hole are below, and then the last cycles without it and with it.

```
ENCUT = 450
LREAL = Auto
NBANDS = 74
ISMEAR = 0
SIGMA = 0.03
NELECT = 132.0
METAGGA = R2SCAN
ICORELEVEL = 2
CLNT = 2
CLN = 1
CLL = 0
CLZ = 1

       N       E                     dE             d eps       ncg     rms          rms(c)
DAV:   9    -0.263020288844E+03   -0.60329E-05   -0.77667E-04   825   0.883E-02    0.235E-01
DAV:  10    -0.263020287525E+03    0.13199E-05   -0.37190E-05   684   0.413E-02
   1 F= -.26302029E+03 E0= -.26302029E+03  d E =-.712304E-11
the core state eigenenergies are
  21-  1s  -3983.9879  2s   -420.7543  2p   -341.4941

       N       E                     dE             d eps       ncg     rms          rms(c)
DAV:  13    -0.303328979448E+03    0.11392E-03   -0.25928E-04   882   0.871E-02    0.115E-01
DAV:  14    -0.303328967844E+03    0.11603E-04   -0.18601E-04   891   0.628E-02
   1 F= -.30332897E+03 E0= -.30332897E+03  d E =-.509891E-40
```

The transitions use 480 bands on a 3×3×4 mesh, and are amplified 600000 times. These are VASP's rows round the strongest, with the energy in eV on its own scale and ε₂ along xx, yy and zz, cut of the off-diagonal columns, which aren't used:

```
   3951.102597245516      0.867585886148      0.867585886148      0.393591855829
   3951.127776976652      0.818595074922      0.818595074922      0.349502834917
   3951.152956707787      0.867612653941      0.867612653941      0.224614162823
   3951.178136438922      1.181562724411      1.181562724411      0.151612072328
   3951.203316170058      1.579471092585      1.579471092585      0.173556150447
   3951.228495901193      1.824328990901      1.824328990901      0.253320099881
   3951.253675632328      1.870255656052      1.870255656052      0.329438385110
   3951.278855363464      1.756287067765      1.756287067765      0.355615776686
   3951.304035094599      1.561070349385      1.561070349385      0.343618950412
   3951.329214825735      1.441606074949      1.441606074949      0.328059955144
   3951.354394556870      1.457897351035      1.457897351035      0.297479629152
   3951.379574288006      1.409691753111      1.409691753111      0.225776133911
   3951.404754019141      1.112738395326      1.112738395326      0.146638255151
```

In the strongest row the mean of xx, yy and zz is 1.36, so before any further broadening σ = 3951.3 eV × (1.36/600000) × 728 Å³/(ħc = 1973.3 eV Å) = 0.33 Mb, as 1 Å² is 100 Mb. The table's scale differs from the bands' by a constant, and on theirs that row is at 4.11 eV.

With the PAW file's arbitrary constant, the hole changes the energy by (-303.329) − (-263.020) = -40.309 eV, and the lowest empty level is at -0.532 eV. So on the scale with that constant, which isn't the photon's energy, the transitions begin at -40.840 eV. This site stands for Ca1.

A hole in Rb1's 1s shell, on a 2×2×3 mesh. The settings with the hole are below, and then the last cycles without it and with it.

```
ENCUT = 450
LREAL = Auto
NBANDS = 74
ISMEAR = 0
SIGMA = 0.03
NELECT = 132.0
METAGGA = R2SCAN
ICORELEVEL = 2
CLNT = 3
CLN = 1
CLL = 0
CLZ = 1

       N       E                     dE             d eps       ncg     rms          rms(c)
DAV:   4    -0.260345187259E+03    0.12637E-04   -0.13135E-05   592   0.227E-02    0.727E-02
DAV:   5    -0.260345186995E+03    0.26328E-06   -0.73943E-05   828   0.397E-02
   1 F= -.26034519E+03 E0= -.26034519E+03  d E =-.177834E-21
the core state eigenenergies are
  26-  1s -15110.7893  2s  -2032.8610  2p  -1806.5497  3s   -306.7349  3p   -232.8700
       3d   -110.2907

       N       E                     dE             d eps       ncg     rms          rms(c)
DAV:   4     0.126441755976E+02    0.34640E-04   -0.73946E-06   624   0.172E-02    0.101E-01
DAV:   5     0.126441777166E+02    0.21190E-05   -0.34034E-06   592   0.121E-02
   1 F= 0.12644178E+02 E0= 0.12644178E+02  d E =-.273894E-26
```

The transitions use 480 bands on a 3×3×4 mesh, and are amplified 9e+06 times. These are VASP's rows round the strongest, with the energy in eV on its own scale and ε₂ along xx, yy and zz, cut of the off-diagonal columns, which aren't used:

```
  15035.563295350285      0.762564398904      0.762564398904      0.133257971473
  15035.588017543654      0.612839810798      0.612839810798      0.125272429363
  15035.612739737022      0.501264169452      0.501264169452      0.103362877664
  15035.637461930390      0.630870565011      0.630870565011      0.104492821146
  15035.662184123759      0.962039442737      0.962039442737      0.130142644132
  15035.686906317127      1.294590038764      1.294590038764      0.166665429034
  15035.711628510495      1.459085581828      1.459085581828      0.212687382508
  15035.736350703864      1.304006025307      1.304006025307      0.244887100646
  15035.761072897232      0.853962158175      0.853962158175      0.231461305752
  15035.785795090600      0.411324179656      0.411324179656      0.189591964535
  15035.810517283968      0.210780910684      0.210780910684      0.187850962313
  15035.835239477337      0.209759969865      0.209759969865      0.288151116480
  15035.859961670705      0.251961340508      0.251961340508      0.467600891608
```

In the strongest row the mean of xx, yy and zz is 1.04, so before any further broadening σ = 15035.7 eV × (1.04/9e+06) × 728 Å³/(ħc = 1973.3 eV Å) = 0.0643 Mb, as 1 Å² is 100 Mb. The table's scale differs from the bands' by a constant, and on theirs that row is at 2.43 eV.

With the PAW file's arbitrary constant, the hole changes the energy by (12.644) − (-260.345) = 272.989 eV, and the lowest empty level is at 1.060 eV. So on the scale with that constant, which isn't the photon's energy, the transitions begin at 274.050 eV. This site stands for Rb1.

### RbSnH, a competing phase

Within 0.02 Å its space group is P21/m, and its cell of 6 atoms has these vectors in Å, which fix x, y and z: a₁ = (0.0000, -4.6883, 0.0000); a₂ = (-5.5516, 0.0000, 0.0137); a₃ = (2.7678, 0.0000, -6.8843). Each atom's number in VASP's tables for this cell (a supercell has its own), its site and its fractional coordinates are:

```
  1 H1    0.75000 0.89802 0.11574
  2 H1    0.25000 0.10198 0.88426
  3 Rb1   0.75000 0.83987 0.71081
  4 Rb1   0.25000 0.16013 0.28919
  5 Sn1   0.75000 0.58283 0.13483
  6 Sn1   0.25000 0.41718 0.86517
```

(This table is printed above, under “Field gradients at the nuclei of Rb9Ca5Sn4H27, polymorph S10”.)

Its holes are made in a supercell of 36 atoms, in which a hole's images lie at least 10.8 Å away. The electron leaves the cell, whose charge a uniform background cancels.

With this electronic permittivity, from r²SCAN for independent particles, the images' energy is 0.245 eV.

(This output is printed above, under “Core-level photoemission of Rb9Ca5Sn4H27, polymorph S10”.)

A hole in Rb1's 1s shell, on a 2×2×3 mesh. The settings with the hole are below, and then the last cycles without it and with it.

```
ENCUT = 450
LREAL = Auto
NBANDS = 81
ISMEAR = 0
SIGMA = 0.03
NELECT = 146.0
METAGGA = R2SCAN
ICORELEVEL = 2
CLNT = 2
CLN = 1
CLL = 0
CLZ = 1

       N       E                     dE             d eps       ncg     rms          rms(c)
DAV:  24    -0.516481047114E+03    0.40904E-04   -0.26552E-05   864   0.160E-02    0.124E-01
DAV:  25    -0.516481011269E+03    0.35845E-04   -0.13011E-04  1080   0.331E-02
   1 F= -.51648101E+03 E0= -.51648101E+03  d E =-.133367E-16
the core state eigenenergies are
  13-  1s -15110.0054  2s  -2032.0762  2p  -1805.7649  3s   -305.9502  3p   -232.0853
       3d   -109.5059

       N       E                     dE             d eps       ncg     rms          rms(c)
DAV:   4    -0.244469105583E+03    0.17636E-06   -0.25850E-06   675   0.609E-03    0.560E-02
DAV:   5    -0.244469105446E+03    0.13748E-06   -0.93575E-07   675   0.343E-03
   1 F= -.24446911E+03 E0= -.24446911E+03  d E =-.902724E-31
```

The transitions use 720 bands on a 3×3×3 mesh, and are amplified 9e+06 times. These are VASP's rows round the strongest, with the energy in eV on its own scale and ε₂ along xx, yy and zz, cut of the off-diagonal columns, which aren't used:

```
  15042.785754415205      0.201009782849      0.283405257954      0.210440538084
  15042.810514296667      0.260362675919      0.284551765380      0.216504664747
  15042.835274178131      0.278581668673      0.265070487907      0.226731736828
  15042.860034059593      0.254393797388      0.240374195456      0.258210038729
  15042.884793941057      0.227042051859      0.247531420303      0.331364874070
  15042.909553822519      0.210034785751      0.271921911873      0.422836021372
  15042.934313703983      0.192393888150      0.277383237336      0.475659807827
  15042.959073585445      0.175260561041      0.268555576098      0.467384656042
  15042.983833466909      0.166776220961      0.265164152941      0.434044872635
  15043.008593348372      0.163347996297      0.262858490668      0.394575347473
  15043.033353229835      0.157801749903      0.259157608834      0.340774603260
  15043.058113111298      0.152596581475      0.271603078662      0.288912884457
  15043.082872992760      0.154468572640      0.299774367072      0.257547192790
```

In the strongest row the mean of xx, yy and zz is 0.315, so before any further broadening σ = 15042.9 eV × (0.315/9e+06) × 1074 Å³/(ħc = 1973.3 eV Å) = 0.0287 Mb, as 1 Å² is 100 Mb. The table's scale differs from the bands' by a constant, and on theirs that row is at 9.65 eV.

With the PAW file's arbitrary constant, the hole changes the energy by (-244.469) − (-516.481) = 272.012 eV, and the lowest empty level is at 1.237 eV. So on the scale with that constant, which isn't the photon's energy, the transitions begin at 273.249 eV. This site stands for Rb1.

A hole in Sn1's 1s shell, on a 2×2×3 mesh. The settings with the hole are below, and then the last cycles without it and with it.

```
ENCUT = 450
LREAL = Auto
NBANDS = 85
ISMEAR = 0
SIGMA = 0.03
NELECT = 154.0
METAGGA = R2SCAN
ICORELEVEL = 2
CLNT = 3
CLN = 1
CLL = 0
CLZ = 1

       N       E                     dE             d eps       ncg     rms          rms(c)
DAV:   4    -0.514229687433E+03   -0.10724E-02   -0.27763E-03  1923   0.261E-01    0.637E-02
DAV:   5    -0.514229666255E+03    0.21178E-04   -0.31260E-04  1707   0.139E-01
   1 F= -.51422967E+03 E0= -.51422967E+03  d E =-.805545E-13
the core state eigenenergies are
  25-  1s -29120.3174  2s  -4417.0464  2p  -3970.8567  3s   -859.2099  3p   -712.1861
       3d   -485.9243  4s   -136.3527  4p    -91.4248

       N       E                     dE             d eps       ncg     rms          rms(c)
DAV:  16    -0.257198221091E+03    0.16108E-03   -0.40442E-04  1608   0.154E-01    0.200E-02
DAV:  17    -0.257198201593E+03    0.19498E-04   -0.61379E-05  1206   0.367E-02
   1 F= -.25719820E+03 E0= -.25719820E+03  d E =-.132270E-14
```

The transitions use 720 bands on a 3×3×3 mesh, and are amplified 3e+07 times. These are VASP's rows round the strongest, with the energy in eV on its own scale and ε₂ along xx, yy and zz, cut of the off-diagonal columns, which aren't used:

```
  29009.017464820456      0.340310530058      0.966609966947      0.051954792787
  29009.042238023227      0.381982815480      1.063599595193      0.051582099561
  29009.067011225998      0.599113538286      0.986223626623      0.052045413919
  29009.091784428772      1.109493872833      0.848332132207      0.060041002435
  29009.116557631543      1.712989941950      0.812064890372      0.079619716774
  29009.141330834314      2.052427478430      1.014432334413      0.111382240917
  29009.166104037089      2.055110035642      1.323331256876      0.140227900039
  29009.190877239860      1.917131803894      1.407889654967      0.152585978802
  29009.215650442631      1.771698124262      1.214094693978      0.162219061055
  29009.240423645406      1.576395878464      0.954990977783      0.173363884975
  29009.265196848177      1.371133744268      0.761470292690      0.166041878447
  29009.289970050948      1.333706630752      0.653615216250      0.151712570617
  29009.314743253723      1.429451137207      0.594040030747      0.169482307233
```

In the strongest row the mean of xx, yy and zz is 1.17, so before any further broadening σ = 29009.2 eV × (1.17/3e+07) × 1074 Å³/(ħc = 1973.3 eV Å) = 0.0617 Mb, as 1 Å² is 100 Mb. The table's scale differs from the bands' by a constant, and on theirs that row is at 1.76 eV.

With the PAW file's arbitrary constant, the hole changes the energy by (-257.198) − (-514.230) = 257.031 eV, and the lowest empty level is at 0.996 eV. So on the scale with that constant, which isn't the photon's energy, the transitions begin at 258.027 eV. This site stands for Sn1.

### H2, a competing phase

It has no runs with a core hole.

### CaH2, a competing phase

Within 0.02 Å its space group is Pnma, and its cell of 12 atoms has these vectors in Å, which fix x, y and z: a₁ = (0.0000, -3.5418, 0.0000); a₂ = (-5.8616, 0.0000, 0.0000); a₃ = (0.0000, 0.0000, -6.7381). Each atom's number in VASP's tables for this cell (a supercell has its own), its site and its fractional coordinates are:

(This output is printed above, under “NMR shieldings of Rb9Ca5Sn4H27, polymorph S10”.)

(This table is printed above, under “NMR shieldings of Rb9Ca5Sn4H27, polymorph S10”.)

Its holes are made in a supercell of 48 atoms, in which a hole's images lie at least 8.9 Å away. The electron leaves the cell, whose charge a uniform background cancels.

With this electronic permittivity, from r²SCAN for independent particles, the images' energy is 0.615 eV.

(This output is printed above, under “Core-level photoemission of Rb9Ca5Sn4H27, polymorph S10”.)

A hole in Ca1's 1s shell, on a 3×3×3 mesh. The settings with the hole are below, and then the last cycles without it and with it.

```
ENCUT = 450
LREAL = Auto
NBANDS = 89
ISMEAR = 0
SIGMA = 0.03
NELECT = 162.0
METAGGA = R2SCAN
ICORELEVEL = 2
CLNT = 2
CLN = 1
CLL = 0
CLZ = 1

       N       E                     dE             d eps       ncg     rms          rms(c)
DAV:  22    -0.259898505622E+03    0.97157E-04   -0.76597E-04  2528   0.308E-01    0.594E-02
DAV:  23    -0.259898540668E+03   -0.35046E-04   -0.83822E-05  1174   0.118E-01
   1 F= -.25989854E+03 E0= -.25989854E+03  d E =-.167798E-17
the core state eigenenergies are
  33-  1s  -3980.7874  2s   -417.4975  2p   -338.2429

       N       E                     dE             d eps       ncg     rms          rms(c)
DAV:  14    -0.303686340567E+03    0.91682E-04   -0.81471E-04  1864   0.194E-01    0.322E-01
DAV:  15    -0.303686374776E+03   -0.34209E-04   -0.24540E-04  1728   0.586E-02
   1 F= -.30368637E+03 E0= -.30368637E+03  d E =-.178553E-26
```

The transitions use 400 bands on a 4×4×4 mesh, and are amplified 600000 times. These are VASP's rows round the strongest, with the energy in eV on its own scale and ε₂ along xx, yy and zz, cut of the off-diagonal columns, which aren't used:

```
   3959.204110143597      0.755645626417      0.809733976918      0.848967463744
   3959.228983091864      0.598699185934      0.837397268678      0.818575171822
   3959.253856040132      0.524978039163      0.884222339075      0.802487194505
   3959.278728988399      0.555249692201      0.940585819085      0.831666270694
   3959.303601936666      0.602541846752      0.971007844210      0.900624787951
   3959.328474884934      0.633539041719      0.929324533623      1.003835475750
   3959.353347833201      0.660362148426      0.822988548951      1.122447171261
   3959.378220781469      0.658047239750      0.713531368953      1.170582075540
   3959.403093729736      0.589995928048      0.634863934027      1.081903032310
   3959.427966678003      0.498155858898      0.604696793140      0.927238551803
   3959.452839626271      0.453289628394      0.638403488909      0.807667195323
   3959.477712574539      0.464745118021      0.678679336171      0.731136815087
   3959.502585522806      0.489813184460      0.651455486433      0.675594400545
```

In the strongest row the mean of xx, yy and zz is 0.869, so before any further broadening σ = 3959.4 eV × (0.869/600000) × 560 Å³/(ħc = 1973.3 eV Å) = 0.163 Mb, as 1 Å² is 100 Mb. The table's scale differs from the bands' by a constant, and on theirs that row is at 12.21 eV.

With the PAW file's arbitrary constant, the hole changes the energy by (-303.686) − (-259.899) = -43.788 eV, and the lowest empty level is at 3.539 eV. So on the scale with that constant, which isn't the photon's energy, the transitions begin at -40.249 eV. This site stands for Ca1.

### The spectra

Each is the mean over directions and sites, broadened by a Gaussian of 0.7 eV and a Lorentzian of 0.4 eV. Energies are counted from where the reference's curve first reaches half its greatest height. Two crystals' maxima need not be the same features. So the reference's whole curve is moved, in steps of 0.01 eV up to 4 either way, and scaled, until it fits the other best by least squares, leaving out the last 4 eV. The misfit is the root mean square of what is left, as a share of the curve's own, and the shift is given only where that is under 15%. Transitions are kept up to 20 eV above the lowest empty level, or until bands run out, so an edge with weak low states ends soon after its main peak. A charged cell's images would raise a tightly bound final state by their energy and lower a free one by as much, so they aren't corrected for. The error bar is the largest of the difference between two crystals' image energies, the fit's own uncertainty, taken as half the range of shifts whose misfit is within a tenth of the best, and the spectra's step of 0.05 eV. Rb's curve in S10 rests only on Rb1, Rb3, Rb4, Rb5, Rb6, Rb7 and Rb9 (of 9 sites). No edge came from Rb2, which may differ. In S10 these sites' edges stand in for their element's other sites: Sn2, Sn3 and Sn4 (of 4 sites). A hole on Ca closes or all but closes the gap in Rb9Ca5Sn4H27, so its charge may spread there.

#### Ca

The curves' zero, the half height of Rb2CaH4's, lies at -36.73 eV on the scale with the file's constant. The cross-sections are in Mb per atom.

| Energy (eV) | Rb9Ca5Sn4H27 (S10) | Rb2CaH4 | CaH2 |
| --- | --- | --- | --- |
| -7.50 | 0.000104 | 0 | 0 |
| -7.25 | 0.000131 | 0 | 0 |
| -7.00 | 0.000164 | 0 | 0.000134 |
| -6.75 | 0.000205 | 0 | 0.000162 |
| -6.50 | 0.000255 | 0 | 0.000193 |
| -6.25 | 0.000315 | 0 | 0.000227 |
| -6.00 | 0.000393 | 0 | 0.000267 |
| -5.75 | 0.000498 | 0 | 0.000317 |
| -5.50 | 0.000655 | 0.000202 | 0.000378 |
| -5.25 | 0.000937 | 0.000325 | 0.000457 |
| -5.00 | 0.0015 | 0.000424 | 0.000561 |
| -4.75 | 0.00253 | 0.000508 | 0.000706 |
| -4.50 | 0.00399 | 0.00059 | 0.000931 |
| -4.25 | 0.00547 | 0.00068 | 0.00134 |
| -4.00 | 0.00645 | 0.000784 | 0.00221 |
| -3.75 | 0.00678 | 0.000908 | 0.00387 |
| -3.50 | 0.00699 | 0.00106 | 0.0061 |
| -3.25 | 0.00781 | 0.00127 | 0.00769 |
| -3.00 | 0.00955 | 0.00155 | 0.00787 |
| -2.75 | 0.0122 | 0.00196 | 0.00797 |
| -2.50 | 0.0154 | 0.00265 | 0.0106 |
| -2.25 | 0.0183 | 0.00386 | 0.0172 |
| -2.00 | 0.0208 | 0.0058 | 0.0261 |
| -1.75 | 0.0232 | 0.00844 | 0.0327 |
| -1.50 | 0.026 | 0.0119 | 0.0342 |
| -1.25 | 0.0292 | 0.0166 | 0.0317 |
| -1.00 | 0.0322 | 0.0226 | 0.0281 |
| -0.75 | 0.0343 | 0.0298 | 0.025 |
| -0.50 | 0.0353 | 0.0385 | 0.0231 |
| -0.25 | 0.0354 | 0.0509 | 0.0225 |
| +0.00 | 0.0351 | 0.0704 | 0.023 |
| +0.25 | 0.0347 | 0.0958 | 0.0242 |
| +0.50 | 0.0347 | 0.113 | 0.0255 |
| +0.75 | 0.0354 | 0.108 | 0.0267 |
| +1.00 | 0.0365 | 0.0843 | 0.0275 |
| +1.25 | 0.0375 | 0.0595 | 0.0276 |
| +1.50 | 0.0383 | 0.0435 | 0.0275 |
| +1.75 | 0.0394 | 0.0357 | 0.0275 |
| +2.00 | 0.041 | 0.0326 | 0.0281 |
| +2.25 | 0.0429 | 0.0311 | 0.0294 |
| +2.50 | 0.0447 | 0.0296 | 0.0317 |
| +2.75 | 0.046 | 0.0283 | 0.0346 |
| +3.00 | 0.0471 | 0.0278 | 0.038 |
| +3.25 | 0.0487 | 0.0285 | 0.0431 |
| +3.50 | 0.0513 | 0.0295 | 0.0524 |
| +3.75 | 0.0548 | 0.0299 | 0.0656 |
| +4.00 | 0.0587 | 0.0294 | 0.0798 |
| +4.25 | 0.0627 | 0.0291 | 0.0936 |
| +4.50 | 0.0668 | 0.0308 | 0.106 |
| +4.75 | 0.071 | 0.0346 | 0.113 |
| +5.00 | 0.0749 | 0.0402 | 0.114 |
| +5.25 | 0.078 | 0.0473 | 0.109 |
| +5.50 | 0.0802 | 0.0555 | 0.0993 |
| +5.75 | 0.0819 | 0.0626 | 0.0894 |
| +6.00 | 0.084 | 0.0647 | 0.081 |
| +6.25 | 0.0863 | 0.0612 | 0.0757 |
| +6.50 | 0.0876 | 0.0565 | 0.0736 |
| +6.75 | 0.0875 | 0.0544 | 0.0717 |
| +7.00 | 0.0859 | 0.0542 | 0.0682 |
| +7.25 | 0.0829 | 0.0548 | 0.0641 |
| +7.50 | 0.0787 | 0.0579 | 0.0603 |
| +7.75 | 0.0744 | 0.0665 | 0.0572 |
| +8.00 | 0.0705 | 0.0806 | 0.0556 |
| +8.25 | 0.0671 | 0.0978 | 0.0568 |
| +8.50 | 0.0642 | 0.116 | 0.0606 |
| +8.75 | 0.0617 | 0.13 | 0.0653 |
| +9.00 | 0.0596 | 0.134 | 0.0696 |
| +9.25 | 0.0581 | 0.124 | 0.0717 |
| +9.50 | 0.0572 | 0.108 | 0.0705 |
| +9.75 | 0.0565 | 0.0936 | 0.0672 |
| +10.00 | 0.0557 | 0.0827 | 0.0631 |
| +10.25 | 0.0548 | 0.0723 | 0.0582 |
| +10.50 | 0.0537 | 0.0613 | 0.0536 |
| +10.75 | 0.0524 | 0.0527 | 0.0507 |
| +11.00 | 0.0509 | 0.0489 | 0.0492 |
| +11.25 | 0.0495 | 0.0491 | 0.0476 |
| +11.50 | 0.0483 | 0.0503 | 0.0448 |
| +11.75 | 0.0475 | 0.0499 | 0.0414 |
| +12.00 | 0.047 | 0.0482 | 0.0389 |
| +12.25 | 0.0466 | 0.0475 | 0.0385 |
| +12.50 | 0.0464 | 0.0483 | 0.0396 |
| +12.75 | 0.0463 | 0.049 | 0.0405 |
| +13.00 | 0.0464 | 0.0484 | 0.0402 |
| +13.25 | 0.0467 | 0.0472 | 0.0393 |
| +13.50 | 0.0473 | 0.0466 | 0.0387 |
| +13.75 | 0.0478 | 0.0467 | 0.0388 |
| +14.00 | 0.0479 | 0.0475 | 0.0397 |
| +14.25 | 0.0479 | 0.0488 | 0.041 |
| +14.50 |  | 0.0498 | 0.0423 |
| +14.75 |  | 0.0498 | 0.0433 |
| +15.00 |  |  | 0.0439 |
| +15.25 |  |  | 0.0442 |

#### Rb

The curves' zero, the half height of Rb2CaH4's, lies at 274.84 eV on the scale with the file's constant. The cross-sections are in Mb per atom.

| Energy (eV) | Rb9Ca5Sn4H27 (S10) | Rb2CaH4 | RbSnH |
| --- | --- | --- | --- |
| -4.60 | 0.0000762 | 0.0000832 | 0.0000809 |
| -4.35 | 0.0000951 | 0.000101 | 0.0000974 |
| -4.10 | 0.000116 | 0.000117 | 0.000117 |
| -3.85 | 0.000139 | 0.000133 | 0.00014 |
| -3.60 | 0.000164 | 0.000152 | 0.00017 |
| -3.35 | 0.000194 | 0.000175 | 0.000213 |
| -3.10 | 0.000231 | 0.000205 | 0.00028 |
| -2.85 | 0.000278 | 0.000241 | 0.000378 |
| -2.60 | 0.000341 | 0.000286 | 0.000487 |
| -2.35 | 0.000427 | 0.000343 | 0.000595 |
| -2.10 | 0.000563 | 0.000419 | 0.000764 |
| -1.85 | 0.000808 | 0.000526 | 0.00113 |
| -1.60 | 0.00128 | 0.000687 | 0.00188 |
| -1.35 | 0.00214 | 0.000955 | 0.0032 |
| -1.10 | 0.0034 | 0.00145 | 0.00515 |
| -0.85 | 0.00491 | 0.0024 | 0.00744 |
| -0.60 | 0.00653 | 0.00408 | 0.00928 |
| -0.35 | 0.00816 | 0.00671 | 0.00998 |
| -0.10 | 0.00971 | 0.0104 | 0.0097 |
| +0.15 | 0.0111 | 0.0152 | 0.00914 |
| +0.40 | 0.0125 | 0.0197 | 0.00877 |
| +0.65 | 0.0139 | 0.0218 | 0.00882 |
| +0.90 | 0.0152 | 0.0208 | 0.00931 |
| +1.15 | 0.0164 | 0.018 | 0.01 |
| +1.40 | 0.017 | 0.0148 | 0.0105 |
| +1.65 | 0.0167 | 0.0117 | 0.0107 |
| +1.90 | 0.0157 | 0.0091 | 0.0105 |
| +2.15 | 0.0144 | 0.00773 | 0.0103 |
| +2.40 | 0.0134 | 0.00768 | 0.0104 |
| +2.65 | 0.0129 | 0.00829 | 0.0108 |
| +2.90 | 0.0128 | 0.00876 | 0.0114 |
| +3.15 | 0.013 | 0.00892 | 0.0121 |
| +3.40 | 0.0132 | 0.00927 | 0.0129 |
| +3.65 | 0.0134 | 0.0102 | 0.0142 |
| +3.90 | 0.0138 | 0.0116 | 0.0157 |
| +4.15 | 0.0141 | 0.0129 | 0.0167 |
| +4.40 | 0.0144 | 0.0139 | 0.0171 |
| +4.65 | 0.0146 | 0.0146 | 0.017 |
| +4.90 | 0.0148 | 0.015 | 0.0167 |
| +5.15 | 0.015 | 0.0151 | 0.0163 |
| +5.40 | 0.0152 | 0.0149 | 0.0164 |
| +5.65 | 0.0153 | 0.0147 | 0.0172 |
| +5.90 | 0.0156 | 0.0146 | 0.0185 |
| +6.15 | 0.016 | 0.0149 | 0.0197 |
| +6.40 | 0.0165 | 0.0161 | 0.0207 |
| +6.65 | 0.0169 | 0.0181 | 0.0213 |
| +6.90 | 0.0172 | 0.0205 | 0.0213 |
| +7.15 | 0.0172 | 0.0223 | 0.0205 |
| +7.40 | 0.0171 | 0.0233 | 0.0195 |
| +7.65 | 0.0171 | 0.0235 | 0.0191 |
| +7.90 | 0.0171 | 0.0233 | 0.0191 |
| +8.15 | 0.0173 | 0.0231 | 0.0187 |
| +8.40 | 0.0174 | 0.0232 | 0.0179 |
| +8.65 | 0.0174 | 0.023 | 0.0171 |
| +8.90 | 0.0172 | 0.0221 | 0.0168 |
| +9.15 | 0.0168 | 0.021 | 0.0166 |
| +9.40 | 0.0163 | 0.0195 | 0.0161 |
| +9.65 | 0.0156 | 0.0173 | 0.0151 |
| +9.90 | 0.0149 | 0.0146 | 0.0138 |
| +10.15 | 0.0144 | 0.0126 | 0.0123 |
| +10.40 | 0.014 | 0.0117 | 0.0112 |
| +10.65 | 0.0138 | 0.0118 | 0.0107 |
| +10.90 | 0.0135 | 0.0121 | 0.0107 |
| +11.15 | 0.0132 | 0.0122 | 0.0107 |
| +11.40 | 0.013 | 0.0118 | 0.0104 |
| +11.65 | 0.013 | 0.0108 | 0.00984 |
| +11.90 | 0.0131 | 0.00981 | 0.00949 |
| +12.15 | 0.0132 | 0.00903 | 0.00943 |
| +12.40 | 0.0133 | 0.00857 | 0.00953 |
| +12.65 | 0.0133 | 0.00831 | 0.00957 |
| +12.90 | 0.0133 | 0.00805 | 0.00958 |
| +13.15 | 0.0134 | 0.00792 | 0.00967 |
| +13.40 | 0.0136 | 0.00825 | 0.00996 |
| +13.65 | 0.0137 | 0.00912 | 0.0106 |
| +13.90 | 0.0138 | 0.0102 | 0.0116 |
| +14.15 | 0.0139 | 0.0111 | 0.0128 |
| +14.40 | 0.014 | 0.0118 | 0.0139 |
| +14.65 | 0.0141 | 0.0123 | 0.0148 |
| +14.90 | 0.0141 | 0.0126 | 0.0154 |
| +15.15 | 0.0141 | 0.0127 | 0.0158 |
| +15.40 | 0.0141 | 0.0127 | 0.0162 |
| +15.65 | 0.0141 | 0.013 | 0.0168 |
| +15.90 | 0.014 | 0.0137 | 0.0174 |
| +16.15 | 0.014 | 0.0145 | 0.0179 |
| +16.40 | 0.0141 | 0.0153 | 0.0179 |
| +16.65 | 0.0142 | 0.0158 | 0.0176 |
| +16.90 | 0.0145 | 0.0161 | 0.017 |
| +17.15 | 0.0149 | 0.0163 | 0.0164 |
| +17.40 | 0.0151 | 0.0161 |  |
| +17.65 |  | 0.0158 |  |
| +17.90 |  | 0.0157 |  |

#### Sn

The curves' zero, the half height of RbSnH's, lies at 258.21 eV on the scale with the file's constant. The cross-sections are in Mb per atom.

| Energy (eV) | Rb9Ca5Sn4H27 (S10) | RbSnH |
| --- | --- | --- |
| -3.20 | 0.000222 | 0.00019 |
| -2.95 | 0.000258 | 0.000222 |
| -2.70 | 0.0003 | 0.000262 |
| -2.45 | 0.000354 | 0.00031 |
| -2.20 | 0.000423 | 0.000372 |
| -1.95 | 0.000513 | 0.000455 |
| -1.70 | 0.000634 | 0.000576 |
| -1.45 | 0.000802 | 0.000764 |
| -1.20 | 0.00105 | 0.00105 |
| -0.95 | 0.00146 | 0.00151 |
| -0.70 | 0.00222 | 0.00236 |
| -0.45 | 0.00389 | 0.00413 |
| -0.20 | 0.00772 | 0.0075 |
| +0.05 | 0.0147 | 0.0126 |
| +0.30 | 0.023 | 0.0183 |
| +0.55 | 0.0284 | 0.022 |
| +0.80 | 0.0296 | 0.0214 |
| +1.05 | 0.0268 | 0.0178 |
| +1.30 | 0.0208 | 0.0147 |
| +1.55 | 0.0146 | 0.0134 |
| +1.80 | 0.011 | 0.0131 |
| +2.05 | 0.0099 | 0.0127 |
| +2.30 | 0.00988 | 0.012 |
| +2.55 | 0.00988 | 0.0112 |
| +2.80 | 0.00963 | 0.0105 |
| +3.05 | 0.00944 | 0.00986 |
| +3.30 | 0.0097 | 0.00925 |
| +3.55 | 0.0103 | 0.00878 |
| +3.80 | 0.011 | 0.00873 |
| +4.05 | 0.0114 | 0.00923 |
| +4.30 | 0.0116 | 0.0101 |
| +4.55 | 0.0119 | 0.011 |
| +4.80 | 0.0121 | 0.0116 |
| +5.05 | 0.0122 | 0.0121 |
| +5.30 | 0.0125 | 0.0128 |
| +5.55 | 0.0128 | 0.0134 |
| +5.80 | 0.0132 | 0.0136 |
| +6.05 | 0.0137 | 0.0136 |
| +6.30 | 0.0141 | 0.0138 |
| +6.55 | 0.0144 | 0.014 |
| +6.80 | 0.0146 | 0.0142 |
| +7.05 | 0.0146 | 0.0144 |
| +7.30 | 0.0144 | 0.0145 |
| +7.55 | 0.014 | 0.0142 |
| +7.80 | 0.0131 | 0.0135 |
| +8.05 | 0.0122 | 0.0127 |
| +8.30 | 0.0114 | 0.012 |
| +8.55 | 0.0107 | 0.0113 |
| +8.80 | 0.00993 | 0.0109 |
| +9.05 | 0.00919 | 0.0107 |
| +9.30 | 0.00854 | 0.0106 |
| +9.55 | 0.00796 | 0.0103 |
| +9.80 | 0.00743 | 0.00968 |
| +10.05 | 0.00702 | 0.00874 |
| +10.30 | 0.00676 | 0.00785 |
| +10.55 | 0.00664 | 0.00733 |
| +10.80 | 0.00665 | 0.00718 |
| +11.05 | 0.00673 | 0.00713 |
| +11.30 | 0.00683 | 0.00702 |
| +11.55 | 0.0069 | 0.00678 |
| +11.80 | 0.00693 | 0.00646 |
| +12.05 | 0.00699 | 0.00624 |
| +12.30 | 0.00717 | 0.00625 |
| +12.55 | 0.0075 | 0.0065 |
| +12.80 | 0.0079 | 0.00687 |
| +13.05 | 0.00826 | 0.00716 |
| +13.30 | 0.00847 | 0.00731 |
| +13.55 | 0.00851 | 0.00741 |
| +13.80 | 0.00847 | 0.00749 |
| +14.05 | 0.00849 | 0.00751 |
| +14.30 | 0.00856 | 0.00742 |
| +14.55 | 0.00862 | 0.00726 |
| +14.80 | 0.00867 | 0.00708 |
| +15.05 | 0.00875 | 0.00689 |
| +15.30 | 0.00887 | 0.00679 |
| +15.55 | 0.00905 | 0.00687 |
| +15.80 | 0.00928 | 0.00709 |
| +16.05 | 0.00951 | 0.00734 |
| +16.30 | 0.00971 | 0.00754 |
| +16.55 | 0.0099 | 0.00772 |
| +16.80 | 0.01 | 0.00797 |
| +17.05 | 0.0102 | 0.00831 |
| +17.30 | 0.0102 | 0.00871 |
| +17.55 | 0.0103 | 0.00911 |
| +17.80 | 0.0104 | 0.00942 |
| +18.05 | 0.0103 | 0.00963 |
| +18.30 | 0.0102 | 0.00972 |
| +18.55 | 0.0101 | 0.00974 |
| +18.80 | 0.00988 |  |
| +19.05 | 0.00968 |  |

| Element | Phase | Reference | Up to five most prominent maxima, in eV (height in Mb) | Misfit to the reference (%) | Shift that aligns them (eV) |
| --- | --- | --- | --- | --- | --- |
| Ca | Rb9Ca5Sn4H27 (S10) | Rb2CaH4 | +6.6 (0.0877) | 39.3 | shapes differ |
| Ca | Rb2CaH4 | Rb2CaH4 | +0.5 (0.114), +5.9 (0.0648), +8.9 (0.134) | the reference |  |
| Ca | CaH2 | Rb2CaH4 | -1.5 (0.0343), +4.9 (0.115), +9.3 (0.0717) | 41.0 | shapes differ |
| Rb | Rb9Ca5Sn4H27 (S10) | Rb2CaH4 | +1.4 (0.017), +8.5 (0.0174) | 26.3 | shapes differ |
| Rb | Rb2CaH4 | Rb2CaH4 | +0.7 (0.0218), +7.6 (0.0235) | the reference |  |
| Rb | RbSnH | Rb2CaH4 | -0.3 (0.00998), +4.5 (0.0171), +6.8 (0.0214), +16.3 (0.018) | 22.9 | shapes differ |
| Sn | Rb9Ca5Sn4H27 (S10) | RbSnH | +0.8 (0.0296), +7.0 (0.0146) | 17.3 | shapes differ |
| Sn | RbSnH | RbSnH | +0.6 (0.0222), +7.2 (0.0145), +13.9 (0.00751) | the reference |  |

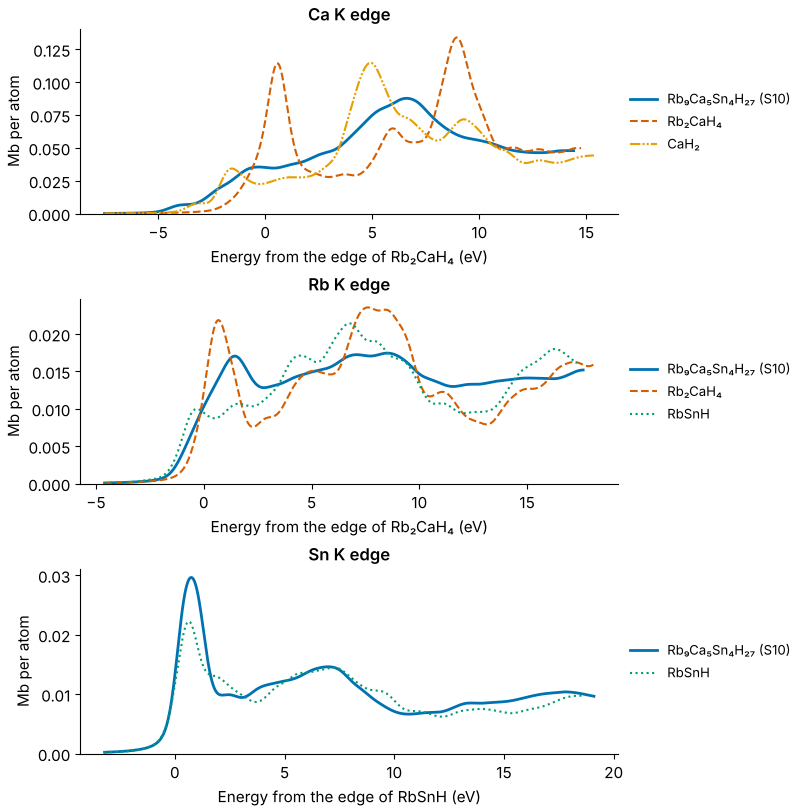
The K edges of a powder of Rb9Ca5Sn4H27 (S10) and of its competing phases, with a whole core hole, in r²SCAN. Lines are broadened by a Gaussian of 0.7 eV and a Lorentzian of 0.4 eV. The hole's lifetime isn't included, and would blur a heavy element's edge much more.

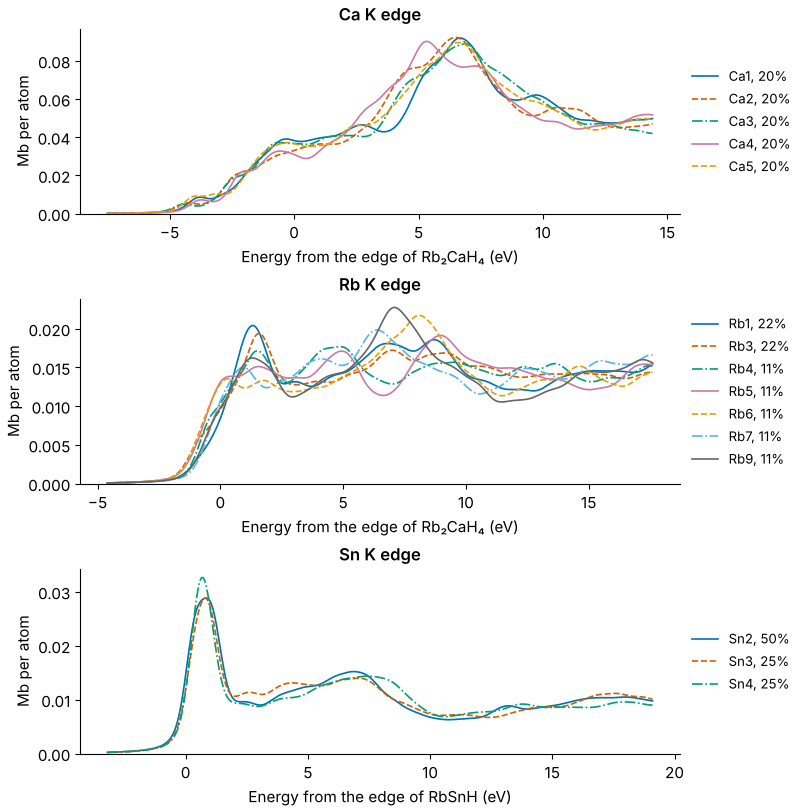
The K edges of single sites of Rb9Ca5Sn4H27 (S10), each with the share of the element's atoms that it stands for.

### Wall times

Each is the whole time from the start to the converged result. Like runs can differ several times over from one machine to another.

```
VASP, r²SCAN, ground state, a hole in Ca1's 1s and its K edge, Rb9Ca5Sn4H27 (S10), 90 atoms, 450 eV, 3×2×2 k-points, then 1200 bands on 3×3×2: 59.1 min on 60 virtual CPU cores (Intel(R) Xeon(R) Processor)
VASP, r²SCAN, ground state, a hole in Ca2's 1s and its K edge, Rb9Ca5Sn4H27 (S10), 90 atoms, 450 eV, 3×2×2 k-points, then 1200 bands on 3×3×2: 25.9 min on 60 virtual CPU cores (AMD EPYC)
VASP, r²SCAN, ground state, a hole in Ca3's 1s and its K edge, Rb9Ca5Sn4H27 (S10), 90 atoms, 450 eV, 3×2×2 k-points, then 1200 bands on 3×3×2: 29.9 min on 60 virtual CPU cores (Intel(R) Xeon(R) Processor)
VASP, r²SCAN, ground state, a hole in Ca4's 1s and its K edge, Rb9Ca5Sn4H27 (S10), 90 atoms, 450 eV, 3×2×2 k-points, then 1200 bands on 3×3×2: 20.9 min on 60 virtual CPU cores (AMD EPYC)
VASP, r²SCAN, ground state, a hole in Ca5's 1s and its K edge, Rb9Ca5Sn4H27 (S10), 90 atoms, 450 eV, 3×2×2 k-points, then 1200 bands on 3×3×2: 70.8 min on 60 virtual CPU cores (Intel(R) Xeon(R) Processor)
VASP, r²SCAN, ground state, a hole in Rb1's 1s and its K edge, Rb9Ca5Sn4H27 (S10), 90 atoms, 450 eV, 3×2×2 k-points, then 1200 bands on 3×3×2: 44.0 min on 60 virtual CPU cores (AMD EPYC)
VASP, r²SCAN, ground state, a hole in Rb3's 1s and its K edge, Rb9Ca5Sn4H27 (S10), 90 atoms, 450 eV, 3×2×2 k-points, then 1200 bands on 3×3×2: 91.9 min on 60 virtual CPU cores (Intel(R) Xeon(R) Processor)
VASP, r²SCAN, ground state, a hole in Rb4's 1s and its K edge, Rb9Ca5Sn4H27 (S10), 90 atoms, 450 eV, 3×2×2 k-points, then 1200 bands on 3×3×2: 56.3 min on 60 virtual CPU cores (AMD EPYC)
VASP, r²SCAN, ground state, a hole in Rb5's 1s and its K edge, Rb9Ca5Sn4H27 (S10), 90 atoms, 450 eV, 3×2×2 k-points, then 1200 bands on 3×3×2: 66.6 min on 60 virtual CPU cores (Intel(R) Xeon(R) Processor)
VASP, r²SCAN, ground state, a hole in Rb6's 1s and its K edge, Rb9Ca5Sn4H27 (S10), 90 atoms, 450 eV, 3×2×2 k-points, then 1200 bands on 3×3×2: 72.7 min on 60 virtual CPU cores (AMD EPYC)
VASP, r²SCAN, ground state, a hole in Rb7's 1s and its K edge, Rb9Ca5Sn4H27 (S10), 90 atoms, 450 eV, 3×2×2 k-points, then 1200 bands on 3×3×2: 39.1 min on 60 virtual CPU cores (AMD EPYC)
VASP, r²SCAN, ground state, a hole in Rb9's 1s and its K edge, Rb9Ca5Sn4H27 (S10), 90 atoms, 450 eV, 3×2×2 k-points, then 1200 bands on 3×3×2: 42.8 min on 60 virtual CPU cores (AMD EPYC)
VASP, r²SCAN, ground state, a hole in Sn2's 1s and its K edge, Rb9Ca5Sn4H27 (S10), 90 atoms, 450 eV, 3×2×2 k-points, then 1200 bands on 3×3×2: 48.3 min on 60 virtual CPU cores (Intel(R) Xeon(R) Processor)
VASP, r²SCAN, ground state, a hole in Sn3's 1s and its K edge, Rb9Ca5Sn4H27 (S10), 90 atoms, 450 eV, 3×2×2 k-points, then 1200 bands on 3×3×2: 39.4 min on 60 virtual CPU cores (Intel(R) Xeon(R) Processor)
VASP, r²SCAN, ground state, a hole in Sn4's 1s and its K edge, Rb9Ca5Sn4H27 (S10), 90 atoms, 450 eV, 3×2×2 k-points, then 1200 bands on 3×3×2: 19.4 min on 60 virtual CPU cores (Intel(R) Xeon(R) Processor)
VASP, r²SCAN, ground state, a hole in Ca1's 1s and its K edge, Rb2CaH4, 35 atoms, 450 eV, 2×2×3 k-points, then 480 bands on 3×3×4: 5.5 min on 60 virtual CPU cores (AMD EPYC)
VASP, r²SCAN, ground state, a hole in Rb1's 1s and its K edge, Rb2CaH4, 35 atoms, 450 eV, 2×2×3 k-points, then 480 bands on 3×3×4: 24.9 min on 16 virtual CPU cores (AMD EPYC)
VASP, r²SCAN, ground state, a hole in Rb1's 1s and its K edge, RbSnH, 36 atoms, 450 eV, 2×2×3 k-points, then 720 bands on 3×3×3: 14.6 min on 60 virtual CPU cores (Intel(R) Xeon(R) Processor)
VASP, r²SCAN, ground state, a hole in Sn1's 1s and its K edge, RbSnH, 36 atoms, 450 eV, 2×2×3 k-points, then 720 bands on 3×3×3: 10.9 min on 60 virtual CPU cores (AMD EPYC)
VASP, r²SCAN, ground state, a hole in Ca1's 1s and its K edge, CaH2, 48 atoms, 450 eV, 3×3×3 k-points, then 400 bands on 4×4×4: 14.2 min on 16 virtual CPU cores (AMD EPYC)
```

## Surface energies, cleavage and equilibrium shape of Rb₉Ca₅Sn₄H₂₇, polymorph S10

### Set-up

The slabs are cut from polymorph S10, as DFT relaxed it. Miller indices refer to the conventional P1 cell with a = 5.948, b = 9.157 and c = 17.682 Å, α = 102.3°, β = 90.6° and γ = 107.6°.

A face's energy γ is what it costs to make a unit of its area, found from a slab with two faces: γ = (E_slab − N e_crystal)/2A, where the slab has N atoms and A is the area of one side. It sets which faces a crystal shows, where it cleaves, and how much small particles or thin films pay for their surface.

The many faces and cuts are ranked first in PET-MAD, an open machine-learned potential trained on r²SCAN, with the D3 dispersion correction added. The faces tried are the lattice's densest planes and those whose planes of atoms lie furthest apart. Each is cut between every two planes of atoms, through a plane whose atoms can be shared between the two sides, and along the path that breaks the weakest bonds, which needn't be flat. Every slab has the crystal's own composition. The lowest cuts are relaxed with their middle held, first in their own symmetry and then after a random shake of 0.1 Å.

### The ranking in PET-MAD

| Face | Spacing of lattice planes (Å) | Widest empty space between planes of atoms (Å) | Faces of its kind, with their opposites |
| --- | --- | --- | --- |
| (001) | 17.22 | 1.69 | 2 |
| (010) | 8.50 | 0.64 | 2 |
| (0 1 −1) | 8.42 | 0.97 | 2 |
| (011) | 7.01 | 0.57 | 2 |
| (0 1 −2) | 6.88 | 0.71 | 2 |
| (100) | 5.65 | 0.51 | 2 |
| (1 −1 0) | 5.58 | 0.46 | 2 |
| (1 0 −1) | 5.50 | 0.36 | 2 |
| (012) | 5.46 | 0.47 | 2 |
| (1 −1 1) | 5.42 | 0.47 | 2 |
| (−1 1 1) | 5.20 | 0.78 | 2 |
| (102) | 4.56 | 0.77 | 2 |
| (0 1 −4) | 4.25 | 0.71 | 2 |

For the cuts that were relaxed the program returned the following, with energies in J/m². Each relaxation has at most 90 steps, and a shake is kept only if it gains over 0.02 J/m² and 4%. A result is rejected if an atom moves over 3 Å, atoms come too close, the slab swells by 2.4 Å or its surface energy falls below −0.03 J/m², which may also drop a real reconstruction. Broken bonds are counted for one surface cell, whose area is given. A bond's cutoff is put in the widest gap among that pair's distances in the crystal, between 1.15 and 1.4 times the shortest, which gives 2.77 Å for Ca–H, 3.54 Å for Rb–H, 2.29 Å for Sn–H and 3.90 Å for Sn–Sn.

| Face | Atoms | Area (Å²) | Like sides | Broken bonds | Largest move (Å) | As cut | Relaxed | Shaken |
| --- | --- | --- | --- | --- | --- | --- | --- | --- |
| (001) | 45 | 51.9 | no | 2 Rb–H, 1 Sn–Sn | 0.73 | 0.207 | 0.162 | 0.162 |
| (001) | 45 | 51.9 | no | 14 Rb–H | 1.80 | 0.282 | 0.190 | 0.189 |
| (001) | 90 | 103.8 | no | 5 Rb–H, 2 Sn–Sn | 0.95 | 0.318 | 0.221 | 0.221 |
| (001) | 45 | 51.9 | no | 10 Rb–H | 0.42 | 0.291 | 0.250 | 0.250 |
| (011) | 90 | 127.5 | no | 15 Rb–H, 1 Sn–Sn, 3 Ca–H | 1.46 | 0.356 | 0.276 | 0.276 |
| (010) | 90 | 105.2 | no | 13 Rb–H, 3 Ca–H | 2.18 | 0.386 | 0.311 | 0.311 |
| (0 1 −2) | 90 | 129.9 | no | 17 Rb–H, 3 Sn–Sn, 4 Ca–H | 2.12 | 0.580 | 0.316 | 0.316 |
| (0 1 −2) | 180 | 259.8 | no | 11 Ca–H, 29 Rb–H | 2.94 | 0.545 | 0.326 | 0.326 |
| (0 1 −2) | 90 | 129.9 | no | 6 Ca–H, 14 Rb–H | 1.70 | 0.503 | 0.331 | 0.331 |
| (0 1 −1) | 90 | 106.2 | no | 14 Rb–H, 4 Ca–H | 2.44 | 0.471 | 0.335 | 0.333 |
| (011) | 180 | 254.9 | no | 31 Rb–H, 1 Sn–H, 2 Sn–Sn, 6 Ca–H | 2.30 | 0.442 | 0.337 | 0.337 |
| (011) | 180 | 254.9 | no | 31 Rb–H, 1 Sn–H, 2 Sn–Sn, 6 Ca–H | 2.22 | 0.448 | 0.338 | 0.337 |
| (010) | 90 | 105.2 | no | 13 Rb–H, 3 Ca–H, 1 Sn–Sn | 1.95 | 0.552 | 0.342 | 0.342 |
| (−1 1 1) | 90 | 171.9 | no | 6 Ca–H, 20 Rb–H, 1 Sn–Sn | 1.25 | 0.410 | 0.347 | 0.347 |
| (012) | 90 | 163.8 | no | 22 Rb–H, 7 Ca–H, 1 Sn–Sn | 1.95 | 0.464 | 0.350 | 0.340 |
| (0 1 −4) | 135 | 210.3 | no | 27 Rb–H, 1 Sn–H, 7 Ca–H, 2 Sn–Sn | 2.33 | 0.705 | 0.353 | 0.336 |
| (100) | 90 | 158.2 | no | 23 Rb–H, 6 Ca–H | 1.71 | 0.485 | 0.353 | 0.353 |
| (0 1 −1) | 90 | 106.2 | no | 11 Rb–H, 5 Ca–H | 2.13 | 0.496 | 0.354 | 0.342 |
| (012) | 180 | 327.5 | no | 41 Rb–H, 10 Ca–H, 2 Sn–Sn | 2.67 | 0.454 | 0.354 | 0.354 |
| (010) | 180 | 210.3 | no | 27 Rb–H, 6 Ca–H, 2 Sn–Sn | 1.96 | 0.609 | 0.356 | 0.353 |
| (1 0 −1) | 180 | 324.8 | no | 14 Ca–H, 36 Rb–H | 1.48 | 0.481 | 0.361 | 0.360 |
| (1 0 −1) | 90 | 162.4 | no | 7 Ca–H, 18 Rb–H | 1.48 | 0.481 | 0.361 | 0.361 |
| (1 0 −1) | 90 | 162.4 | no | 7 Ca–H, 20 Rb–H | 1.39 | 0.494 | 0.362 | 0.362 |
| (1 −1 1) | 90 | 165.0 | no | 7 Ca–H, 19 Rb–H | 1.90 | 0.499 | 0.365 | 0.365 |
| (102) | 90 | 196.1 | no | 5 Ca–H, 24 Rb–H, 1 Sn–H, 1 Sn–Sn | 1.87 | 0.467 | 0.366 | 0.366 |
| (1 0 −1) | 180 | 324.8 | no | 14 Ca–H, 38 Rb–H | 1.49 | 0.492 | 0.366 | 0.366 |
| (1 −1 1) | 180 | 330.1 | no | 14 Ca–H, 37 Rb–H | 1.90 | 0.503 | 0.368 | 0.368 |
| (011) | 90 | 127.5 | no | 14 Rb–H, 1 Sn–Sn, 3 Ca–H | 1.65 | 0.474 | 0.373 | 0.373 |
| (100) | 90 | 158.2 | no | 18 Rb–H, 1 Sn–Sn, 6 Ca–H | 1.22 | 0.518 | 0.376 | 0.375 |
| (100) | 180 | 316.3 | no | 45 Rb–H, 13 Ca–H | 1.96 | 0.543 | 0.376 | 0.376 |
| (102) | 90 | 196.1 | no | 26 Rb–H, 6 Ca–H, 1 Sn–Sn | 2.24 | 0.515 | 0.376 | rejected |
| (1 −1 1) | 90 | 165.0 | no | 19 Rb–H, 6 Ca–H | 1.70 | 0.517 | 0.382 | 0.382 |
| (102) | 180 | 392.2 | no | 11 Ca–H, 49 Rb–H, 2 Sn–H, 2 Sn–Sn | 2.29 | 0.526 | 0.383 | 0.383 |
| (010) | 90 | 105.2 | no | 8 Rb–H, 5 Ca–H | 1.55 | 0.569 | 0.384 | 0.384 |
| (1 −1 0) | 180 | 320.6 | no | 12 Ca–H, 32 Rb–H, 2 Sn–H | 2.83 | 0.579 | 0.384 (cut to 40 steps, as more were rejected) | rejected |
| (1 −1 0) | 90 | 160.3 | no | 6 Ca–H, 16 Rb–H, 1 Sn–H | 2.83 | 0.579 | 0.384 (cut to 40 steps, as more were rejected) | rejected |
| (1 −1 1) | 90 | 165.0 | no | 7 Ca–H, 18 Rb–H | 1.59 | 0.513 | 0.386 | 0.386 |
| (102) | 180 | 392.2 | no | 11 Ca–H, 48 Rb–H, 2 Sn–H, 2 Sn–Sn | 2.17 | 0.523 | 0.388 | 0.388 |
| (011) | 90 | 127.5 | no | 14 Rb–H, 1 Sn–Sn, 3 Ca–H | 2.70 | 0.486 | 0.395 | 0.394 |
| (−1 1 1) | 90 | 171.9 | no | 18 Rb–H, 1 Sn–Sn, 6 Ca–H | 1.09 | 0.510 | 0.397 | 0.397 |
| (1 −1 0) | 90 | 160.3 | no | 19 Rb–H, 1 Sn–Sn, 6 Ca–H | 1.99 | 0.544 | 0.398 | 0.398 |
| (0 1 −1) | 90 | 106.2 | no | 12 Rb–H, 5 Ca–H | 2.14 | 0.539 | 0.406 | 0.405 |
| (0 1 −1) | 90 | 106.2 | no | 5 Ca–H, 12 Rb–H | 1.19 | 0.541 | 0.408 | 0.406 |
| (100) | 90 | 158.2 | no | 22 Rb–H, 7 Ca–H | 1.77 | 0.592 | 0.416 | 0.416 |
| (1 −1 0) | 90 | 160.3 | no | 1 Sn–H, 15 Rb–H, 6 Ca–H | 2.43 | 0.616 | 0.417 (cut to 40 steps, as more were rejected) | rejected |
| (1 −1 1) | 90 | 165.0 | no | 20 Rb–H, 6 Ca–H | 1.86 | 0.535 | 0.418 | 0.418 |
| (0 1 −2) | 90 | 129.9 | no | 13 Rb–H, 2 Sn–Sn, 5 Ca–H | 2.85 | 0.568 | 0.420 | 0.417 |
| (1 0 −1) | 90 | 162.4 | no | 20 Rb–H, 6 Ca–H | 2.03 | 0.611 | 0.422 | 0.421 |
| (−1 1 1) | 90 | 171.9 | no | 23 Rb–H, 1 Sn–H, 6 Ca–H | 2.35 | 0.645 | 0.422 (cut to 40 steps, as more were rejected) | rejected |
| (0 1 −4) | 135 | 210.3 | no | 1 Sn–Sn, 26 Rb–H, 5 Ca–H | 2.91 | 0.732 | 0.424 | rejected |
| (100) | 90 | 158.2 | no | 17 Rb–H, 1 Sn–H, 5 Ca–H, 1 Sn–Sn | 1.41 | 0.535 | 0.434 | 0.434 |
| (1 −1 0) | 90 | 160.3 | no | 15 Rb–H, 6 Ca–H, 1 Sn–Sn | 0.91 | 0.555 | 0.448 (cut to 15 steps, as more were rejected) | rejected |
| (1 −1 1) | 90 | 165.0 | no | 20 Rb–H, 6 Ca–H | 1.52 | 0.594 | 0.457 | 0.457 |
| (010) | 90 | 105.2 | no | 11 Rb–H, 1 Sn–Sn, 5 Ca–H | 2.27 | 0.612 | 0.462 | 0.461 |
| (−1 1 1) | 180 | 343.8 | no | 34 Rb–H, 15 Ca–H, 2 Sn–H, 2 Sn–Sn | 2.50 | 0.672 | 0.481 (cut to 40 steps, as more were rejected) | rejected |
| (010) | 90 | 105.2 | no | 1 Sn–Sn, 11 Rb–H, 3 Ca–H | 1.38 | 0.628 | 0.495 | 0.495 |
| (−1 1 1) | 90 | 171.9 | no | 7 Ca–H, 17 Rb–H, 1 Sn–H, 1 Sn–Sn | 2.55 | 0.648 | 0.496 | 0.496 |
| (0 1 −1) | 90 | 106.2 | no | 2 Sn–Sn, 13 Rb–H, 3 Ca–H | 1.99 | 0.681 | 0.528 | 0.518 |
| (100) | 90 | 158.2 | no | 22 Rb–H, 1 Sn–Sn, 6 Ca–H | 0.91 | 0.645 | 0.553 | 0.553 |

A face's best cut is its lowest, though a tie within 5% goes to one with like sides, and then to the one with fewest atoms. The whole ranking took 16.8 core-hours.

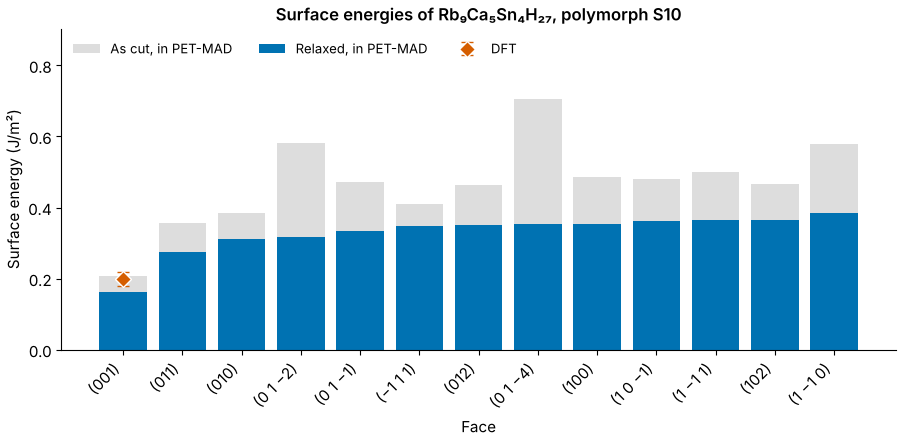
The energy of each face's best cut, before and after relaxing in PET-MAD, and in DFT for the faces that were run there, with their numerical errors where those are larger than the markers.

### The equilibrium shape

By Wulff's construction, the shape of least surface energy for its volume has each face at a distance from the centre in proportion to its γ. A face whose plane lies outside the others' doesn't appear. Where a slab's sides differ, both get their mean energy.

| Face | γ (J/m²) | Share of the area |
| --- | --- | --- |
| (001) | 0.162 | 43% |
| (011) | 0.276 | 11% |
| (010) | 0.311 | 8% |
| (0 1 −2) | 0.316 | 5% |
| (0 1 −1) | 0.335 | 4% |
| (−1 1 1) | 0.347 | 8% |
| (012) | 0.350 | none |
| (0 1 −4) | 0.353 | none |
| (100) | 0.353 | 10% |
| (1 0 −1) | 0.361 | 5% |
| (1 −1 1) | 0.365 | 7% |
| (102) | 0.366 | under 1% |
| (1 −1 0) | 0.384 | none |

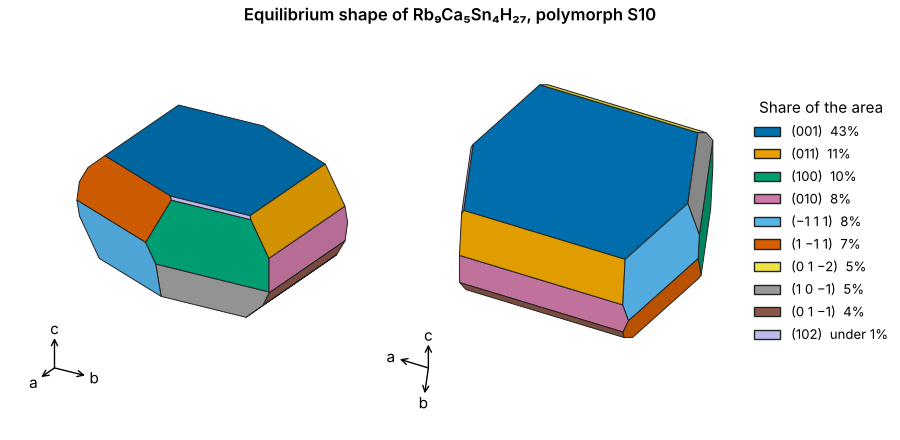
The equilibrium shape by Wulff's construction from PET-MAD's surface energies, seen from two directions. Faces that symmetry makes equal share a colour with their opposites, and the arrows are the cell's edges.

The mean over the area is Σ share × γ = 0.258 J/m², and the faces' spread about it is 33% of that. With the distances in units of γ, the shape has an area of 1.424 and a volume of 0.1226, so its shape factor A/V^(2/3) is 5.77, against (36π)^(1/3) = 4.84 for a sphere. The crystal has 19.86 Å³ an atom, so a particle whose volume is that of a cube of side L has a surface energy per atom of 16.13 meV/Å² × 5.77 × 19.86 Å³/L, which is 37 meV for 5 nm, 9 meV for 20 nm and 2 meV for 100 nm.

### Slabs in DFT

The face (001) is calculated in r²SCAN+rVV10, in VASP with a 600 eV cutoff. Each run starts from PET-MAD's slab. After each DFT point, the next geometry is the least of PET-MAD's energy with its slope corrected to DFT's forces, within 0.2 Å.

#### The (001) face

The slab has 45 atoms in 1 repeat of the crystal, and as cut is 16.5 Å thick between its outermost atoms, with 15.9 Å of vacuum. Its surface cell is 5.948 by 9.157 Å at 107.6°, with an area of 51.92 Å², and its k-mesh is 3×2×1. The cut breaks 2 Rb–H bonds and 1 Sn–Sn bond in each surface cell. Its two sides differ, so a dipole correction is applied, and the energy is the mean of the two. The 22 atoms nearest the middle are held.

The crystal itself is calculated first, in a cell with the same surface vectors and a 3×2×1 mesh, so that errors of the mesh cancel. VASP printed:

```
  FREE ENERGIE OF THE ION-ELECTRON SYSTEM (eV)
  ---------------------------------------------------
  free  energy   TOTEN  =      -404.58811421 eV

  energy  without entropy=     -404.58811421  energy(sigma->0) =     -404.58811421

 POSITION                                       TOTAL-FORCE (eV/Angst)
 -----------------------------------------------------------------------------------
      1.25731      5.19497      8.28112        -0.005882     -0.008675     -0.008693
      0.68524      7.18469      3.44055         0.000017     -0.000134     -0.000460
     -1.08705      2.72190     10.38830        -0.000252     -0.000361      0.000443
      3.55607      4.31747      1.45956         0.000484     -0.000172      0.000689
      0.41705      2.14936      7.47688         0.004910     -0.000256     -0.002766
     -1.79981      4.04127      7.98247         0.001295     -0.020962      0.006430
      3.41224     -1.23822      6.45679        -0.000034      0.000601      0.000013
     -0.76011      7.60909      1.36021        -0.000429     -0.000330      0.000712
      4.84048      1.06103      1.64796         0.000289     -0.000086      0.000281
     -0.34744      3.24475     13.64154         0.000126     -0.000092      0.000712
      0.37241      4.39905     15.92972         0.000107     -0.000198      0.000674
      0.14533      4.25811      1.28661        -0.000636      0.000587      0.000524
      3.21505      4.73016     12.86463        -0.000071      0.000067      0.000859
      0.90261      4.66154      7.88393         0.007900      0.011004      0.011021
      3.72042     -2.90816     13.74012        -0.000055     -0.000122      0.000527
     -2.65741      4.35941     15.76520        -0.000062     -0.000262      0.000562
      1.63945     -1.43454     15.57004         0.000012     -0.000349      0.000470
      2.09212      6.09861     10.36160         0.000238     -0.000533      0.000463
     -1.75890      4.75647      7.75035         0.001467      0.020786     -0.006474
      1.23013     -1.86125     12.96018         0.000178     -0.000331      0.000518
      4.41577      0.06281     14.05008        -0.000178     -0.000382      0.000664
      1.98812     -0.93207      8.57085        -0.000479      0.000788      0.000951
      1.75712      1.63897     15.37734        -0.000087      0.000007      0.000681
      0.30435      0.26782     11.98829         0.000006     -0.000086     -0.000341
      3.46956     -0.17903     11.70245        -0.000373     -0.000021      0.000861
      2.49060      2.06841     12.84196        -0.000314      0.000007      0.000401
      2.97585      2.05463      7.73565        -0.003375     -0.001124     -0.004833
     -1.32146      1.74316     12.36138         0.000609      0.000529     -0.004244
      1.77363      3.65189     14.26385         0.000405      0.000841      0.004991
     -1.10691      5.28843     14.43998        -0.000196     -0.000981      0.003287
      2.01724      0.03113     13.67496         0.001036     -0.000091      0.000494
      5.05289     -1.72373     12.41495        -0.002311     -0.001327     -0.004895
     -0.89506      5.72600     10.46230         0.001491     -0.000627     -0.007897
      1.86035      1.77847      1.40872        -0.000090     -0.000663      0.002961
      2.05002      7.14776      0.84716        -0.000100     -0.002009      0.006803
     -1.09467      1.92243     16.25734         0.000306     -0.001029      0.007798
      4.59520     -1.81991     16.36883         0.000149     -0.000043      0.006553
      4.83051      0.84793      4.43903        -0.000990     -0.001485      0.002164
      2.11707      5.35143      5.14898        -0.001222      0.000255      0.001509
      1.87258      2.94254     10.17608        -0.000782     -0.000116     -0.010813
      4.77019      0.03398      8.91987         0.001103      0.000813     -0.008303
     -1.08020      7.17817      3.09933         0.000350      0.008698     -0.008093
     -1.03449      4.25421      2.66855        -0.003443     -0.001197     -0.011387
      1.64563     -1.07364      6.77772         0.002841      0.008706      0.001726
      1.81304      1.82130      6.38948        -0.003961     -0.009648      0.012457
 -----------------------------------------------------------------------------------
    total drift:                               -0.003119      0.003222     -0.023760
```

Its 45 atoms have −404.5881 eV, or −8.99085 eV each, and its largest force is 0.022 eV/Å. Those leftover forces are taken off the slab's, and the work that they do is added back to its energy, so that only the face moves the atoms.

The slab's point 1:

```
       N       E                     dE             d eps       ncg     rms          rms(c)
DAV:   1    -0.403236350299E+03   -0.40324E+03   -0.10180E-05  1260   0.363E-02    0.839E-02
DAV:   2    -0.403236378894E+03   -0.28595E-04   -0.49271E-06  1365   0.342E-02    0.650E-02
DAV:   3    -0.403236486314E+03   -0.10742E-03   -0.23091E-05  1350   0.357E-02    0.694E-03
DAV:   4    -0.403236497746E+03   -0.11432E-04   -0.41061E-06  1380   0.291E-02    0.575E-03
DAV:   5    -0.403236503419E+03   -0.56732E-05   -0.26740E-06  1245   0.213E-02
   1 F= -.40323650E+03 E0= -.40323650E+03  d E =-.384572E-32

  FREE ENERGIE OF THE ION-ELECTRON SYSTEM (eV)
  ---------------------------------------------------
  free  energy   TOTEN  =      -403.23650342 eV

  energy  without entropy=     -403.23650342  energy(sigma->0) =     -403.23650342

 dipolmoment           0.000000      0.000000     -0.058272 electrons x Angstroem

 POSITION                                       TOTAL-FORCE (eV/Angst)
 -----------------------------------------------------------------------------------
      0.75765      7.40397      9.27993         0.084989      0.003615     -0.037331
      0.66439      1.72585     10.82166        -0.108184      0.074907      0.054543
      3.14176      1.85670     10.60797         0.019251      0.014140      0.088885
      4.47347      4.59896     10.48074        -0.007500      0.055233     -0.026443
      1.02281      4.71664     10.81712         0.034531      0.021486     -0.002839
      4.39469      3.89351     10.72600        -0.014897     -0.033542      0.021306
      1.37751      5.23228     11.24248        -0.044794     -0.040969     -0.026021
     -1.09635      7.33759     10.97446        -0.026456     -0.065225      0.161134
      2.09212      6.09861     13.16262         0.008548      0.003492      0.068599
      4.86143      2.72190     13.18932         0.001336      0.036648      0.098562
      0.69976      8.54909     14.50347        -0.023158     -0.026605      0.015783
      0.30435      0.26782     14.78931         0.013672     -0.023005      0.048812
      2.49060      2.06841     15.64298         0.004350     -0.008269      0.059830
      3.21505      4.73016     15.66565        -0.002566      0.002963      0.019231
     -1.53967      6.86687     15.76120         0.004752     -0.007071      0.022749
     -0.34744      3.24475     16.44256         0.004882      0.008835      0.027735
      0.95062      5.81996     16.54114        -0.001368     -0.002405      0.020516
      4.41577      0.06281     16.85109        -0.002861     -0.007899      0.030730
      1.75712      1.63897     18.17836        -0.004258     -0.014926      0.014692
     -1.13035      7.29358     18.37106        -0.000345     -0.020535     -0.025637
      3.29108      4.35941     18.56622         0.040116      0.017659      0.045974
      0.37241      4.39905     18.73073        -0.045370      0.012677      0.074818
      5.86541      0.18735     21.32310        -0.016406     -0.009179     -0.013539
     -1.01057      3.51418     21.57212         0.011758      0.032824     -0.070491
      3.32819      0.24532     21.49081         0.059930     -0.019347     -0.013732
      1.91821      5.59010     21.58528        -0.006701      0.019131     -0.040792
      0.54370      3.01063     23.53333         0.013642     -0.038892      0.000511
      4.62703      1.74316     15.16240         0.037857     -0.010913     -0.131835
      2.28309      7.00439     15.21597         0.003100      0.025505     -0.042006
      2.01724      0.03113     16.47597        -0.004016      0.014478     -0.049444
      1.77363      3.65189     17.06486         0.002039     -0.009802      0.033883
     -1.10691      5.28843     17.24100        -0.006154     -0.028514     -0.139842
      2.09750      5.24845      8.10306         0.006349      0.030446      0.078250
      1.98703      8.66746     11.67282         0.011662     -0.029536     -0.049377
      1.90483      2.96721     13.03592        -0.000001     -0.022927     -0.053740
     -0.89506      5.72600     13.26332         0.005159     -0.023171     -0.050449
      4.85382      1.92243     19.05835        -0.010076      0.000053      0.048769
      1.82540      6.90821     19.16985         0.008169      0.001196     -0.009173
      1.84765      2.90965     20.94547        -0.001177      0.002138      0.000213
     -1.10758      6.31037     21.13389        -0.011773     -0.013042      0.118129
      1.86633      5.39204     24.24332        -0.010166     -0.001378      0.019147
      1.78548      1.76801      9.43981         0.031739     -0.006970     -0.315186
     -1.02547      7.57446      9.19352        -0.028191      0.037336     -0.053613
      4.68059      0.14503     22.71995        -0.019931      0.035030     -0.035438
      4.71642      3.02883     23.30551        -0.011484      0.014331      0.014128
 -----------------------------------------------------------------------------------
    total drift:                               -0.002723      0.000111     -0.001884
```

The slab's point 2, which is its lowest:

```
       N       E                     dE             d eps       ncg     rms          rms(c)
DAV:   1    -0.403304153423E+03   -0.40330E+03   -0.44256E-06  1230   0.329E-02    0.139E-01
DAV:   2    -0.403304160510E+03   -0.70866E-05   -0.30445E-06  1230   0.262E-02    0.110E-01
DAV:   3    -0.403304193382E+03   -0.32872E-04   -0.12945E-05  1305   0.259E-02    0.608E-02
DAV:   4    -0.403304190513E+03    0.28690E-05   -0.27908E-06  1410   0.211E-02    0.383E-02
DAV:   5    -0.403304189716E+03    0.79696E-06   -0.18398E-06  1245   0.156E-02
   1 F= -.40330419E+03 E0= -.40330419E+03  d E =-.119435E-39

  FREE ENERGIE OF THE ION-ELECTRON SYSTEM (eV)
  ---------------------------------------------------
  free  energy   TOTEN  =      -403.30418972 eV

  energy  without entropy=     -403.30418972  energy(sigma->0) =     -403.30418972

 dipolmoment           0.000000      0.000000     -0.100664 electrons x Angstroem

 POSITION                                       TOTAL-FORCE (eV/Angst)
 -----------------------------------------------------------------------------------
      0.80227      7.47850      9.24561        -0.016039      0.008382      0.007770
      0.56809      1.88365     10.62166         0.005596      0.026315     -0.095823
      3.06515      1.91365     10.59773        -0.000236      0.007973     -0.008730
      4.38187      4.67067     10.47946        -0.001612      0.013529     -0.006791
      1.00415      4.62462     10.77554        -0.007895      0.002238      0.007083
      4.27901      3.95847     10.69996        -0.013219      0.000871      0.004577
      1.31798      5.16061     11.20510        -0.002491     -0.006116     -0.008654
     -1.00424      7.42473     11.05820         0.021833      0.002676     -0.017025
      2.09212      6.09861     13.16262         0.002040      0.005370      0.014663
      4.86143      2.72190     13.18932         0.001050      0.007254      0.061954
      0.69976      8.54909     14.50347        -0.027701     -0.010002     -0.000858
      0.30435      0.26782     14.78931         0.022997     -0.009614      0.029353
      2.49060      2.06841     15.64298         0.001629     -0.016558      0.048272
      3.21505      4.73016     15.66565         0.003916      0.008529      0.034314
     -1.53967      6.86687     15.76120         0.004389      0.001161      0.020690
     -0.34744      3.24475     16.44256         0.001161      0.000829      0.029557
      0.95062      5.81996     16.54114        -0.002471      0.003570      0.023463
      4.41577      0.06281     16.85109        -0.000454     -0.003495      0.024545
      1.75712      1.63897     18.17836        -0.003830     -0.011910      0.018620
     -1.13035      7.29358     18.37106        -0.001955     -0.013539      0.006967
      3.29108      4.35941     18.56622         0.024748      0.001879      0.042508
      0.37241      4.39905     18.73073        -0.027094     -0.000147      0.065789
      5.88040      0.20140     21.32206         0.001804      0.003005      0.012620
     -0.97984      3.57421     21.53544         0.004779     -0.001033      0.010924
      3.36512      0.25757     21.42061         0.008926      0.003824      0.009308
      1.91143      5.63719     21.58982         0.000627      0.007665      0.011704
      0.55353      2.99419     23.51028         0.004046     -0.011294     -0.003406
      4.62703      1.74316     15.16240         0.017596      0.007856     -0.103050
      2.28309      7.00439     15.21597        -0.000333      0.000763     -0.048854
      2.01724      0.03113     16.47597        -0.000207      0.006614     -0.035077
      1.77363      3.65189     17.06486         0.002741      0.002790     -0.017684
     -1.10691      5.28843     17.24100        -0.006353     -0.021584     -0.098067
      2.16376      5.31457      8.17480         0.008821      0.007816      0.020373
      2.01205      8.68675     11.62644         0.000898      0.018721      0.006080
      1.88065      2.85228     12.98606        -0.003235      0.022450      0.016076
     -0.89506      5.72600     13.26332         0.004252     -0.053446     -0.007432
      4.85382      1.92243     19.05835        -0.003199      0.010217      0.014940
      1.82540      6.90821     19.16985        -0.000312     -0.006382     -0.041859
      1.85592      2.96049     20.91109         0.001681      0.002353     -0.012612
     -1.11230      6.39767     21.25353         0.000738     -0.001664     -0.030525
      1.85210      5.39952     24.24903        -0.003753     -0.000905     -0.008932
      1.80560      1.80299      9.30820        -0.011957     -0.035771      0.019201
     -0.99376      7.60925      9.25066         0.000431     -0.006024      0.026963
      4.67076      0.18318     22.69510        -0.008958      0.007453     -0.024928
      4.72847      3.06802     23.26638        -0.003397      0.017383     -0.018008
 -----------------------------------------------------------------------------------
    total drift:                               -0.000510     -0.000823     -0.014043
```

The whole job in r²SCAN+rVV10, with the crystal's run, took 19 minutes on a machine with 60 CPU cores. For each point the relaxation's driver returned the following. Its force is the largest on a free atom, after the crystal's are taken off.

| Point | Energy (eV) | Work added back (eV) | Largest force (eV/Å) | Surface energy (J/m²) | Expected further fall (J/m²) | Electronic cycles |
| --- | --- | --- | --- | --- | --- | --- |
| 1 | −403.2365 | 0.0004 | 0.325 | 0.2086 | 0.0091 | 5 |
| 2 | −403.3042 | 0.0003 | 0.098 | 0.1981 | 0.0018 | 5 |

At the lowest point, γ = (E_slab + W − N e_crystal)/2A = (−403.3042 + (0.0003) − 45 × (−8.99085))/(2 × 51.92) = 0.01237 eV/Å², or 0.198 J/m². PET-MAD gave 0.162. The largest force on a held atom is 0.10 eV/Å. The relaxation ends here, since a further step is expected to gain under 0.004 J/m².

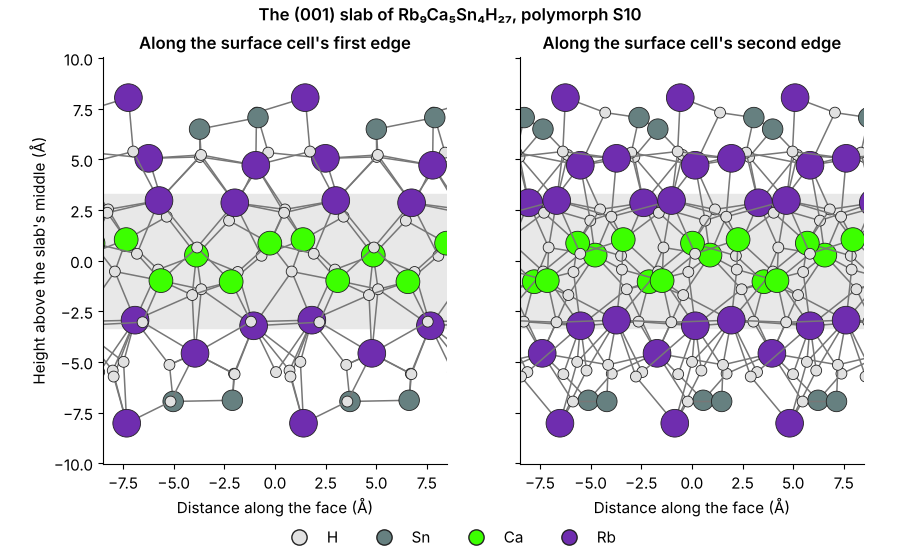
The (001) slab at its lowest point in DFT, seen edge on from two directions, with vacuum above and below. The grey band spans the atoms that were held where the crystal has them.

To test the thickness, the same cut is relaxed in PET-MAD with more repeats and a deeper skin of free atoms, in the cut's own symmetry. It returned:

| Atoms | Thickness (Å) | Energy (eV) | Crystal's energy per atom (eV) | γ (J/m²) |
| --- | --- | --- | --- | --- |
| 45 | 16.51 | −148.9195 | −3.332657 | 0.1620 |
| 90 | 33.72 | −298.9134 | −3.332657 | 0.1583 |
| 135 | 50.94 | −448.9854 | −3.332657 | 0.1425 |

The last repeat changes γ about as much as the one before, or more, so this test hasn't settled. The freed atoms may be relaxing as they would in the crystal, and not because of the face.

To test the mesh, the first point is run again on 4×3×1, with the crystal on 4×3×2. The crystal's energy and then the slab's:

```
  FREE ENERGIE OF THE ION-ELECTRON SYSTEM (eV)
  ---------------------------------------------------
  free  energy   TOTEN  =      -404.58827379 eV

  energy  without entropy=     -404.58827379  energy(sigma->0) =     -404.58827379

  FREE ENERGIE OF THE ION-ELECTRON SYSTEM (eV)
  ---------------------------------------------------
  free  energy   TOTEN  =      -403.23867954 eV

  energy  without entropy=     -403.23867954  energy(sigma->0) =     -403.23867954
```

With 0.0013 eV of work added back, they give 0.2084 J/m² against 0.2086, a change of −0.0002.

Once relaxed it has Rb outermost. The atom that moved most is H 8, by 0.53 Å. The atoms are numbered in the order of VASP's output. In the table x and y lie in the face and z is the height above the slab's middle, all in Å. The move is from the atom's place in the crystal, and a positive outward move is away from the middle. Neighbours are counted out to the bonds' cutoffs.

| Atom | x | y | z | Move | Outward | Neighbours in the crystal, as cut and relaxed |
| --- | --- | --- | --- | --- | --- | --- |
| H 1 | 0.802 | 7.479 | −6.957 | 0.161 | +0.012 | 4, 3, 3 |
| H 2 | 0.568 | 1.884 | −5.581 | 0.460 | −0.344 | 3, 3, 3 |
| H 3 | 3.065 | 1.914 | −5.605 | 0.178 | −0.061 | 3, 3, 3 |
| H 4 | 4.382 | 4.671 | −5.724 | 0.223 | +0.072 | 2, 2, 2 |
| H 5 | 1.004 | 4.625 | −5.427 | 0.141 | −0.091 | 3, 3, 3 |
| H 6 | 4.279 | 3.958 | −5.503 | 0.176 | +0.084 | 2, 2, 2 |
| H 7 | 1.318 | 5.161 | −4.998 | 0.141 | −0.123 | 3, 3, 3 |
| H 8 | −1.004 | 7.425 | −5.145 | 0.535 | +0.314 | 4, 4, 4 |
| H 9 | 2.092 | 6.099 | −3.040 | held |  | 5, 5, 5 |
| H 10 | 4.861 | 2.722 | −3.014 | held |  | 5, 5, 5 |
| H 11 | 0.700 | 8.549 | −1.700 | held |  | 5, 5, 5 |
| H 12 | 0.304 | 0.268 | −1.414 | held |  | 4, 4, 5 |
| H 13 | 2.491 | 2.068 | −0.560 | held |  | 4, 4, 4 |
| H 14 | 3.215 | 4.730 | −0.537 | held |  | 5, 5, 5 |
| H 15 | −1.540 | 6.867 | −0.442 | held |  | 4, 4, 4 |
| H 16 | −0.347 | 3.245 | 0.240 | held |  | 4, 4, 4 |
| H 17 | 0.951 | 5.820 | 0.338 | held |  | 4, 4, 4 |
| H 18 | 4.416 | 0.063 | 0.648 | held |  | 5, 5, 5 |
| H 19 | 1.757 | 1.639 | 1.975 | held |  | 5, 5, 5 |
| H 20 | −1.130 | 7.294 | 2.168 | held |  | 5, 5, 5 |
| H 21 | 3.291 | 4.359 | 2.363 | held |  | 5, 5, 5 |
| H 22 | 0.372 | 4.399 | 2.528 | held |  | 5, 5, 5 |
| H 23 | −0.068 | 0.201 | 5.119 | 0.041 | +0.018 | 5, 5, 5 |
| H 24 | −0.980 | 3.574 | 5.332 | 0.161 | +0.158 | 5, 5, 5 |
| H 25 | 3.365 | 0.258 | 5.218 | 0.065 | −0.056 | 5, 5, 5 |
| H 26 | 1.911 | 5.637 | 5.387 | 0.150 | −0.075 | 5, 5, 5 |
| H 27 | 0.554 | 2.994 | 7.307 | 0.183 | +0.053 | 4, 3, 3 |
| Ca 28 | 4.627 | 1.743 | −1.041 | held |  | 6, 6, 6 |
| Ca 29 | 2.283 | 7.004 | −0.987 | held |  | 7, 7, 7 |
| Ca 30 | 2.017 | 0.031 | 0.273 | held |  | 7, 7, 7 |
| Ca 31 | 1.774 | 3.652 | 0.862 | held |  | 7, 7, 7 |
| Ca 32 | −1.107 | 5.288 | 1.038 | held |  | 7, 7, 7 |
| Rb 33 | 2.164 | 5.315 | −8.028 | 0.233 | −0.225 | 5, 4, 4 |
| Rb 34 | 4.782 | −0.041 | −4.577 | 0.121 | +0.094 | 9, 9, 9 |
| Rb 35 | 1.881 | 2.852 | −3.217 | 0.091 | −0.009 | 10, 10, 11 |
| Rb 36 | −0.895 | 5.726 | −2.940 | held |  | 11, 11, 11 |
| Rb 37 | 4.854 | 1.922 | 2.855 | held |  | 9, 9, 9 |
| Rb 38 | 1.825 | 6.908 | 2.967 | held |  | 9, 9, 9 |
| Rb 39 | 1.856 | 2.960 | 4.708 | 0.168 | +0.047 | 9, 9, 9 |
| Rb 40 | −1.112 | 6.398 | 5.051 | 0.191 | −0.172 | 6, 6, 6 |
| Rb 41 | 1.852 | 5.400 | 8.046 | 0.256 | −0.207 | 3, 2, 2 |
| Sn 42 | 1.806 | 1.803 | −6.895 | 0.119 | −0.118 | 3, 3, 3 |
| Sn 43 | −0.994 | 7.609 | −6.952 | 0.356 | +0.328 | 4, 3, 3 |
| Sn 44 | 4.671 | 0.183 | 6.492 | 0.068 | +0.010 | 3, 3, 3 |
| Sn 45 | 4.728 | 3.068 | 7.063 | 0.180 | +0.150 | 4, 3, 3 |

These are the cut slab's bonds that have an atom within 2 Å of the outermost ones, with the same pairs of atoms after relaxing.

| Bond | Count | Mean and range as cut (Å) | Relaxed (Å) |
| --- | --- | --- | --- |
| Rb–H | 8 | 3.045 (2.80 to 3.38) | 2.932 (2.67 to 3.26) |
| Sn–H | 8 | 1.810 (1.79 to 1.83) | 1.812 (1.79 to 1.83) |
| Sn–Sn | 2 | 2.941 (2.93 to 2.96) | 2.932 (2.92 to 2.94) |

The surface stress f is the face's pull on the crystal along it. VASP printed these stresses for the slab's lowest point and then for the crystal, where a negative one is tension. x and y are those of the coordinates above, in which the surface cell's edges are (5.948, 0.000) and (−2.770, 8.728) Å.

```
  Direction    XX          YY          ZZ          XY          YZ          ZX
  in kB       0.26096    -2.69168    -1.03093     0.20903    -0.05913     0.08757

  Direction    XX          YY          ZZ          XY          YZ          ZX
  in kB      -1.73517    -1.72035    -1.73713     0.00152    -0.02612     0.00121
```

With the slab's cell of 1682.5 Å³, and the 893.8 Å³ that its atoms fill in the crystal, f = −0.01 (σ_slab V_slab − σ_crystal V_crystal)/2A in N/m. So f_xx = −0.01 × (0.261 × 1682.5 − (−1.735) × 893.8)/(2 × 51.92) = −0.19 N/m, and likewise f_yy = 0.29 and f_xy = −0.03. Its principal values are −0.19 and 0.29 N/m. A positive value means that the face would shrink, and each is the mean of the slab's two sides.

At point 1, one step from the lowest, the slab's stress was:

```
  Direction    XX          YY          ZZ          XY          YZ          ZX
  in kB       0.53718    -2.68383    -0.34743    -0.01002    -0.36271    -0.04704
```

That step changes a principal value by at most 0.04 N/m.

At the starting geometry the slab's stress and the crystal's on the finer mesh were:

```
  Direction    XX          YY          ZZ          XY          YZ          ZX
  in kB       0.54138    -2.68233    -0.30852    -0.00427    -0.36320    -0.04485

  Direction    XX          YY          ZZ          XY          YZ          ZX
  in kB      -1.76200    -1.70059    -1.68830     0.00432    -0.02830     0.01043
```

There f_xx, f_yy and f_xy are −0.24, 0.29 and 0.00 N/m on the usual mesh, and −0.24, 0.29 and 0.00 on the finer. The largest change of a principal value is 0.00 N/m.

The error bar of this face's principal stresses, in N/m, is 0.042 for the last step and 0.003 for the mesh, which combine as √(0.042² + 0.003²) = 0.042. It leaves out the thickness and the held atoms.

By Tersoff and Hamann's rule, an STM's current follows the density of the states between the Fermi level and the bias, at the tip. The tip is set to follow the density that those states have on average 2.5 Å above the outermost atom, or 8 times their largest near 5 Å if that is more. From VASP's partial densities the program returned:

| States | Window on the slab's zero (eV) | Levels in it | Density followed (e/Å³) | Lowest and highest tip (Å) | Corrugation (Å) |
| --- | --- | --- | --- | --- | --- |
| filled | −1.50 to −0.99 | 8 | 5.80e−05 | −1.79 and 3.21 | at least 5.00 |
| empty | 1.13 to 1.64 | 10 | 4.63e−03 | −1.85 and 2.67 | at least 4.52 |

The tip is kept between −2.0 and 5 Å. An image that rests on few levels depends on the k-mesh. A crystal with a gap would have to be doped, or be a thin film on a conductor, to be imaged.

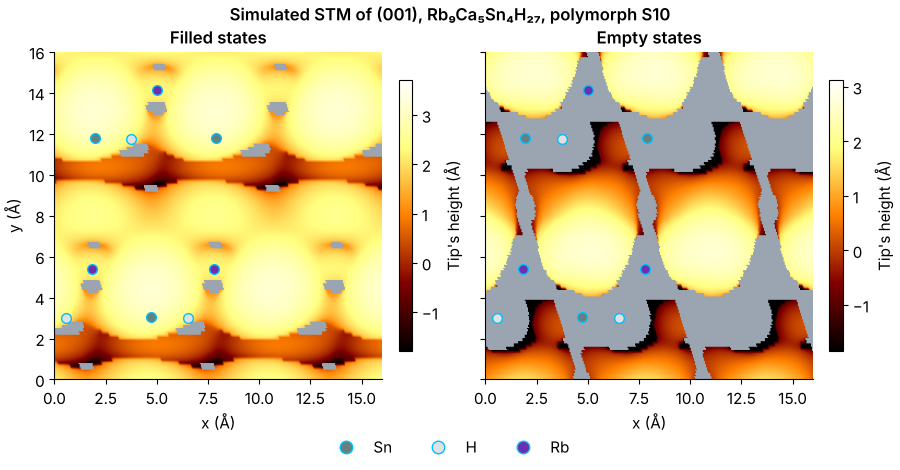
The (001) slab's upper side in a simulated constant-current STM, from its filled and empty states within 0.5 eV of the gap. Heights are from the outermost atom, and the atoms within 1.2 Å of that are marked in the left half. In the grey areas the tip came within 1.5 Å of an atom, or within 0.15 Å of its lowest allowed height, before it reached that current, and gaps of under about 1 Å between such areas are grey too.

### What the slabs give

| Face | DFT (J/m²) | PET-MAD (J/m²) | Ratio | 2γ in DFT (meV/Å²) |
| --- | --- | --- | --- | --- |
| (001) | 0.198 | 0.162 | 1.22 | 24.7 |

The errors of (001) in J/m² are 0.002 for further relaxation, 0.020 for the thickness and 0.000 for the mesh, which combine as √(0.002² + 0.020² + 0.000²) = 0.020. The error bars cover further relaxation, the thickness and the mesh. They don't cover the functional's own error.

The least work that parts the crystal along (001) is that of making two faces, 2γ = 0.396 J/m². A real crack takes more.

### Result

The one face calculated in r²SCAN+rVV10, (001), has 0.20 ± 0.02 J/m², with Rb outermost. Its cut breaks 2 Rb–H bonds and 1 Sn–Sn bond in each surface cell. Making two such faces takes 2γ = 0.40 J/m², or 25 meV/Å². PET-MAD gives 0.16 for it. The error bars cover further relaxation, the thickness and the mesh. They don't cover the functional's own error. In PET-MAD the 13 faces run from 0.16 to 0.38 J/m².

By PET-MAD's energies the equilibrium crystal has the most area on (001) (43% of its area), (011) (11%) and (100) (10%), with a mean of 0.26 J/m².

### Limits

The faces are clean, in vacuum and at 0 K, and have the crystal's own composition. A rearrangement that one shake missed, a reconstruction in a larger cell, another termination or adsorbed molecules could lower them. The two sides of (001) differ, so its energy is their mean. In PET-MAD an atom moves over 2 Å on (010), (0 1 −2), (0 1 −1), (0 1 −4) and (1 −1 0), which may be a reaction. DFT didn't check that, and the ranking depends on it. PET-MAD's test of the thickness didn't settle on (001), so that part of its error bar is unsure.

Further known sources of error: forms, sites, paths or phases that the search missed.

